# Simulated properties of Y12ZnSn4, polymorph F3

Y12ZnSn4 is treated as an alloy, with no charges. A structure search gave the polymorphs and their orderings their names. “The learned potential” is the interatomic potential of that search. PET-MAD and PET-OMat are open learned potentials, and are named wherever they're used. Our DFT code, like VASP, is a plane-wave DFT code. These logs supplement a report on the compound, whose other calculations supply the inputs that aren't derived here.

F3-1, one ordering of polymorph F3, as relaxed in r²SCAN+rVV10 with no U, in fractional coordinates:
P-1; a 8.997, b 11.065, c 11.311, α 97.3, β 113.2, γ 100.9
Y 2i 0.269 0.005 0.003
Y 2i 0.141 0.186 0.219
Y 2i 0.681 0.197 0.244
Y 2i 0.094 0.463 0.396
Y 2i 0.968 0.183 0.852
Y 2i 0.474 0.199 0.841
Y 2i 0.973 0.765 0.436
Y 2i 0.258 0.034 0.504
Y 2i 0.699 0.519 0.158
Y 2i 0.500 0.583 0.632
Y 2i 0.798 0.482 0.857
Y 2i 0.641 0.231 0.579
Zn 2i 0.629 0.677 0.395
Sn 2i 0.895 0.003 0.296
Sn 2i 0.641 0.694 0.942
Sn 2i 0.593 0.982 0.700
Sn 2i 0.856 0.311 0.068
Y has 10 to 15 neighbours at 2.83–4.28 Å (uncounted ones from 3.46); Zn has 6 neighbours at 2.83–3.34 Å; Sn has 9 neighbours at 3.06–3.46 Å.

A calculation below may use another cell or other axes, or relax the structure again.

## Charges and bonding of Y12ZnSn4 in polymorph F3

Values are for ordering F3-1 (P-1) alone. It stands for 100% of this polymorph's weight at 300 K, which includes any orderings that have no DFT of their own.

Bader's analysis divides space at the surfaces across which the electron density has no gradient, so that each nucleus has a basin. The basins were found in the density of all electrons, rebuilt from the projector-augmented waves, with the weights of Yu and Trinkle in critic2. The smooth valence density was then added up in them, since a grid can't resolve the cusps at the nuclei.

The cell has 34 atoms, and these vectors in Å, which fix the axes x, y and z and all fractional coordinates: a₁ = (8.9972, 0.0057, -0.0106); a₂ = (-2.1038, 10.8634, 0.0343); a₃ = (-4.4463, -2.3655, 10.1281). The density is that of r²SCAN+rVV10 in VASP at 600 eV, on a 4×3×4 mesh of k-points, and is tabulated on a grid of 150×192×192 points.

```
       N       E                     dE             d eps       ncg     rms          rms(c)
DAV:   1    -0.711025503216E+03   -0.71103E+03   -0.11318E+01 21104   0.178E+01    0.684E+00
DAV:   2    -0.710980958590E+03    0.44545E-01   -0.17979E+00 23080   0.129E+01    0.563E+00
DAV:   3    -0.710979090180E+03    0.18684E-02   -0.56956E-01 24104   0.555E+00    0.491E+00
DAV:   4    -0.710997145199E+03   -0.18055E-01   -0.26918E-01 23648   0.339E+00    0.217E+00
DAV:   5    -0.711005033297E+03   -0.78881E-02   -0.90674E-02 23648   0.262E+00    0.450E-01
DAV:   6    -0.711005283667E+03   -0.25037E-03   -0.29267E-02 24128   0.114E+00    0.360E-01
DAV:   7    -0.711005832417E+03   -0.54875E-03   -0.12279E-02 24128   0.658E-01    0.162E-01
DAV:   8    -0.711006286513E+03   -0.45410E-03   -0.50161E-03 24128   0.437E-01    0.978E-02
DAV:   9    -0.711006494710E+03   -0.20820E-03   -0.22764E-03 23872   0.247E-01    0.508E-02
DAV:  10    -0.711006552827E+03   -0.58117E-04   -0.10748E-03 14096   0.174E-01    0.120E-02
DAV:  11    -0.711006604027E+03   -0.51200E-04   -0.54709E-04 12088   0.121E-01    0.611E-03
DAV:  12    -0.711006632748E+03   -0.28721E-04   -0.28795E-04 11032   0.934E-02    0.564E-03
DAV:  13    -0.711006644951E+03   -0.12203E-04   -0.15463E-04 10104   0.757E-02    0.239E-03
DAV:  14    -0.711006653769E+03   -0.88187E-05   -0.85245E-05  9816   0.623E-02
   1 F= -.71100665E+03 E0= -.71091051E+03  d E =-.192284E+00
```

This is critic2's table, with the atoms in order of atomic number. Volumes are in bohr³, each of 0.14818 Å³. The last column has the valence electrons in each basin, and the columns cp, ncp and mult, which label the sites, aren't used. Nor are Pop and Lap, the sums of the whole density and its Laplacian, which the cusps spoil.

```
* Integrated atomic properties
# Integrable properties 1 to 4
# Id   cp   ncp   Name  Z   mult     Volume            Pop             Lap          electrons
  1    1    1      Zn   30  --   2.45962983E+02  3.18647506E+01 -2.10151263E+00  1.42467973E+01
  2    2    1      Zn   30  --   2.45962983E+02  3.18647506E+01 -2.10151263E+00  1.42467973E+01
  3    3    2      Y    39  --   1.61942070E+02  3.66781600E+01  9.24999320E-02  1.00324954E+01
  4    4    2      Y    39  --   1.61942070E+02  3.66781600E+01  9.24999312E-02  1.00324954E+01
  5    5    3      Y    39  --   1.46935862E+02  3.77555352E+01  5.46685023E-01  9.80405596E+00
  6    6    4      Y    39  --   1.45957542E+02  4.29231099E+01  1.37883858E+00  9.74126772E+00
  7    7    4      Y    39  --   1.45957542E+02  4.29231099E+01  1.37883858E+00  9.74126772E+00
  8    8    5      Y    39  --   1.97573760E+02  4.30222434E+01 -8.45784380E-01  1.04545709E+01
  9    9    6      Y    39  --   1.47701021E+02  3.67675342E+01  8.01617556E-01  9.74468234E+00
  10   10   7      Y    39  --   1.34168249E+02  3.62952386E+01  1.41295564E-01  9.56785003E+00
  11   11   6      Y    39  --   1.47701021E+02  3.67675342E+01  8.01617556E-01  9.74468234E+00
  12   12   8      Y    39  --   1.91260626E+02  3.86889081E+01  6.56072530E-01  1.05111845E+01
  13   13   9      Y    39  --   1.34647851E+02  3.65462291E+01 -7.55261605E-01  9.87477181E+00
  14   14   9      Y    39  --   1.34647851E+02  3.65462291E+01 -7.55261605E-01  9.87477181E+00
  15   15   5      Y    39  --   1.97573760E+02  4.30222434E+01 -8.45784383E-01  1.04545709E+01
  16   16   10     Y    39  --   1.51402763E+02  3.62525777E+01  7.07344499E-02  9.71116310E+00
  17   17   11     Y    39  --   1.82784071E+02  3.81504528E+01 -2.10370247E+00  1.05052260E+01
  18   18   3      Y    39  --   1.46935862E+02  3.77555352E+01  5.46685020E-01  9.80405596E+00
  19   19   12     Y    39  --   1.50683630E+02  3.64210206E+01 -4.23060869E-01  9.81310364E+00
  20   20   13     Y    39  --   1.82094257E+02  3.82775932E+01  2.91805592E+00  1.04363552E+01
  21   21   13     Y    39  --   1.82094257E+02  3.82775932E+01  2.91805592E+00  1.04363552E+01
  22   22   11     Y    39  --   1.82784071E+02  3.81504528E+01 -2.10370246E+00  1.05052260E+01
  23   23   10     Y    39  --   1.51402763E+02  3.62525777E+01  7.07344497E-02  9.71116310E+00
  24   24   8      Y    39  --   1.91260626E+02  3.86889081E+01  6.56072526E-01  1.05111845E+01
  25   25   7      Y    39  --   1.34168249E+02  3.62952386E+01  1.41295565E-01  9.56785003E+00
  26   26   12     Y    39  --   1.50683630E+02  3.64210206E+01 -4.23060871E-01  9.81310364E+00
  27   27   14     Sn   50  --   2.76568289E+02  5.07281532E+01  1.96895574E-01  1.63176109E+01
  28   28   15     Sn   50  --   3.03881434E+02  5.12049427E+01 -4.16389508E+00  1.64613872E+01
  29   29   15     Sn   50  --   3.03881434E+02  5.12049427E+01 -4.16389508E+00  1.64613872E+01
  30   30   16     Sn   50  --   2.80979500E+02  5.06782751E+01 -8.00717599E-01  1.63099120E+01
  31   31   14     Sn   50  --   2.76568289E+02  5.07281532E+01  1.96895580E-01  1.63176109E+01
  32   32   17     Sn   50  --   3.06591894E+02  5.08517811E+01  4.39123951E+00  1.64675670E+01
  33   33   17     Sn   50  --   3.06591894E+02  5.08517811E+01  4.39123950E+00  1.64675670E+01
  34   34   16     Sn   50  --   2.80979500E+02  5.06782751E+01 -8.00717598E-01  1.63099120E+01
------------------------------------------------------------------------------------------------
  Sum                            6.68227161E+03  1.38621301E+03 -3.63091779E-11  4.00000002E+02
```

critic2 took 17.4 s, reading the grids included, with 16 threads (AMD EPYC).

The basins hold 400.001 of the cell's 400 valence electrons, and fill 990.21 of its 990.21 Å³. An atom's charge is the valence count that the calculation gives it, less the electrons N in its basin. Its radius is that of a sphere of the basin's volume.

| Site | Atoms | Fractional position | Valence | N | Charge (e) | Volume (Å³) | Radius (Å) |
| --- | --- | --- | --- | --- | --- | --- | --- |
| Y1 | 2 | 0.269 0.005 0.003 | 11 | 10.033 | +0.967 | 24.00 | 1.79 |
| Y2 | 2 | 0.141 0.186 0.219 | 11 | 9.804 | +1.196 | 21.77 | 1.73 |
| Y3 | 2 | 0.681 0.197 0.244 | 11 | 9.741 | +1.259 | 21.63 | 1.73 |
| Y4 | 2 | 0.094 0.463 0.396 | 11 | 10.455 | +0.545 | 29.28 | 1.91 |
| Y5 | 2 | 0.968 0.183 0.852 | 11 | 9.745 | +1.255 | 21.89 | 1.74 |
| Y6 | 2 | 0.474 0.199 0.841 | 11 | 9.568 | +1.432 | 19.88 | 1.68 |
| Y7 | 2 | 0.973 0.765 0.436 | 11 | 10.511 | +0.489 | 28.34 | 1.89 |
| Y8 | 2 | 0.258 0.034 0.504 | 11 | 9.875 | +1.125 | 19.95 | 1.68 |
| Y9 | 2 | 0.699 0.519 0.158 | 11 | 9.711 | +1.289 | 22.44 | 1.75 |
| Y10 | 2 | 0.500 0.583 0.632 | 11 | 10.505 | +0.495 | 27.09 | 1.86 |
| Y11 | 2 | 0.798 0.482 0.857 | 11 | 9.813 | +1.187 | 22.33 | 1.75 |
| Y12 | 2 | 0.641 0.231 0.579 | 11 | 10.436 | +0.564 | 26.98 | 1.86 |
| Zn | 2 | 0.629 0.677 0.395 | 12 | 14.247 | -2.247 | 36.45 | 2.06 |
| Sn1 | 2 | 0.895 0.003 0.296 | 14 | 16.318 | -2.318 | 40.98 | 2.14 |
| Sn2 | 2 | 0.641 0.694 0.942 | 14 | 16.461 | -2.461 | 45.03 | 2.21 |
| Sn3 | 2 | 0.593 0.982 0.700 | 14 | 16.310 | -2.310 | 41.64 | 2.15 |
| Sn4 | 2 | 0.856 0.311 0.068 | 14 | 16.468 | -2.468 | 45.43 | 2.21 |

For an error bar the charges were found again in r²SCAN with lighter settings: 500 eV, a 3×2×3 mesh, a grid of 128×160×160 points and no rVV10.

```
* Integrated atomic properties
# Integrable properties 1 to 4
# Id   cp   ncp   Name  Z   mult     Volume            Pop             Lap          electrons
  1    1    1      Zn   30  --   2.45643579E+02  3.10269886E+01 -2.44680013E+00  1.42422684E+01
  2    2    1      Zn   30  --   2.45643579E+02  3.10269886E+01 -2.44680013E+00  1.42422684E+01
  3    3    2      Y    39  --   1.62053794E+02  3.64719198E+01 -1.84178501E-02  1.00334884E+01
  4    4    2      Y    39  --   1.62053794E+02  3.64719198E+01 -1.84178458E-02  1.00334884E+01
  5    5    3      Y    39  --   1.46744170E+02  3.92552901E+01  1.73234019E+00  9.80093245E+00
  6    6    4      Y    39  --   1.46329316E+02  3.66044789E+01 -2.06546460E-01  9.74546919E+00
  7    7    4      Y    39  --   1.46329316E+02  3.66044789E+01 -2.06546460E-01  9.74546919E+00
  8    8    5      Y    39  --   1.97706086E+02  3.77623342E+01 -4.76674587E+00  1.04568886E+01
  9    9    6      Y    39  --   1.48021020E+02  3.65779673E+01  1.67768626E-01  9.74749617E+00
  10   10   7      Y    39  --   1.34379831E+02  3.66378009E+01  1.17754060E+00  9.56976864E+00
  11   11   6      Y    39  --   1.48021020E+02  3.65779673E+01  1.67768627E-01  9.74749617E+00
  12   12   8      Y    39  --   1.91850600E+02  3.69333043E+01  7.84295384E-01  1.05217316E+01
  13   13   9      Y    39  --   1.32693311E+02  3.64393204E+01 -1.31623822E+01  9.84250452E+00
  14   14   9      Y    39  --   1.32693311E+02  3.64393204E+01 -1.31623822E+01  9.84250452E+00
  15   15   5      Y    39  --   1.97706086E+02  3.77623342E+01 -4.76674586E+00  1.04568886E+01
  16   16   10     Y    39  --   1.51610901E+02  3.68189916E+01 -1.79667700E-01  9.71307337E+00
  17   17   11     Y    39  --   1.81671018E+02  3.87810416E+01  1.43571614E+00  1.04875335E+01
  18   18   3      Y    39  --   1.46744170E+02  3.92552901E+01  1.73234019E+00  9.80093245E+00
  19   19   12     Y    39  --   1.51189265E+02  5.18668956E+01  8.14646148E+00  9.81991117E+00
  20   20   13     Y    39  --   1.83537846E+02  3.79375165E+01  5.00982645E+00  1.04584472E+01
  21   21   13     Y    39  --   1.83537846E+02  3.79375165E+01  5.00982646E+00  1.04584472E+01
  22   22   11     Y    39  --   1.81671018E+02  3.87810416E+01  1.43571615E+00  1.04875335E+01
  23   23   10     Y    39  --   1.51610901E+02  3.68189916E+01 -1.79667699E-01  9.71307337E+00
  24   24   8      Y    39  --   1.91850600E+02  3.69333043E+01  7.84295383E-01  1.05217316E+01
  25   25   7      Y    39  --   1.34379831E+02  3.66378009E+01  1.17754061E+00  9.56976864E+00
  26   26   12     Y    39  --   1.51189265E+02  5.18668956E+01  8.14646149E+00  9.81991117E+00
  27   27   14     Sn   50  --   2.76590655E+02  5.03576809E+01  3.64302090E+01  1.63197273E+01
  28   28   15     Sn   50  --   3.03636029E+02  5.13617089E+01  1.63092914E+00  1.64605345E+01
  29   29   15     Sn   50  --   3.03636029E+02  5.13617089E+01  1.63092913E+00  1.64605345E+01
  30   30   16     Sn   50  --   2.81046313E+02  9.41780450E+01 -3.05799794E+01  1.63121874E+01
  31   31   14     Sn   50  --   2.76590655E+02  5.03576809E+01  3.64302087E+01  1.63197273E+01
  32   32   17     Sn   50  --   3.06432069E+02  5.08635675E+01 -5.15454713E+00  1.64680365E+01
  33   33   17     Sn   50  --   3.06432069E+02  5.08635675E+01 -5.15454714E+00  1.64680365E+01
  34   34   16     Sn   50  --   2.81046313E+02  9.41780450E+01 -3.05799797E+01  1.63121874E+01
------------------------------------------------------------------------------------------------
  Sum                            6.68227161E+03  1.47974970E+03  2.72599721E-11  3.99999998E+02
```

critic2 took 11.3 s, reading the grids included, with 16 threads (AMD EPYC).

The error bar is the size of the change in each element's mean. It covers the settings, but neither the functional nor the choice of how to divide space.

| Element | First run (e) | Lighter settings (e) | ± |
| --- | --- | --- | --- |
| Y | +0.984 | +0.984 | 0.000 |
| Zn | -2.247 | -2.242 | 0.005 |
| Sn | -2.389 | -2.390 | 0.001 |

Hirshfeld's rule divides space otherwise. It shares the density at each point among the atoms in proportion to their free, neutral densities, and usually gives smaller charges. Here it was applied to the smooth valence density of the first run.

```
* Integrated atomic properties
# Integrable properties 1 to 4
# Id   cp   ncp   Name  Z   mult     Volume            Pop             Lap          electrons
  1    1    1      Zn   30  --   1.21585312E+02  2.96713387E+01 -1.87042810E+00  1.20639971E+01
  2    2    1      Zn   30  --   1.21585312E+02  2.96713387E+01 -1.87042810E+00  1.20639971E+01
  3    3    2      Y    39  --   2.03920008E+02  3.75627229E+01  7.20839434E-01  1.09077459E+01
  4    4    2      Y    39  --   2.03920008E+02  3.75627229E+01  7.20839434E-01  1.09077459E+01
  5    5    3      Y    39  --   2.06619637E+02  3.88455828E+01  7.18274030E-01  1.08849319E+01
  6    6    4      Y    39  --   2.11398044E+02  4.40829995E+01  6.64543955E-01  1.08921121E+01
  7    7    4      Y    39  --   2.11398044E+02  4.40829995E+01  6.64543956E-01  1.08921121E+01
  8    8    5      Y    39  --   2.28580436E+02  4.35318339E+01  2.71161817E-01  1.09622200E+01
  9    9    6      Y    39  --   2.13882834E+02  3.79213173E+01  6.52817944E-01  1.08899832E+01
  10   10   7      Y    39  --   2.08860168E+02  3.76146808E+01  8.87749587E-01  1.08774302E+01
  11   11   6      Y    39  --   2.13882834E+02  3.79213173E+01  6.52817944E-01  1.08899832E+01
  12   12   8      Y    39  --   2.10465391E+02  3.91551799E+01  5.54451903E-01  1.09725058E+01
  13   13   9      Y    39  --   1.86171638E+02  3.76166311E+01  9.19843730E-01  1.09338428E+01
  14   14   9      Y    39  --   1.86171638E+02  3.76166311E+01  9.19843730E-01  1.09338428E+01
  15   15   5      Y    39  --   2.28580436E+02  4.35318339E+01  2.71161819E-01  1.09622200E+01
  16   16   10     Y    39  --   2.22787313E+02  3.74214213E+01  6.97695808E-01  1.08722679E+01
  17   17   11     Y    39  --   2.07397284E+02  3.86325630E+01  5.94213398E-01  1.09829279E+01
  18   18   3      Y    39  --   2.06619637E+02  3.88455828E+01  7.18274031E-01  1.08849319E+01
  19   19   12     Y    39  --   2.16386227E+02  3.75201098E+01  6.24622464E-01  1.09047636E+01
  20   20   13     Y    39  --   2.05460255E+02  3.88297487E+01  5.62626330E-01  1.09832813E+01
  21   21   13     Y    39  --   2.05460255E+02  3.88297487E+01  5.62626330E-01  1.09832813E+01
  22   22   11     Y    39  --   2.07397284E+02  3.86325630E+01  5.94213398E-01  1.09829279E+01
  23   23   10     Y    39  --   2.22787313E+02  3.74214213E+01  6.97695808E-01  1.08722679E+01
  24   24   8      Y    39  --   2.10465391E+02  3.91551799E+01  5.54451903E-01  1.09725058E+01
  25   25   7      Y    39  --   2.08860168E+02  3.76146808E+01  8.87749587E-01  1.08774302E+01
  26   26   12     Y    39  --   2.16386227E+02  3.75201098E+01  6.24622464E-01  1.09047636E+01
  27   27   14     Sn   50  --   1.69529200E+02  4.86050580E+01 -1.51528893E+00  1.42152064E+01
  28   28   15     Sn   50  --   1.77795650E+02  4.89503100E+01 -1.48273268E+00  1.42255744E+01
  29   29   15     Sn   50  --   1.77795650E+02  4.89503100E+01 -1.48273268E+00  1.42255744E+01
  30   30   16     Sn   50  --   1.71389472E+02  4.85502085E+01 -1.50855473E+00  1.42018877E+01
  31   31   14     Sn   50  --   1.69529200E+02  4.86050580E+01 -1.51528893E+00  1.42152064E+01
  32   32   17     Sn   50  --   1.78906935E+02  4.85947994E+01 -1.49183597E+00  1.42293226E+01
  33   33   17     Sn   50  --   1.78906935E+02  4.85947994E+01 -1.49183597E+00  1.42293226E+01
  34   34   16     Sn   50  --   1.71389472E+02  4.85502085E+01 -1.50855473E+00  1.42018877E+01
------------------------------------------------------------------------------------------------
  Sum                            6.68227161E+03  1.38621301E+03  9.75681314E-10  4.00000002E+02
```

critic2 took 38.8 s, reading the grids included, with 16 threads (AMD EPYC).

| Element | Valence | Mean N | Hirshfeld charge (e) | Bader charge (e) |
| --- | --- | --- | --- | --- |
| Y | 11 | 10.922 | +0.078 | +0.984 |
| Zn | 12 | 12.064 | -0.064 | -2.247 |
| Sn | 14 | 14.218 | -0.218 | -2.389 |

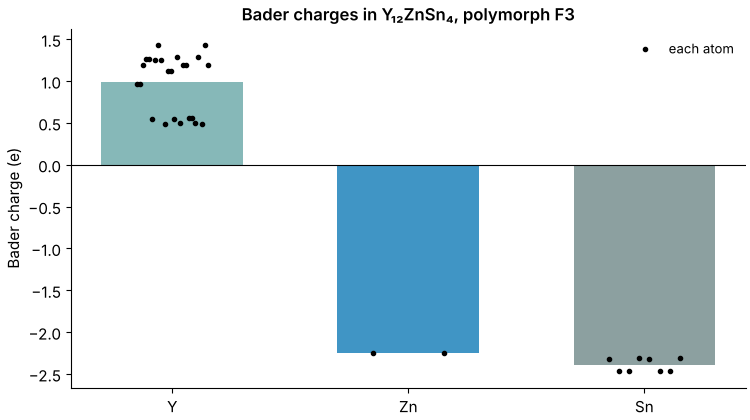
The Bader charge of each atom (dots) and each element's mean (bars).

Neighbours are pairs with no third atom in the sphere that they span, and within 1.2 times either atom's nearest distance, with each distance scaled by the two covalent radii. A contact with under a fifth of the density of the densest one between the same elements is left out, as is one whose line dips twice. Along each pair's straight line the density of all electrons was interpolated, and its least value found. That lies close to the bond critical point of an unbent bond. It is low where closed shells touch, and higher where electrons are shared. Its place divides the distance into two radii.

| Pair | Distance (Å) | In the cell | Least density (e/Å³) | First radius (Å) | Second radius (Å) |
| --- | --- | --- | --- | --- | --- |
| Y10–Zn | 2.826 | 2 | 0.212 | 1.41 | 1.41 |
| Y7–Zn | 2.893 | 2 | 0.186 | 1.45 | 1.45 |
| Y12–Zn | 2.901 | 2 | 0.182 | 1.45 | 1.45 |
| Y6–Zn | 3.054 | 2 | 0.159 | 1.47 | 1.59 |
| Y8–Zn | 3.079 | 2 | 0.181 | 1.51 | 1.57 |
| Y9–Zn | 3.344 | 2 | 0.121 | 1.57 | 1.77 |
| Y1–Sn3 | 3.056 | 2 | 0.211 | 1.41 | 1.65 |
| Y1–Sn1 | 3.094 | 2 | 0.200 | 1.42 | 1.67 |
| Y8–Sn1 | 3.101 | 2 | 0.195 | 1.43 | 1.67 |
| Y8–Sn3 | 3.102 | 2 | 0.197 | 1.43 | 1.68 |
| Y8–Sn1 | 3.103 | 2 | 0.194 | 1.43 | 1.68 |
| Y3–Sn1 | 3.113 | 2 | 0.186 | 1.43 | 1.68 |
| Y2–Sn4 | 3.143 | 2 | 0.177 | 1.45 | 1.70 |
| Y2–Sn1 | 3.158 | 2 | 0.177 | 1.45 | 1.71 |
| Y9–Sn2 | 3.171 | 2 | 0.173 | 1.46 | 1.71 |
| Y8–Sn3 | 3.172 | 2 | 0.176 | 1.46 | 1.71 |
| Y3–Sn3 | 3.174 | 2 | 0.168 | 1.46 | 1.71 |
| Y11–Sn4 | 3.181 | 2 | 0.175 | 1.46 | 1.72 |
| Y9–Sn4 | 3.184 | 2 | 0.172 | 1.46 | 1.72 |
| Y11–Sn2 | 3.188 | 2 | 0.172 | 1.47 | 1.72 |
| Y10–Sn2 | 3.191 | 2 | 0.176 | 1.47 | 1.72 |
| Y1–Sn2 | 3.194 | 2 | 0.173 | 1.47 | 1.72 |
| Y6–Sn2 | 3.194 | 2 | 0.166 | 1.47 | 1.72 |
| Y5–Sn1 | 3.205 | 2 | 0.161 | 1.47 | 1.73 |
| Y2–Sn3 | 3.222 | 2 | 0.162 | 1.48 | 1.74 |
| Y11–Sn4 | 3.223 | 2 | 0.164 | 1.48 | 1.74 |
| Y3–Sn4 | 3.224 | 2 | 0.157 | 1.48 | 1.74 |
| Y5–Sn2 | 3.249 | 2 | 0.148 | 1.46 | 1.79 |
| Y6–Sn4 | 3.249 | 2 | 0.151 | 1.46 | 1.79 |
| Y5–Sn4 | 3.254 | 2 | 0.149 | 1.46 | 1.79 |
| Y9–Sn2 | 3.259 | 2 | 0.155 | 1.47 | 1.79 |
| Y6–Sn1 | 3.269 | 2 | 0.150 | 1.47 | 1.80 |
| Y12–Sn3 | 3.269 | 2 | 0.154 | 1.47 | 1.80 |
| Y7–Sn1 | 3.290 | 2 | 0.153 | 1.48 | 1.81 |
| Y6–Sn3 | 3.297 | 2 | 0.144 | 1.48 | 1.81 |
| Y5–Sn3 | 3.302 | 2 | 0.142 | 1.49 | 1.82 |
| Y12–Sn3 | 3.306 | 2 | 0.147 | 1.49 | 1.82 |
| Y1–Sn4 | 3.340 | 2 | 0.147 | 1.50 | 1.84 |
| Y7–Sn1 | 3.346 | 2 | 0.145 | 1.51 | 1.84 |
| Y2–Sn2 | 3.372 | 2 | 0.134 | 1.52 | 1.85 |
| Y3–Sn2 | 3.377 | 2 | 0.132 | 1.52 | 1.86 |
| Y4–Sn4 | 3.460 | 2 | 0.123 | 1.52 | 1.94 |
| Y10–Y10 | 3.306 | 1 | 0.083 | 1.65 | 1.65 |
| Y7–Y8 | 3.307 | 2 | 0.106 | 1.65 | 1.65 |
| Y12–Y8 | 3.360 | 2 | 0.102 | 1.68 | 1.68 |
| Y10–Y2 | 3.362 | 2 | 0.097 | 1.68 | 1.68 |
| Y10–Y12 | 3.374 | 2 | 0.095 | 1.69 | 1.69 |
| Y10–Y11 | 3.375 | 2 | 0.093 | 1.72 | 1.65 |
| Y12–Y8 | 3.428 | 2 | 0.083 | 1.71 | 1.71 |
| Y10–Y4 | 3.438 | 2 | 0.090 | 1.75 | 1.68 |
| Y4–Y7 | 3.447 | 2 | 0.094 | 1.72 | 1.72 |
| Y11–Y4 | 3.455 | 2 | 0.090 | 1.69 | 1.76 |
| Y4–Y4 | 3.495 | 1 | 0.085 | 1.75 | 1.75 |
| Y7–Y8 | 3.496 | 2 | 0.075 | 1.75 | 1.75 |
| Y12–Y5 | 3.508 | 2 | 0.093 | 1.75 | 1.75 |
| Y11–Y12 | 3.516 | 2 | 0.091 | 1.76 | 1.76 |
| Y12–Y7 | 3.534 | 2 | 0.107 | 1.77 | 1.77 |
| Y7–Y9 | 3.539 | 2 | 0.085 | 1.77 | 1.77 |
| Y6–Y8 | 3.562 | 2 | 0.081 | 1.75 | 1.82 |
| Y1–Y2 | 3.568 | 2 | 0.083 | 1.78 | 1.78 |
| Y1–Y3 | 3.576 | 2 | 0.080 | 1.75 | 1.82 |
| Y5–Y7 | 3.587 | 2 | 0.093 | 1.76 | 1.83 |
| Y10–Y3 | 3.593 | 2 | 0.080 | 1.83 | 1.76 |
| Y2–Y4 | 3.627 | 2 | 0.083 | 1.81 | 1.81 |
| Y1–Y2 | 3.632 | 2 | 0.079 | 1.82 | 1.82 |
| Y3–Y7 | 3.638 | 2 | 0.084 | 1.78 | 1.86 |
| Y1–Y3 | 3.640 | 2 | 0.081 | 1.78 | 1.86 |
| Y1–Y6 | 3.651 | 2 | 0.075 | 1.83 | 1.83 |
| Y10–Y9 | 3.654 | 2 | 0.076 | 1.86 | 1.79 |
| Y1–Y5 | 3.664 | 2 | 0.083 | 1.83 | 1.83 |
| Y12–Y4 | 3.664 | 2 | 0.100 | 1.76 | 1.91 |
| Y1–Y6 | 3.677 | 2 | 0.078 | 1.80 | 1.88 |
| Y1–Y5 | 3.682 | 2 | 0.077 | 1.84 | 1.84 |
| Y11–Y11 | 3.701 | 1 | 0.072 | 1.85 | 1.85 |
| Y2–Y8 | 3.708 | 2 | 0.069 | 1.82 | 1.89 |
| Y6–Y9 | 3.736 | 2 | 0.074 | 1.83 | 1.91 |
| Y4–Y7 | 3.737 | 2 | 0.094 | 1.87 | 1.87 |
| Y4–Y9 | 3.742 | 2 | 0.071 | 1.87 | 1.87 |
| Y11–Y6 | 3.786 | 2 | 0.074 | 1.89 | 1.89 |
| Y3–Y9 | 3.796 | 2 | 0.078 | 1.86 | 1.94 |
| Y2–Y5 | 3.816 | 2 | 0.084 | 1.87 | 1.95 |
| Y9–Y9 | 3.836 | 1 | 0.072 | 1.92 | 1.92 |
| Y11–Y9 | 3.843 | 2 | 0.069 | 1.96 | 1.88 |
| Y12–Y6 | 3.845 | 2 | 0.095 | 2.00 | 1.85 |
| Y3–Y4 | 3.863 | 2 | 0.080 | 1.85 | 2.01 |
| Y11–Y2 | 3.869 | 2 | 0.099 | 1.90 | 1.97 |
| Y11–Y5 | 3.899 | 2 | 0.075 | 1.99 | 1.91 |
| Y10–Y4 | 3.911 | 2 | 0.106 | 1.99 | 1.92 |
| Y2–Y5 | 3.913 | 2 | 0.081 | 2.11 | 1.80 |
| Y5–Y8 | 3.916 | 2 | 0.098 | 1.80 | 2.11 |
| Y12–Y3 | 3.922 | 2 | 0.090 | 2.08 | 1.84 |
| Y3–Y8 | 4.011 | 2 | 0.090 | 1.76 | 2.25 |
| Y5–Y9 | 4.059 | 2 | 0.070 | 1.91 | 2.15 |
| Y6–Y7 | 4.137 | 2 | 0.090 | 1.86 | 2.28 |
| Y11–Y5 | 4.179 | 2 | 0.070 | 2.30 | 1.88 |
| Y3–Y6 | 4.191 | 2 | 0.076 | 2.05 | 2.14 |
| Y1–Y1 | 4.200 | 1 | 0.102 | 2.10 | 2.10 |
| Y3–Y6 | 4.204 | 2 | 0.079 | 1.89 | 2.31 |
| Y6–Y9 | 4.216 | 2 | 0.076 | 1.90 | 2.32 |
| Y2–Y3 | 4.282 | 2 | 0.081 | 1.88 | 2.40 |

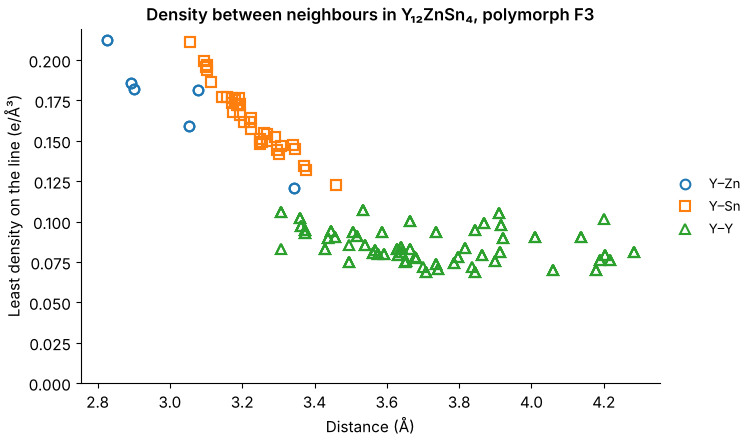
The least electron density on the straight line between each pair of neighbours, against their distance.

This is the density in e/Å³ along the densest contact of each pair of elements, against the share of the way from the first atom to the second.

| Share | Y–Zn, 2.83 Å | Y–Sn, 3.06 Å | Y–Y, 3.53 Å |
| --- | --- | --- | --- |
| 0.15 | 9 | 6.8 | 4.6 |
| 0.20 | 3.96 | 3.41 | 2.27 |
| 0.25 | 2.25 | 1.79 | 0.965 |
| 0.30 | 1.17 | 0.859 | 0.399 |
| 0.35 | 0.592 | 0.427 | 0.195 |
| 0.40 | 0.334 | 0.26 | 0.129 |
| 0.45 | 0.236 | 0.213 | 0.111 |
| 0.50 | 0.212 | 0.221 | 0.107 |
| 0.55 | 0.229 | 0.261 | 0.111 |
| 0.60 | 0.281 | 0.333 | 0.131 |
| 0.65 | 0.395 | 0.473 | 0.198 |
| 0.70 | 0.669 | 0.812 | 0.404 |
| 0.75 | 1.49 | 1.88 | 0.974 |
| 0.80 | 4.41 | 5.56 | 2.28 |
| 0.85 | 15.2 | 16.2 | 4.61 |

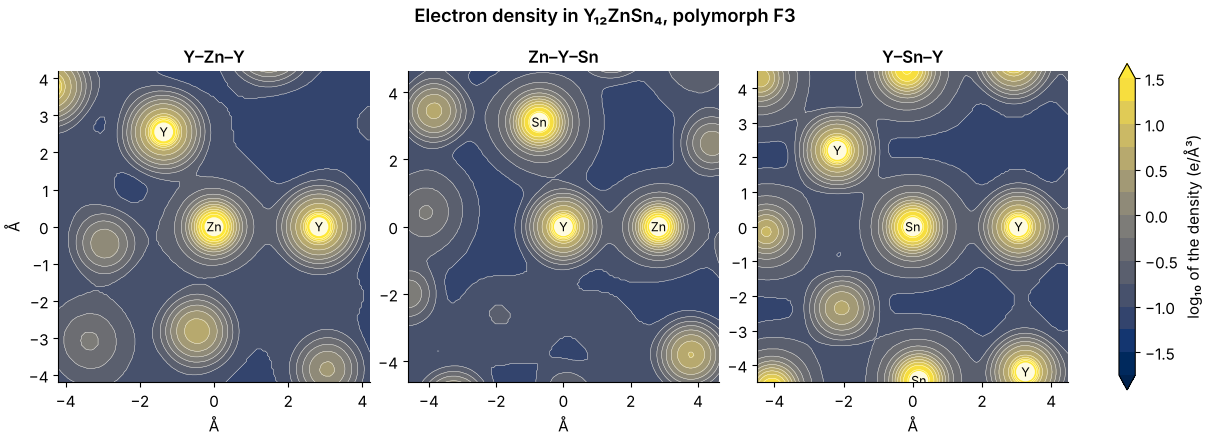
The density of all electrons in planes through Y–Zn–Y, Zn–Y–Sn and Y–Sn–Y, with contours a quarter of a decade apart. Atoms within 0.35 Å of a plane are labelled.

The electron localisation function, ELF, is near 1 where electrons pair, 0.5 in a uniform gas, and near 0 between closed shells. It was found from the smooth valence orbitals on a grid of 54×70×70 points, so it is only qualitative near a nucleus, and means nothing inside the cores. These are its values along the same lines.

| Share | Y–Zn | Y–Sn | Y–Y |
| --- | --- | --- | --- |
| 0.25 | 0.64 | 0.66 | 0.53 |
| 0.30 | 0.54 | 0.53 | 0.29 |
| 0.35 | 0.38 | 0.31 | 0.12 |
| 0.40 | 0.21 | 0.17 | 0.10 |
| 0.45 | 0.15 | 0.20 | 0.19 |
| 0.50 | 0.21 | 0.40 | 0.25 |
| 0.55 | 0.31 | 0.53 | 0.19 |
| 0.60 | 0.31 | 0.48 | 0.11 |
| 0.65 | 0.26 | 0.41 | 0.13 |
| 0.70 | 0.25 | 0.39 | 0.31 |
| 0.75 | 0.20 | 0.30 | 0.54 |

| Pair | Mean ELF where the density is least |
| --- | --- |
| Y–Zn | 0.22 |
| Y–Sn | 0.21 |
| Y–Y | 0.19 |

Its maxima above 0.6 that lie over 0.45 Å from every nucleus mark bonding pairs, lone pairs, or the closed outer shell of an anion or a cation. One this close to a heavy atom can lie inside its core. In a void with almost no density the function is unreliable. This is the highest beside each site.

| Nearest site | ELF | Fractional position | Distance (Å) | Next nearest | Its distance (Å) |
| --- | --- | --- | --- | --- | --- |
| Y5 | 0.86 | 0.056 0.643 0.271 | 2.51 | Y12 | 2.56 |
| Y1 | 0.86 | 0.000 0.000 0.000 | 2.40 | Y1 | 2.40 |
| Y2 | 0.82 | 0.222 0.386 0.286 | 2.13 | Y4 | 2.20 |
| Y7 | 0.80 | 0.852 0.157 0.629 | 2.07 | Y12 | 2.11 |
| Y3 | 0.78 | 0.759 0.329 0.443 | 2.28 | Y12 | 2.44 |
| Y12 | 0.77 | 0.352 0.557 0.400 | 2.31 | Y10 | 2.31 |
| Y4 | 0.75 | 0.056 0.471 0.357 | 0.48 | Sn4 | 3.13 |
| Y8 | 0.74 | 0.685 0.971 0.471 | 0.49 | Sn3 | 2.69 |
| Y11 | 0.73 | 0.722 0.457 0.829 | 0.61 | Y10 | 3.04 |
| Y9 | 0.73 | 0.667 0.543 0.186 | 0.57 | Zn | 2.80 |
| Y6 | 0.73 | 0.593 0.829 0.186 | 0.55 | Sn1 | 2.73 |
| Sn2 | 0.69 | 0.444 0.643 0.800 | 1.78 | Y10 | 2.20 |
| Sn3 | 0.68 | 0.537 0.986 0.814 | 1.56 | Y1 | 2.09 |
| Sn4 | 0.67 | 0.907 0.186 0.043 | 1.56 | Y1 | 2.24 |
| Sn1 | 0.66 | 0.963 0.000 0.186 | 1.59 | Y2 | 2.24 |
| Zn | 0.66 | 0.426 0.186 0.629 | 1.70 | Y8 | 1.96 |

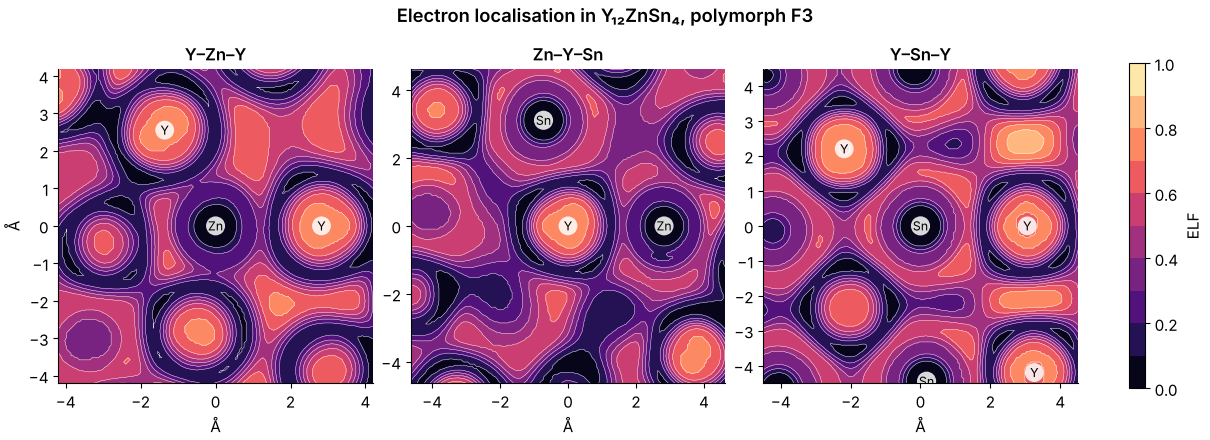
The electron localisation function of the valence electrons in planes through Y–Zn–Y, Zn–Y–Sn and Y–Sn–Y. Atoms within 0.35 Å of a plane are labelled, and values inside their cores mean nothing. Any specks or ragged edges where the density is low are numerical noise.

VASP averages an electron's electrostatic energy in the smooth density over a small sphere round each nucleus. Between atoms of one element, a lower energy tends to bind the core electrons more tightly. It isn't a core level, which also feels exchange and correlation, and the true shape of the atom's own shells inside its sphere. So calculated core levels can split by more or less. These are VASP's values in eV, with the atoms in order of atomic number.

```
 average (electrostatic) potential at core
       1 -70.0132       2 -70.0132       3 -41.2047       4 -41.2047       5 -41.2925
       6 -41.2438       7 -41.2438       8 -41.2527       9 -41.2305      10 -41.2477
      11 -41.2305      12 -41.0367      13 -40.9781      14 -40.9781      15 -41.2527
      16 -41.4480      17 -41.0877      18 -41.2925      19 -41.2601      20 -40.9597
      21 -40.9597      22 -41.0877      23 -41.4480      24 -41.0367      25 -41.2477
      26 -41.2601      27 -81.4773      28 -81.4416      29 -81.4416      30 -81.5200
      31 -81.4773      32 -81.4314      33 -81.4314      34 -81.5200
```

| Site | Energy at the core (eV) | Below the element's mean (eV) | Madelung potential of the Bader charges (V) |
| --- | --- | --- | --- |
| Y1 | -41.205 | +0.02 | -8.19 |
| Y2 | -41.292 | +0.11 | -10.19 |
| Y3 | -41.244 | +0.06 | -9.70 |
| Y4 | -41.253 | +0.07 | -0.07 |
| Y5 | -41.230 | +0.04 | -9.11 |
| Y6 | -41.248 | +0.06 | -12.62 |
| Y7 | -41.037 | -0.15 | -3.45 |
| Y8 | -40.978 | -0.21 | -12.71 |
| Y9 | -41.448 | +0.26 | -9.01 |
| Y10 | -41.088 | -0.10 | -3.77 |
| Y11 | -41.260 | +0.07 | -7.67 |
| Y12 | -40.960 | -0.23 | -4.14 |
| Zn | -70.013 | 0.00 | +15.54 |
| Sn1 | -81.477 | +0.01 | +15.19 |
| Sn2 | -81.442 | -0.03 | +17.42 |
| Sn3 | -81.520 | +0.05 | +15.13 |
| Sn4 | -81.431 | -0.04 | +18.51 |

The Madelung potentials are Ewald sums over point charges at the other nuclei. A higher one binds electrons more tightly, but it leaves out the atom's own charge and the shapes of its neighbours, so it need not follow small shifts. Their energy, E = ½ Σ qV, is -8.72 eV per atom with the Bader charges.

## Vibrations at the zone centre, in DFT: polymorph F3 of Y12ZnSn4

The state of this polymorph that was run is F3-1.

### The relaxed cell

Frequencies are curvatures of the energy at its minimum, and a low one moves a lot with a small error in the structure. So the cell and the atoms were relaxed again with the settings that give the forces: r²SCAN+rVV10 in our DFT code, with projector-augmented waves up to 500 eV and a mesh of 5×4×4 k-points through Γ. All the runs here are without spin polarisation or spin–orbit coupling, so what follows holds for the unpolarised crystal only. Our DFT code's steps follow, between which the energy can also shift slightly as the basis follows the cell. The aim was forces under 0.004 eV/Å and stresses under 0.01 GPa.

| Step | Energy above the lowest (meV/atom) | Largest force component (eV/Å) | Pressure (GPa) |
| --- | --- | --- | --- |
| 1 | 0.157 | 0.0342 | -0.134 |
| 2 | 0.035 | 0.0274 | 0.003 |
| 3 | 0.009 | 0.0154 | -0.003 |
| 4 | 0.000 | 0.0040 | 0.000 |

The volume went from 29.124 to 29.052 Å³ per atom. The total energy at rest is -4339.9692 eV per atom, which compares only with runs of the same build and settings. The space group is P-1 and the point group -1. The primitive cell that it returned, averaged over that symmetry, has these vectors, as rows in Å. They fix the Cartesian axes x, y and z of every tensor below:

```
 8.9841  -0.0051   0.0022
-2.1001  10.8553  -0.0082
-4.4495  -2.3354  10.1302
```

| Atom | Fractional coordinates in the primitive cell |
| --- | --- |
| Zn1 | 0.62488 0.67574 0.39090 |
| Zn2 | 0.37512 0.32426 0.60910 |
| Y1 | 0.27040 0.00387 0.00273 |
| Y2 | 0.72960 0.99613 0.99727 |
| Y3 | 0.13972 0.18491 0.21675 |
| Y4 | 0.68054 0.19815 0.24472 |
| Y5 | 0.31946 0.80185 0.75528 |
| Y6 | 0.09406 0.46227 0.39670 |
| Y7 | 0.96805 0.18236 0.85160 |
| Y8 | 0.47312 0.19858 0.84165 |
| Y9 | 0.03195 0.81764 0.14840 |
| Y10 | 0.97199 0.76467 0.43487 |
| Y11 | 0.25779 0.03423 0.50436 |
| Y12 | 0.74221 0.96577 0.49564 |
| Y13 | 0.90594 0.53773 0.60330 |
| Y14 | 0.69820 0.51889 0.15766 |
| Y15 | 0.50088 0.58523 0.63165 |
| Y16 | 0.86028 0.81509 0.78325 |
| Y17 | 0.79678 0.48186 0.85595 |
| Y18 | 0.64203 0.23032 0.57927 |
| Y19 | 0.35797 0.76968 0.42073 |
| Y20 | 0.49912 0.41477 0.36835 |
| Y21 | 0.30180 0.48111 0.84234 |
| Y22 | 0.02801 0.23533 0.56513 |
| Y23 | 0.52688 0.80142 0.15835 |
| Y24 | 0.20322 0.51814 0.14405 |
| Sn1 | 0.89568 0.00429 0.29644 |
| Sn2 | 0.64184 0.69466 0.94156 |
| Sn3 | 0.35816 0.30534 0.05844 |
| Sn4 | 0.59295 0.98096 0.70026 |
| Sn5 | 0.10432 0.99571 0.70356 |
| Sn6 | 0.85569 0.31088 0.06729 |
| Sn7 | 0.14431 0.68912 0.93271 |
| Sn8 | 0.40705 0.01904 0.29974 |

On the 5×4×4 k-mesh, r²SCAN+rVV10 gives this structure no gap. The levels are filled as a metal's, with a Gaussian smearing of 0.1 eV, and the frequencies can depend on both that width and the mesh. The response to an electric field wasn't calculated, as that is done here only for gaps above 0.3 eV.

### Displaced cells and force constants

Each atom that symmetry doesn't relate to an earlier one was moved by 0.015 Å, in as many directions as its site's symmetry needs, and in both senses unless symmetry turns one into the other. That takes 102 cells, where there would be 204 without symmetry. Our DFT code returned these energies in eV (at zero smearing) and forces along x, y and z in eV/Å, with the shifts in Å:

```
at rest; energy -147558.952242
Zn1 0.00162 -0.00104 0.00042
Zn2 -0.00162 0.00104 -0.00042
Y1 -0.00165 0.00100 -0.00054
Y2 0.00165 -0.00100 0.00054
Y3 -0.00021 -0.00065 0.00018
Y4 0.00113 -0.00091 -0.00063
Y5 -0.00113 0.00091 0.00063
Y6 0.00076 0.00129 -0.00132
Y7 -0.00013 -0.00102 -0.00097
Y8 -0.00037 -0.00198 0.00112
Y9 0.00013 0.00102 0.00097
Y10 -0.00226 -0.00150 -0.00139
Y11 -0.00174 0.00048 0.00015
Y12 0.00174 -0.00048 -0.00015
Y13 -0.00076 -0.00129 0.00132
Y14 0.00119 -0.00090 0.00001
Y15 0.00396 -0.00005 0.00005
Y16 0.00021 0.00065 -0.00018
Y17 -0.00013 -0.00074 -0.00020
Y18 -0.00134 0.00131 0.00170
Y19 0.00134 -0.00131 -0.00170
Y20 -0.00396 0.00005 -0.00005
Y21 -0.00119 0.00090 -0.00001
Y22 0.00226 0.00150 0.00139
Y23 0.00037 0.00198 -0.00112
Y24 0.00013 0.00074 0.00020
Sn1 -0.00077 0.00034 -0.00111
Sn2 -0.00188 0.00078 0.00022
Sn3 0.00188 -0.00078 -0.00022
Sn4 -0.00072 0.00168 0.00094
Sn5 0.00077 -0.00034 0.00111
Sn6 0.00007 0.00032 -0.00349
Sn7 -0.00007 -0.00032 0.00349
Sn8 0.00072 -0.00168 -0.00094

Zn1 moved by 0.01500 -0.00001 0.00000; energy -147558.951763
Zn1 -0.06616 -0.00698 -0.00058
Zn2 -0.00190 0.00130 -0.00024
Y1 -0.00169 0.00153 -0.00190
Y2 0.00145 -0.00167 0.00258
Y3 0.00013 -0.00069 0.00009
Y4 0.00170 -0.00207 -0.00095
Y5 -0.00017 0.00118 0.00073
Y6 0.00393 0.00135 -0.00154
Y7 0.00045 -0.00094 -0.00115
Y8 -0.00094 -0.00225 0.00120
Y9 0.00147 0.00094 0.00084
Y10 0.02582 0.01204 0.00378
Y11 -0.00267 0.00054 -0.00005
Y12 0.00284 -0.00018 0.00042
Y13 -0.00073 -0.00122 0.00276
Y14 0.00188 -0.00003 -0.00187
Y15 0.00524 -0.00093 0.00006
Y16 0.00184 0.00053 -0.00054
Y17 -0.00060 -0.00067 -0.00036
Y18 -0.00093 0.00117 0.00092
Y19 0.02922 -0.01546 -0.00482
Y20 -0.00477 0.00829 0.00114
Y21 -0.00157 0.00065 -0.00002
Y22 0.00247 0.00179 0.00150
Y23 0.00283 0.00131 -0.00111
Y24 -0.00132 -0.00006 -0.00052
Sn1 -0.00022 0.00233 -0.00221
Sn2 -0.00231 0.00095 0.00024
Sn3 0.00191 -0.00126 0.00019
Sn4 0.00005 0.00114 -0.00043
Sn5 0.00170 0.00020 0.00243
Sn6 0.00046 0.00050 -0.00350
Sn7 -0.00043 -0.00024 0.00304
Sn8 0.00103 -0.00308 -0.00013

Zn1 moved by -0.01500 0.00001 0.00000; energy -147558.951709
Zn1 0.06923 0.00393 0.00094
Zn2 -0.00134 0.00079 -0.00061
Y1 -0.00161 0.00047 0.00082
Y2 0.00184 -0.00034 -0.00151
Y3 -0.00055 -0.00060 0.00027
Y4 0.00055 0.00023 -0.00031
Y5 -0.00209 0.00064 0.00053
Y6 -0.00240 0.00126 -0.00110
Y7 -0.00072 -0.00111 -0.00083
Y8 0.00020 -0.00171 0.00104
Y9 -0.00120 0.00109 0.00112
Y10 -0.02875 -0.01445 -0.00625
Y11 -0.00080 0.00038 0.00034
Y12 0.00063 -0.00084 -0.00074
Y13 -0.00073 -0.00143 0.00000
Y14 0.00060 -0.00182 0.00171
Y15 0.00261 0.00077 0.00015
Y16 -0.00142 0.00076 0.00018
Y17 0.00034 -0.00079 -0.00002
Y18 -0.00174 0.00144 0.00247
Y19 -0.02810 0.01347 0.00162
Y20 -0.00307 -0.00805 -0.00123
Y21 -0.00080 0.00115 0.00000
Y22 0.00204 0.00119 0.00128
Y23 -0.00209 0.00259 -0.00110
Y24 0.00156 0.00153 0.00084
Sn1 -0.00134 -0.00166 0.00000
Sn2 -0.00145 0.00062 0.00020
Sn3 0.00185 -0.00030 -0.00063
Sn4 -0.00148 0.00221 0.00230
Sn5 -0.00017 -0.00088 -0.00021
Sn6 -0.00032 0.00014 -0.00348
Sn7 0.00030 -0.00040 0.00393
Sn8 0.00042 -0.00027 -0.00175

Zn1 moved by -0.00285 0.01473 -0.00001; energy -147558.951664
Zn1 0.00945 -0.08250 -0.00591
Zn2 -0.00132 0.00106 -0.00118
Y1 -0.00196 0.00071 0.00024
Y2 0.00189 -0.00112 0.00052
Y3 -0.00100 -0.00065 -0.00087
Y4 0.00027 0.00103 0.00009
Y5 -0.00105 0.00080 0.00155
Y6 -0.00009 0.00046 -0.00089
Y7 -0.00068 -0.00101 -0.00029
Y8 0.00013 -0.00186 0.00178
Y9 0.00001 0.00208 0.00000
Y10 0.00218 -0.00074 -0.00034
Y11 -0.00147 0.00007 -0.00009
Y12 0.00114 0.01127 0.00362
Y13 0.00170 -0.00067 0.00174
Y14 0.00183 -0.00014 0.00113
Y15 0.00245 0.00150 0.00134
Y16 -0.00013 0.00102 -0.00151
Y17 -0.00002 -0.00016 -0.00061
Y18 -0.00203 0.00205 0.00206
Y19 -0.01467 0.00564 -0.00017
Y20 0.00249 0.04184 0.00236
Y21 -0.00108 0.00119 -0.00071
Y22 0.00327 0.00155 0.00175
Y23 -0.00059 0.00873 -0.00644
Y24 -0.00046 0.00155 0.00030
Sn1 0.00050 0.00163 -0.00159
Sn2 -0.00126 0.00102 -0.00019
Sn3 0.00204 0.00003 0.00073
Sn4 -0.00179 0.00223 0.00194
Sn5 0.00110 0.00010 0.00162
Sn6 0.00033 0.00042 -0.00358
Sn7 -0.00050 -0.00004 0.00320
Sn8 -0.00068 0.00090 -0.00163

Zn1 moved by 0.00285 -0.01473 0.00001; energy -147558.951592
Zn1 -0.00545 0.08142 0.00684
Zn2 -0.00192 0.00102 0.00036
Y1 -0.00133 0.00129 -0.00130
Y2 0.00141 -0.00089 0.00056
Y3 0.00061 -0.00062 0.00124
Y4 0.00198 -0.00283 -0.00135
Y5 -0.00121 0.00103 -0.00029
Y6 0.00159 0.00213 -0.00174
Y7 0.00042 -0.00104 -0.00164
Y8 -0.00088 -0.00211 0.00047
Y9 0.00026 -0.00004 0.00194
Y10 -0.00669 -0.00237 -0.00242
Y11 -0.00199 0.00089 0.00037
Y12 0.00235 -0.01137 -0.00357
Y13 -0.00317 -0.00199 0.00095
Y14 0.00059 -0.00165 -0.00118
Y15 0.00544 -0.00162 -0.00122
Y16 0.00056 0.00029 0.00116
Y17 -0.00024 -0.00132 0.00022
Y18 -0.00066 0.00054 0.00130
Y19 0.01695 -0.00828 -0.00317
Y20 -0.01089 -0.04362 -0.00265
Y21 -0.00130 0.00062 0.00069
Y22 0.00125 0.00140 0.00101
Y23 0.00133 -0.00455 0.00384
Y24 0.00074 -0.00006 0.00009
Sn1 -0.00204 -0.00094 -0.00063
Sn2 -0.00249 0.00054 0.00063
Sn3 0.00171 -0.00159 -0.00119
Sn4 0.00035 0.00112 -0.00006
Sn5 0.00045 -0.00079 0.00061
Sn6 -0.00019 0.00023 -0.00340
Sn7 0.00036 -0.00061 0.00378
Sn8 0.00211 -0.00424 -0.00025

Zn1 moved by -0.00590 -0.00310 0.01344; energy -147558.951964
Zn1 0.02875 0.01244 -0.01819
Zn2 -0.00139 0.00025 -0.00030
Y1 -0.00108 0.00125 -0.00075
Y2 0.00108 0.00006 -0.00140
Y3 -0.00024 -0.00063 0.00065
Y4 0.00137 -0.00040 -0.00144
Y5 -0.00160 0.00182 0.00154
Y6 -0.00020 0.00123 -0.00262
Y7 -0.00040 -0.00119 -0.00107
Y8 -0.00025 -0.00144 0.00089
Y9 -0.00010 -0.00026 0.00175
Y10 -0.00876 -0.00453 -0.00240
Y11 -0.00113 0.00053 0.00119
Y12 0.00163 0.00328 0.00228
Y13 -0.00186 -0.00213 0.00130
Y14 -0.00015 -0.00003 0.00308
Y15 0.00439 0.00015 -0.00066
Y16 -0.00064 0.00126 -0.00310
Y17 -0.00027 -0.00145 0.00074
Y18 -0.00190 0.00060 0.00231
Y19 -0.01158 0.00428 0.00000
Y20 -0.00405 -0.01018 -0.00053
Y21 -0.00084 0.00128 0.00211
Y22 0.00189 0.00132 0.00109
Y23 -0.00027 -0.00809 0.00915
Y24 -0.00132 0.00087 -0.00082
Sn1 -0.00170 -0.00133 -0.00046
Sn2 -0.00221 0.00036 0.00158
Sn3 0.00213 0.00021 0.00058
Sn4 -0.00156 0.00233 0.00217
Sn5 0.00088 -0.00005 0.00112
Sn6 -0.00030 0.00055 -0.00294
Sn7 0.00041 -0.00022 0.00441
Sn8 0.00126 -0.00215 -0.00123

Zn1 moved by 0.00590 0.00310 -0.01344; energy -147558.952063
Zn1 -0.02542 -0.01488 0.01973
Zn2 -0.00184 0.00182 -0.00054
Y1 -0.00220 0.00074 -0.00032
Y2 0.00220 -0.00208 0.00247
Y3 -0.00016 -0.00066 -0.00030
Y4 0.00087 -0.00141 0.00018
Y5 -0.00067 0.00002 -0.00026
Y6 0.00171 0.00137 -0.00003
Y7 0.00012 -0.00085 -0.00090
Y8 -0.00049 -0.00253 0.00137
Y9 0.00037 0.00229 0.00022
Y10 0.00423 0.00147 -0.00034
Y11 -0.00234 0.00040 -0.00089
Y12 0.00186 -0.00430 -0.00260
Y13 0.00037 -0.00054 0.00141
Y14 0.00272 -0.00187 -0.00326
Y15 0.00342 -0.00035 0.00092
Y16 0.00104 0.00005 0.00273
Y17 0.00001 -0.00003 -0.00111
Y18 -0.00077 0.00199 0.00110
Y19 0.01411 -0.00684 -0.00347
Y20 -0.00382 0.01045 0.00040
Y21 -0.00155 0.00053 -0.00214
Y22 0.00262 0.00166 0.00169
Y23 0.00095 0.01262 -0.01200
Y24 0.00157 0.00061 0.00117
Sn1 0.00016 0.00201 -0.00175
Sn2 -0.00153 0.00121 -0.00116
Sn3 0.00162 -0.00180 -0.00103
Sn4 0.00012 0.00103 -0.00028
Sn5 0.00065 -0.00063 0.00110
Sn6 0.00045 0.00009 -0.00404
Sn7 -0.00055 -0.00042 0.00256
Sn8 0.00018 -0.00118 -0.00065

Y1 moved by 0.01500 -0.00001 0.00000; energy -147558.951707
Zn1 0.00158 -0.00137 0.00095
Zn2 -0.00181 0.00125 -0.00108
Y1 -0.05321 0.00108 -0.00067
Y2 -0.00804 -0.00057 0.00074
Y3 0.00750 -0.00497 -0.00693
Y4 0.00724 0.00284 0.00375
Y5 0.00270 -0.00313 -0.00448
Y6 0.00082 0.00059 -0.00146
Y7 0.00699 -0.00763 0.00270
Y8 0.00456 0.00313 -0.00053
Y9 0.00631 0.00775 -0.00269
Y10 -0.00143 -0.00181 -0.00115
Y11 -0.00026 0.00061 -0.00137
Y12 0.00319 -0.00029 0.00136
Y13 -0.00064 -0.00081 0.00129
Y14 0.00122 -0.00019 -0.00013
Y15 0.00393 -0.00019 0.00032
Y16 0.00706 0.00574 0.00738
Y17 0.00075 0.00028 0.00031
Y18 -0.00079 0.00132 0.00147
Y19 0.00087 -0.00078 -0.00127
Y20 -0.00394 0.00019 0.00014
Y21 -0.00107 0.00029 -0.00017
Y22 0.00163 0.00125 0.00136
Y23 0.00516 -0.00397 0.00122
Y24 0.00085 -0.00037 -0.00055
Sn1 0.00154 0.00013 -0.00041
Sn2 -0.00008 0.00018 0.00003
Sn3 0.00312 -0.00057 -0.00049
Sn4 0.00175 0.00179 0.00021
Sn5 -0.00078 -0.00106 0.00235
Sn6 0.00245 0.00064 -0.00380
Sn7 0.00145 -0.00019 0.00385
Sn8 -0.00061 -0.00117 -0.00226

Y1 moved by -0.01500 0.00001 0.00000; energy -147558.952003
Zn1 0.00166 -0.00071 -0.00011
Zn2 -0.00143 0.00083 0.00024
Y1 0.04993 0.00091 -0.00041
Y2 0.01164 -0.00140 0.00034
Y3 -0.00794 0.00377 0.00737
Y4 -0.00503 -0.00459 -0.00497
Y5 -0.00501 0.00489 0.00572
Y6 0.00069 0.00198 -0.00119
Y7 -0.00731 0.00569 -0.00469
Y8 -0.00534 -0.00701 0.00276
Y9 -0.00608 -0.00581 0.00469
Y10 -0.00309 -0.00117 -0.00161
Y11 -0.00322 0.00037 0.00167
Y12 0.00028 -0.00068 -0.00165
Y13 -0.00088 -0.00176 0.00137
Y14 0.00118 -0.00161 0.00015
Y15 0.00395 0.00010 -0.00019
Y16 -0.00669 -0.00454 -0.00783
Y17 -0.00098 -0.00176 -0.00069
Y18 -0.00189 0.00127 0.00193
Y19 0.00180 -0.00184 -0.00214
Y20 -0.00395 -0.00009 -0.00024
Y21 -0.00133 0.00151 0.00014
Y22 0.00289 0.00175 0.00141
Y23 -0.00446 0.00785 -0.00345
Y24 -0.00059 0.00184 0.00091
Sn1 -0.00309 0.00052 -0.00178
Sn2 -0.00369 0.00134 0.00041
Sn3 0.00065 -0.00104 0.00004
Sn4 -0.00321 0.00159 0.00163
Sn5 0.00235 0.00034 0.00002
Sn6 -0.00234 0.00003 -0.00317
Sn7 -0.00156 -0.00042 0.00313
Sn8 0.00208 -0.00215 0.00019

Y1 moved by -0.00285 0.01473 -0.00001; energy -147558.951870
Zn1 0.00214 -0.00116 0.00078
Zn2 -0.00223 0.00075 0.00055
Y1 0.00818 -0.06844 0.00304
Y2 0.00396 0.00088 0.00125
Y3 -0.00748 0.00073 0.00523
Y4 0.00635 0.00030 0.00317
Y5 -0.00765 0.00295 0.00758
Y6 0.00086 0.00105 -0.00193
Y7 -0.00931 0.00496 -0.00481
Y8 0.00706 0.00231 -0.00317
Y9 0.00732 0.00475 -0.00160
Y10 -0.00295 -0.00124 -0.00008
Y11 -0.00134 0.00074 -0.00134
Y12 0.00118 -0.00087 -0.00176
Y13 -0.00028 -0.00063 0.00175
Y14 0.00207 -0.00146 0.00090
Y15 0.00431 -0.00009 -0.00152
Y16 0.00495 0.00036 0.00385
Y17 -0.00113 -0.00151 0.00002
Y18 -0.00143 0.00127 0.00289
Y19 0.00143 -0.00212 -0.00200
Y20 -0.00466 -0.00065 0.00073
Y21 -0.00085 0.00470 -0.00052
Y22 0.00253 0.00181 0.00067
Y23 -0.01016 0.01022 -0.00643
Y24 -0.00025 0.00386 0.00051
Sn1 -0.00097 -0.00029 -0.00202
Sn2 -0.00249 0.00288 0.00055
Sn3 0.00075 0.02364 0.00415
Sn4 -0.00149 0.00116 0.00070
Sn5 0.00050 0.00010 -0.00617
Sn6 -0.00084 0.00180 -0.00313
Sn7 0.00076 0.01012 0.00649
Sn8 0.00117 -0.00287 -0.00833

Y1 moved by 0.00285 -0.01473 0.00001; energy -147558.951579
Zn1 0.00108 -0.00090 0.00005
Zn2 -0.00100 0.00131 -0.00136
Y1 -0.01150 0.06966 -0.00418
Y2 -0.00060 -0.00289 -0.00017
Y3 0.00709 -0.00206 -0.00484
Y4 -0.00418 -0.00221 -0.00445
Y5 0.00540 -0.00107 -0.00639
Y6 0.00067 0.00152 -0.00073
Y7 0.00885 -0.00697 0.00274
Y8 -0.00775 -0.00628 0.00532
Y9 -0.00710 -0.00265 0.00359
Y10 -0.00155 -0.00174 -0.00266
Y11 -0.00213 0.00022 0.00164
Y12 0.00229 -0.00007 0.00148
Y13 -0.00125 -0.00195 0.00089
Y14 0.00032 -0.00030 -0.00089
Y15 0.00360 -0.00001 0.00165
Y16 -0.00448 0.00107 -0.00416
Y17 0.00086 0.00000 -0.00043
Y18 -0.00125 0.00135 0.00049
Y19 0.00126 -0.00045 -0.00140
Y20 -0.00325 0.00074 -0.00082
Y21 -0.00153 -0.00291 0.00051
Y22 0.00200 0.00114 0.00212
Y23 0.01108 -0.00636 0.00438
Y24 0.00050 -0.00237 -0.00012
Sn1 -0.00056 0.00097 -0.00022
Sn2 -0.00126 -0.00130 -0.00011
Sn3 0.00301 -0.02366 -0.00427
Sn4 0.00007 0.00218 0.00119
Sn5 0.00104 -0.00082 0.00842
Sn6 0.00096 -0.00116 -0.00383
Sn7 -0.00096 -0.01166 0.00024
Sn8 0.00024 -0.00038 0.00634

Y1 moved by -0.00590 -0.00310 0.01344; energy -147558.951559
Zn1 0.00030 -0.00039 -0.00053
Zn2 0.00042 0.00134 -0.00138
Y1 0.01860 0.01874 -0.10241
Y2 0.00567 -0.00089 0.00234
Y3 -0.01031 0.00430 0.00594
Y4 0.00550 0.00035 0.00306
Y5 -0.00787 0.00693 0.00890
Y6 0.00044 0.00220 -0.00119
Y7 0.00311 -0.00344 -0.00041
Y8 -0.00947 -0.00974 0.00403
Y9 -0.00760 -0.00645 0.00417
Y10 -0.00100 -0.00066 -0.00136
Y11 -0.00430 -0.00021 0.00619
Y12 0.00239 -0.00067 0.00408
Y13 -0.00065 -0.00077 0.00192
Y14 0.00172 -0.00067 -0.00015
Y15 0.00329 0.00001 0.00022
Y16 0.00298 0.00352 0.00005
Y17 0.00006 -0.00043 -0.00010
Y18 -0.00355 0.00180 0.00207
Y19 0.00270 -0.00196 -0.00261
Y20 -0.00354 0.00043 -0.00134
Y21 -0.00129 0.00069 -0.00014
Y22 0.00125 0.00064 0.00072
Y23 0.00520 -0.00193 -0.00018
Y24 -0.00065 0.00060 0.00036
Sn1 -0.00161 0.00038 -0.00035
Sn2 -0.00260 0.00097 -0.00020
Sn3 0.00165 -0.00184 -0.00175
Sn4 -0.00194 0.00160 0.00273
Sn5 0.00251 -0.00564 0.03003
Sn6 -0.00073 0.00018 -0.00402
Sn7 -0.00060 -0.00108 0.00327
Sn8 -0.00009 -0.00790 0.03807

Y1 moved by 0.00590 0.00310 -0.01344; energy -147558.951392
Zn1 0.00293 -0.00167 0.00137
Zn2 -0.00367 0.00072 0.00055
Y1 -0.02178 -0.01667 0.10080
Y2 -0.00226 -0.00111 -0.00126
Y3 0.00980 -0.00542 -0.00553
Y4 -0.00337 -0.00220 -0.00444
Y5 0.00566 -0.00525 -0.00773
Y6 0.00109 0.00037 -0.00145
Y7 -0.00328 0.00131 -0.00146
Y8 0.00883 0.00597 -0.00182
Y9 0.00776 0.00833 -0.00217
Y10 -0.00348 -0.00231 -0.00146
Y11 0.00084 0.00116 -0.00590
Y12 0.00108 -0.00029 -0.00436
Y13 -0.00087 -0.00178 0.00074
Y14 0.00068 -0.00115 0.00018
Y15 0.00461 -0.00011 -0.00012
Y16 -0.00244 -0.00220 -0.00026
Y17 -0.00032 -0.00103 -0.00030
Y18 0.00088 0.00079 0.00137
Y19 -0.00006 -0.00062 -0.00080
Y20 -0.00438 -0.00032 0.00123
Y21 -0.00110 0.00110 0.00012
Y22 0.00324 0.00234 0.00206
Y23 -0.00456 0.00594 -0.00218
Y24 0.00091 0.00089 0.00003
Sn1 0.00003 0.00031 -0.00188
Sn2 -0.00115 0.00059 0.00065
Sn3 0.00210 0.00020 0.00136
Sn4 0.00053 0.00173 -0.00082
Sn5 -0.00120 0.00530 -0.02951
Sn6 0.00088 0.00046 -0.00296
Sn7 0.00047 0.00041 0.00372
Sn8 0.00161 0.00421 -0.03778

Y3 moved by 0.01500 -0.00001 0.00000; energy -147558.951642
Zn1 0.00196 -0.00181 0.00035
Zn2 0.00001 0.00101 -0.00064
Y1 0.00610 -0.00500 -0.00979
Y2 0.00851 0.00511 0.00800
Y3 -0.07654 -0.00444 -0.01145
Y4 -0.00281 -0.00100 -0.00276
Y5 -0.00183 0.00066 0.00004
Y6 0.00339 -0.00195 -0.00696
Y7 -0.00108 -0.00132 -0.00032
Y8 0.00049 -0.00215 0.00130
Y9 -0.00164 0.00235 0.00091
Y10 -0.00104 -0.00124 -0.00047
Y11 -0.00504 -0.00026 0.00099
Y12 0.00320 -0.00032 -0.00026
Y13 -0.00125 -0.00147 0.00045
Y14 0.00321 -0.00118 0.00057
Y15 0.00400 0.00004 -0.00037
Y16 0.00084 0.00121 0.00004
Y17 0.00059 -0.00028 0.00025
Y18 -0.00195 0.00189 -0.00046
Y19 0.00121 -0.00137 -0.00167
Y20 0.00408 0.01194 0.01014
Y21 -0.00113 0.00006 0.00037
Y22 0.00232 0.00042 0.00542
Y23 0.00198 0.00183 -0.00158
Y24 -0.00091 0.00148 0.00071
Sn1 0.01588 0.01494 -0.00583
Sn2 -0.00120 0.00152 0.00041
Sn3 0.00784 0.00269 -0.00416
Sn4 -0.00034 0.00143 0.00046
Sn5 0.00103 -0.00008 0.00161
Sn6 0.01430 -0.01046 0.00703
Sn7 0.00041 -0.00068 0.00300
Sn8 0.01543 -0.01357 0.00464

Y3 moved by -0.01500 0.00001 0.00000; energy -147558.951695
Zn1 0.00128 -0.00030 0.00048
Zn2 -0.00324 0.00108 -0.00017
Y1 -0.00934 0.00687 0.00861
Y2 -0.00525 -0.00717 -0.00693
Y3 0.07637 0.00374 0.01217
Y4 0.00488 -0.00085 0.00152
Y5 -0.00045 0.00117 0.00124
Y6 -0.00190 0.00457 0.00441
Y7 0.00081 -0.00073 -0.00160
Y8 -0.00121 -0.00180 0.00089
Y9 0.00191 -0.00036 0.00102
Y10 -0.00346 -0.00177 -0.00233
Y11 0.00155 0.00130 -0.00080
Y12 0.00026 -0.00071 0.00001
Y13 -0.00030 -0.00110 0.00220
Y14 -0.00081 -0.00059 -0.00055
Y15 0.00392 -0.00018 0.00043
Y16 -0.00042 0.00006 -0.00042
Y17 -0.00083 -0.00119 -0.00067
Y18 -0.00072 0.00073 0.00376
Y19 0.00146 -0.00123 -0.00176
Y20 -0.01196 -0.01177 -0.01009
Y21 -0.00129 0.00174 -0.00038
Y22 0.00219 0.00259 -0.00267
Y23 -0.00124 0.00207 -0.00065
Y24 0.00118 0.00000 -0.00036
Sn1 -0.01793 -0.01488 0.00380
Sn2 -0.00255 0.00002 0.00004
Sn3 -0.00377 -0.00396 0.00348
Sn4 -0.00107 0.00193 0.00143
Sn5 0.00051 -0.00058 0.00063
Sn6 -0.01466 0.01162 -0.01448
Sn7 -0.00054 0.00004 0.00398
Sn8 -0.01341 0.00964 -0.00625

Y3 moved by -0.00285 0.01473 -0.00001; energy -147558.951740
Zn1 0.00151 -0.00092 0.00043
Zn2 -0.00205 0.00140 0.00033
Y1 -0.00738 0.00269 0.00474
Y2 0.00542 -0.00152 0.00465
Y3 0.01029 -0.07834 0.00910
Y4 0.00280 -0.00253 0.00072
Y5 -0.00130 0.00193 0.00113
Y6 -0.00241 0.00897 0.00405
Y7 0.00007 -0.00238 -0.00379
Y8 -0.00003 -0.00103 0.00095
Y9 0.00010 0.00688 0.00223
Y10 -0.00113 -0.00097 -0.00227
Y11 -0.00116 0.00519 -0.00842
Y12 0.00189 0.00007 0.00053
Y13 -0.00137 -0.00120 0.00124
Y14 0.00024 0.00071 -0.00042
Y15 0.00447 -0.00070 -0.00060
Y16 0.00066 -0.00065 -0.00192
Y17 -0.00032 -0.00008 -0.00105
Y18 -0.00167 0.00068 0.00278
Y19 0.00014 0.00127 -0.00145
Y20 0.00336 0.01057 0.00572
Y21 -0.00138 0.00168 -0.00023
Y22 0.00286 0.00220 -0.00043
Y23 0.00042 0.00400 -0.00168
Y24 0.00090 0.00466 0.00256
Sn1 0.00902 0.01061 -0.00495
Sn2 -0.00144 0.00097 0.00057
Sn3 0.00440 0.00298 -0.00240
Sn4 -0.00088 0.00166 0.00172
Sn5 0.00096 -0.00045 0.00229
Sn6 -0.01487 0.01253 -0.01435
Sn7 -0.00053 0.00025 0.00318
Sn8 -0.01159 0.00888 -0.00494

Y3 moved by 0.00285 -0.01473 0.00001; energy -147558.951571
Zn1 0.00173 -0.00116 0.00042
Zn2 -0.00119 0.00069 -0.00116
Y1 0.00413 -0.00069 -0.00589
Y2 -0.00205 -0.00043 -0.00350
Y3 -0.01065 0.07705 -0.00895
Y4 -0.00057 0.00065 -0.00201
Y5 -0.00096 -0.00009 0.00016
Y6 0.00376 -0.00613 -0.00647
Y7 -0.00032 0.00037 0.00186
Y8 -0.00070 -0.00294 0.00129
Y9 0.00017 -0.00518 -0.00037
Y10 -0.00339 -0.00205 -0.00051
Y11 -0.00234 -0.00426 0.00886
Y12 0.00159 -0.00107 -0.00082
Y13 -0.00014 -0.00139 0.00141
Y14 0.00214 -0.00247 0.00048
Y15 0.00342 0.00055 0.00068
Y16 -0.00024 0.00198 0.00161
Y17 0.00005 -0.00137 0.00064
Y18 -0.00097 0.00192 0.00062
Y19 0.00255 -0.00389 -0.00197
Y20 -0.01116 -0.01046 -0.00578
Y21 -0.00103 0.00013 0.00021
Y22 0.00167 0.00080 0.00322
Y23 0.00033 -0.00004 -0.00055
Y24 -0.00058 -0.00275 -0.00226
Sn1 -0.01090 -0.01016 0.00286
Sn2 -0.00233 0.00057 -0.00015
Sn3 -0.00062 -0.00450 0.00194
Sn4 -0.00055 0.00171 0.00015
Sn5 0.00058 -0.00023 -0.00007
Sn6 0.01448 -0.01156 0.00697
Sn7 0.00042 -0.00090 0.00377
Sn8 0.01369 -0.01270 0.00331

Y3 moved by -0.00590 -0.00310 0.01344; energy -147558.951852
Zn1 0.00141 -0.00171 0.00066
Zn2 -0.00256 -0.00030 -0.00386
Y1 -0.01011 0.00649 0.00601
Y2 0.00469 0.00145 0.00078
Y3 0.02022 0.02386 -0.04432
Y4 0.00439 0.00060 0.00089
Y5 -0.00062 0.00087 0.00101
Y6 -0.00385 0.00684 0.00254
Y7 -0.00017 -0.00212 0.00897
Y8 -0.00078 -0.00314 0.00330
Y9 0.00111 0.00252 0.00095
Y10 -0.00290 -0.00167 -0.00131
Y11 -0.00042 -0.00644 0.00909
Y12 0.00101 -0.00105 0.00003
Y13 -0.00066 -0.00112 0.00169
Y14 0.00069 -0.00127 0.00080
Y15 0.00338 0.00015 0.00023
Y16 0.00005 -0.00087 -0.00121
Y17 0.00026 -0.00166 0.00045
Y18 -0.00064 0.00091 0.00002
Y19 0.00135 -0.00156 -0.00108
Y20 -0.00040 0.00150 -0.00169
Y21 -0.00130 0.00092 -0.00002
Y22 0.00091 0.00165 -0.00260
Y23 -0.00039 0.00269 -0.00017
Y24 -0.00053 -0.00371 -0.00083
Sn1 -0.01521 -0.01462 0.00458
Sn2 -0.00201 0.00052 0.00023
Sn3 -0.00426 -0.00507 0.00579
Sn4 -0.00036 0.00249 0.00233
Sn5 0.00025 -0.00015 0.00198
Sn6 0.00618 -0.00420 0.00127
Sn7 -0.00021 0.00022 0.00364
Sn8 0.00149 -0.00303 -0.00017

Y3 moved by 0.00590 0.00310 -0.01344; energy -147558.951830
Zn1 0.00183 -0.00037 0.00018
Zn2 -0.00068 0.00238 0.00295
Y1 0.00697 -0.00466 -0.00712
Y2 -0.00141 -0.00341 0.00037
Y3 -0.02053 -0.02472 0.04527
Y4 -0.00214 -0.00244 -0.00216
Y5 -0.00164 0.00096 0.00028
Y6 0.00525 -0.00415 -0.00514
Y7 -0.00012 0.00019 -0.01128
Y8 0.00005 -0.00083 -0.00102
Y9 -0.00081 -0.00057 0.00096
Y10 -0.00161 -0.00133 -0.00147
Y11 -0.00299 0.00717 -0.00866
Y12 0.00245 0.00004 -0.00032
Y13 -0.00086 -0.00146 0.00097
Y14 0.00170 -0.00053 -0.00082
Y15 0.00451 -0.00029 -0.00017
Y16 0.00037 0.00221 0.00087
Y17 -0.00051 0.00017 -0.00084
Y18 -0.00203 0.00172 0.00338
Y19 0.00132 -0.00107 -0.00230
Y20 -0.00754 -0.00154 0.00147
Y21 -0.00108 0.00085 0.00002
Y22 0.00356 0.00135 0.00544
Y23 0.00112 0.00126 -0.00208
Y24 0.00079 0.00526 0.00116
Sn1 0.01320 0.01478 -0.00678
Sn2 -0.00173 0.00104 0.00022
Sn3 0.00847 0.00392 -0.00655
Sn4 -0.00106 0.00085 -0.00044
Sn5 0.00130 -0.00055 0.00022
Sn6 -0.00607 0.00486 -0.00821
Sn7 0.00006 -0.00088 0.00335
Sn8 -0.00015 -0.00024 -0.00175

Y4 moved by 0.01500 -0.00001 0.00000; energy -147558.951745
Zn1 0.00220 -0.00180 0.00077
Zn2 -0.00066 0.00130 -0.00044
Y1 0.00453 0.00752 0.00856
Y2 0.00547 -0.00692 -0.00669
Y3 -0.00394 0.00035 0.00237
Y4 -0.07535 0.00424 0.00525
Y5 0.00049 0.00080 0.00046
Y6 0.00489 0.00276 0.00172
Y7 0.00159 -0.00075 -0.00139
Y8 -0.00156 -0.00177 0.00060
Y9 0.00214 -0.00018 0.00062
Y10 -0.00227 -0.00099 -0.00265
Y11 0.00031 0.00121 0.00055
Y12 0.00025 0.00004 -0.00134
Y13 -0.00079 -0.00030 0.00191
Y14 -0.00050 -0.00085 -0.00013
Y15 0.00396 -0.00027 -0.00022
Y16 -0.00049 0.00034 0.00003
Y17 0.00006 -0.00112 -0.00054
Y18 -0.00113 -0.00081 -0.00054
Y19 0.00247 -0.00243 -0.00133
Y20 0.00546 -0.00860 -0.00415
Y21 0.00018 0.00126 -0.00027
Y22 0.00411 0.00459 0.00428
Y23 -0.00277 0.00215 -0.00127
Y24 0.00199 0.00052 -0.00150
Sn1 0.01530 -0.01968 0.00134
Sn2 -0.00137 0.00067 0.00070
Sn3 0.00718 -0.00408 0.00155
Sn4 -0.00073 0.00200 0.00115
Sn5 0.00110 -0.00061 0.00058
Sn6 0.01068 0.00794 -0.01019
Sn7 0.00043 -0.00026 0.00381
Sn8 0.01677 0.01373 -0.00359

Y4 moved by -0.01500 0.00001 0.00000; energy -147558.951596
Zn1 0.00105 -0.00029 0.00006
Zn2 -0.00258 0.00077 -0.00037
Y1 -0.00774 -0.00560 -0.00975
Y2 -0.00225 0.00490 0.00775
Y3 0.00376 -0.00160 -0.00199
Y4 0.07749 -0.00519 -0.00634
Y5 -0.00277 0.00103 0.00080
Y6 -0.00330 -0.00011 -0.00429
Y7 -0.00189 -0.00127 -0.00062
Y8 0.00082 -0.00218 0.00158
Y9 -0.00189 0.00214 0.00129
Y10 -0.00226 -0.00203 -0.00013
Y11 -0.00381 -0.00027 -0.00023
Y12 0.00324 -0.00097 0.00097
Y13 -0.00073 -0.00224 0.00077
Y14 0.00288 -0.00102 0.00019
Y15 0.00397 0.00015 0.00030
Y16 0.00090 0.00095 -0.00037
Y17 -0.00032 -0.00037 0.00014
Y18 -0.00157 0.00346 0.00396
Y19 0.00019 -0.00018 -0.00207
Y20 -0.01350 0.00891 0.00417
Y21 -0.00257 0.00053 0.00024
Y22 0.00045 -0.00161 -0.00150
Y23 0.00355 0.00178 -0.00099
Y24 -0.00174 0.00099 0.00187
Sn1 -0.01638 0.01960 -0.00338
Sn2 -0.00239 0.00089 -0.00023
Sn3 -0.00369 0.00274 -0.00215
Sn4 -0.00070 0.00135 0.00072
Sn5 0.00044 -0.00006 0.00164
Sn6 -0.01020 -0.00700 0.00287
Sn7 -0.00058 -0.00038 0.00318
Sn8 -0.01589 -0.01782 0.00191

Y4 moved by -0.00285 0.01473 -0.00001; energy -147558.951620
Zn1 0.00038 0.00082 0.00081
Zn2 -0.00154 0.00092 0.00068
Y1 0.00083 0.00174 0.00116
Y2 -0.00298 0.00138 0.00708
Y3 0.00047 -0.00245 0.00101
Y4 0.01994 -0.07445 0.00879
Y5 -0.00156 0.00120 0.00111
Y6 0.00238 0.00260 -0.00065
Y7 -0.00069 -0.00031 -0.00140
Y8 0.00019 -0.00211 -0.00050
Y9 -0.00053 0.00340 -0.00052
Y10 -0.00411 -0.00163 -0.00154
Y11 -0.00196 0.00204 -0.00048
Y12 0.00219 0.00166 -0.00304
Y13 -0.00017 -0.00445 -0.00143
Y14 0.00056 0.00790 -0.00161
Y15 0.00418 -0.00059 -0.00039
Y16 0.00009 0.00167 -0.00015
Y17 -0.00022 -0.00038 -0.00087
Y18 -0.00371 0.00268 0.00266
Y19 0.00187 -0.00028 -0.00176
Y20 -0.01042 0.00773 0.00341
Y21 -0.00216 0.00156 -0.00004
Y22 0.00338 0.00230 0.00035
Y23 0.00094 0.00288 0.00008
Y24 -0.00004 0.00233 0.00005
Sn1 -0.01932 0.02170 -0.00586
Sn2 -0.00256 0.00115 -0.00050
Sn3 -0.00233 0.00365 -0.00277
Sn4 -0.00048 0.00138 0.00173
Sn5 0.00053 -0.00032 0.00256
Sn6 0.00544 0.00586 -0.00755
Sn7 0.00035 -0.00015 0.00374
Sn8 0.01107 0.00858 -0.00415

Y4 moved by 0.00285 -0.01473 0.00001; energy -147558.951726
Zn1 0.00285 -0.00289 0.00004
Zn2 -0.00170 0.00114 -0.00152
Y1 -0.00413 0.00031 -0.00225
Y2 0.00635 -0.00336 -0.00612
Y3 -0.00084 0.00113 -0.00068
Y4 -0.01825 0.07343 -0.01017
Y5 -0.00071 0.00063 0.00015
Y6 -0.00077 0.00008 -0.00193
Y7 0.00041 -0.00173 -0.00054
Y8 -0.00094 -0.00184 0.00272
Y9 0.00082 -0.00139 0.00244
Y10 -0.00038 -0.00144 -0.00124
Y11 -0.00150 -0.00109 0.00080
Y12 0.00127 -0.00274 0.00280
Y13 -0.00134 0.00187 0.00407
Y14 0.00181 -0.00931 0.00153
Y15 0.00373 0.00047 0.00048
Y16 0.00033 -0.00037 -0.00020
Y17 -0.00004 -0.00110 0.00047
Y18 0.00105 -0.00007 0.00074
Y19 0.00081 -0.00234 -0.00162
Y20 0.00231 -0.00752 -0.00340
Y21 -0.00025 0.00025 0.00003
Y22 0.00110 0.00070 0.00239
Y23 -0.00020 0.00099 -0.00234
Y24 0.00031 -0.00085 0.00035
Sn1 0.01880 -0.02203 0.00397
Sn2 -0.00118 0.00041 0.00094
Sn3 0.00584 -0.00507 0.00214
Sn4 -0.00095 0.00196 0.00016
Sn5 0.00101 -0.00036 -0.00033
Sn6 -0.00517 -0.00523 0.00050
Sn7 -0.00050 -0.00049 0.00324
Sn8 -0.00994 -0.01217 0.00238

Y4 moved by -0.00590 -0.00310 0.01344; energy -147558.951824
Zn1 0.00135 -0.00051 -0.00062
Zn2 -0.00198 0.00182 0.00050
Y1 -0.00090 0.00225 0.00157
Y2 -0.00356 0.00648 0.00980
Y3 -0.00053 0.00018 -0.00007
Y4 0.03529 0.02230 -0.04631
Y5 -0.00190 0.00133 0.00040
Y6 0.00062 0.00133 -0.00256
Y7 -0.00077 -0.00205 0.00184
Y8 -0.00014 -0.00191 0.00258
Y9 0.00004 0.00274 0.00258
Y10 -0.00192 -0.00204 -0.00100
Y11 -0.00298 -0.00113 0.00053
Y12 0.00233 -0.00094 0.00216
Y13 -0.00093 -0.00524 -0.00094
Y14 0.00181 -0.00615 -0.00222
Y15 0.00385 0.00070 0.00013
Y16 -0.00001 0.00091 -0.00006
Y17 -0.00095 -0.00149 0.00142
Y18 -0.00117 0.00235 0.00380
Y19 0.00046 -0.00083 -0.00165
Y20 -0.01008 0.00559 0.00182
Y21 -0.00062 -0.00039 0.00131
Y22 0.00502 -0.00036 0.00785
Y23 0.00089 0.00117 -0.00169
Y24 -0.00021 0.00016 0.00154
Sn1 -0.00008 -0.00129 -0.00038
Sn2 -0.00191 0.00141 0.00055
Sn3 0.00464 -0.00293 0.00317
Sn4 -0.00089 0.00126 0.00159
Sn5 0.00126 -0.00104 0.00173
Sn6 -0.01254 -0.00822 0.00562
Sn7 -0.00045 0.00043 0.00377
Sn8 -0.01305 -0.01587 0.00127

Y4 moved by 0.00590 0.00310 -0.01344; energy -147558.951777
Zn1 0.00190 -0.00159 0.00145
Zn2 -0.00129 0.00030 -0.00133
Y1 -0.00236 -0.00024 -0.00266
Y2 0.00695 -0.00864 -0.00883
Y3 0.00024 -0.00148 0.00041
Y4 -0.03334 -0.02401 0.04541
Y5 -0.00037 0.00053 0.00092
Y6 0.00086 0.00121 -0.00009
Y7 0.00050 0.00002 -0.00381
Y8 -0.00061 -0.00206 -0.00045
Y9 0.00022 -0.00068 -0.00063
Y10 -0.00262 -0.00097 -0.00178
Y11 -0.00051 0.00206 -0.00022
Y12 0.00114 -0.00008 -0.00244
Y13 -0.00060 0.00263 0.00360
Y14 0.00057 0.00436 0.00231
Y15 0.00405 -0.00080 -0.00003
Y16 0.00042 0.00039 -0.00029
Y17 0.00071 0.00002 -0.00184
Y18 -0.00163 0.00027 -0.00012
Y19 0.00221 -0.00178 -0.00174
Y20 0.00207 -0.00540 -0.00194
Y21 -0.00176 0.00219 -0.00133
Y22 -0.00035 0.00331 -0.00496
Y23 -0.00011 0.00275 -0.00057
Y24 0.00049 0.00128 -0.00118
Sn1 -0.00155 0.00208 -0.00186
Sn2 -0.00184 0.00011 -0.00009
Sn3 -0.00098 0.00138 -0.00360
Sn4 -0.00053 0.00207 0.00026
Sn5 0.00028 0.00035 0.00049
Sn6 0.01341 0.00940 -0.01311
Sn7 0.00032 -0.00108 0.00321
Sn8 0.01411 0.01207 -0.00316

Y6 moved by 0.01500 -0.00001 0.00000; energy -147558.951975
Zn1 0.00476 -0.00128 0.00070
Zn2 -0.00158 0.00352 -0.00111
Y1 -0.00157 0.00111 -0.00084
Y2 0.00177 -0.00049 0.00083
Y3 0.00244 -0.00329 -0.00435
Y4 0.00517 0.00141 0.00151
Y5 -0.00115 0.00152 0.00059
Y6 -0.05319 -0.00778 0.00461
Y7 0.00062 -0.00101 -0.00175
Y8 -0.00021 -0.00196 0.00197
Y9 -0.00069 0.00086 0.00158
Y10 -0.00082 -0.00591 -0.00178
Y11 -0.00180 0.00025 0.00011
Y12 0.00249 0.00035 -0.00044
Y13 0.01082 -0.00196 -0.00935
Y14 0.00640 -0.00442 0.00281
Y15 0.01723 0.00435 0.01322
Y16 -0.00026 -0.00010 -0.00046
Y17 -0.00074 -0.00016 -0.00013
Y18 -0.00260 0.00087 0.00239
Y19 0.00363 0.00320 -0.00126
Y20 -0.00492 0.00108 0.00194
Y21 -0.00077 0.00054 0.00288
Y22 0.00203 0.00561 -0.00224
Y23 0.00126 0.00240 -0.00172
Y24 0.00702 0.00322 -0.00674
Sn1 -0.00133 -0.00094 -0.00083
Sn2 -0.00235 0.00050 0.00148
Sn3 0.00426 -0.00084 -0.00250
Sn4 -0.00079 0.00130 0.00123
Sn5 0.00122 0.00010 0.00099
Sn6 0.00279 0.00009 -0.00413
Sn7 0.00012 -0.00067 0.00215
Sn8 0.00072 -0.00148 -0.00135

Y6 moved by -0.01500 0.00001 0.00000; energy -147558.951703
Zn1 -0.00157 -0.00079 0.00016
Zn2 -0.00158 -0.00143 0.00023
Y1 -0.00171 0.00089 -0.00022
Y2 0.00152 -0.00151 0.00024
Y3 -0.00286 0.00198 0.00470
Y4 -0.00302 -0.00338 -0.00293
Y5 -0.00109 0.00034 0.00070
Y6 0.05441 0.01003 -0.00730
Y7 -0.00088 -0.00102 -0.00020
Y8 -0.00054 -0.00200 0.00029
Y9 0.00095 0.00119 0.00038
Y10 -0.00372 0.00297 -0.00097
Y11 -0.00169 0.00068 0.00018
Y12 0.00097 -0.00132 0.00014
Y13 -0.01263 -0.00054 0.01230
Y14 -0.00412 0.00267 -0.00291
Y15 -0.00919 -0.00439 -0.01285
Y16 0.00069 0.00135 0.00007
Y17 0.00051 -0.00130 -0.00031
Y18 -0.00007 0.00181 0.00101
Y19 -0.00086 -0.00574 -0.00213
Y20 -0.00254 -0.00104 -0.00203
Y21 -0.00161 0.00125 -0.00282
Y22 0.00254 -0.00250 0.00495
Y23 -0.00052 0.00157 -0.00052
Y24 -0.00674 -0.00165 0.00684
Sn1 -0.00023 0.00160 -0.00138
Sn2 -0.00140 0.00105 -0.00105
Sn3 -0.00052 -0.00071 0.00203
Sn4 -0.00066 0.00205 0.00067
Sn5 0.00031 -0.00077 0.00121
Sn6 -0.00264 0.00056 -0.00279
Sn7 -0.00024 0.00003 0.00484
Sn8 0.00072 -0.00187 -0.00053

Y6 moved by -0.00285 0.01473 -0.00001; energy -147558.951783
Zn1 0.00107 -0.00183 0.00012
Zn2 -0.00148 0.00119 -0.00093
Y1 -0.00234 0.00060 0.00014
Y2 0.00209 -0.00034 0.00142
Y3 -0.00381 0.00664 0.00713
Y4 0.00170 0.00011 -0.00007
Y5 -0.00016 -0.00218 -0.00396
Y6 0.00229 -0.05193 0.00137
Y7 -0.00053 -0.00131 -0.00015
Y8 -0.00130 -0.00146 -0.00001
Y9 -0.00017 -0.00237 0.00198
Y10 -0.00925 0.00959 0.00037
Y11 -0.00177 0.00022 -0.00023
Y12 0.00024 -0.00081 -0.00010
Y13 -0.00367 -0.00092 0.00269
Y14 -0.00219 0.00097 -0.00215
Y15 0.00531 0.00161 0.00105
Y16 0.00012 0.00083 0.00000
Y17 -0.00075 0.00017 -0.00085
Y18 -0.00090 0.00185 0.00120
Y19 0.00821 0.01094 -0.00041
Y20 -0.00678 -0.00118 -0.00009
Y21 -0.00093 0.00105 0.00096
Y22 0.01003 0.01622 -0.00617
Y23 0.00129 0.00234 -0.00227
Y24 0.00443 0.00442 -0.00651
Sn1 -0.00075 0.00201 -0.00126
Sn2 -0.00220 0.00097 0.00093
Sn3 0.00134 -0.00126 0.00154
Sn4 -0.00015 0.00235 0.00196
Sn5 0.00035 0.00003 0.00109
Sn6 0.00059 0.00221 -0.00184
Sn7 -0.00024 0.00016 0.00424
Sn8 0.00035 -0.00088 -0.00121

Y6 moved by 0.00285 -0.01473 0.00001; energy -147558.951918
Zn1 0.00219 -0.00027 0.00072
Zn2 -0.00170 0.00077 0.00014
Y1 -0.00095 0.00137 -0.00122
Y2 0.00120 -0.00164 -0.00034
Y3 0.00358 -0.00823 -0.00701
Y4 0.00044 -0.00204 -0.00130
Y5 -0.00209 0.00400 0.00518
Y6 -0.00059 0.05453 -0.00386
Y7 0.00029 -0.00070 -0.00181
Y8 0.00055 -0.00252 0.00225
Y9 0.00045 0.00436 -0.00002
Y10 0.00437 -0.01216 -0.00308
Y11 -0.00168 0.00073 0.00055
Y12 0.00322 -0.00017 -0.00018
Y13 0.00215 -0.00166 -0.00014
Y14 0.00451 -0.00279 0.00210
Y15 0.00253 -0.00170 -0.00105
Y16 0.00030 0.00043 -0.00034
Y17 0.00049 -0.00166 0.00047
Y18 -0.00179 0.00077 0.00220
Y19 -0.00522 -0.01322 -0.00296
Y20 -0.00108 0.00135 -0.00002
Y21 -0.00145 0.00078 -0.00092
Y22 -0.00571 -0.01347 0.00915
Y23 -0.00056 0.00162 0.00000
Y24 -0.00417 -0.00298 0.00690
Sn1 -0.00078 -0.00126 -0.00095
Sn2 -0.00155 0.00057 -0.00048
Sn3 0.00239 -0.00028 -0.00195
Sn4 -0.00128 0.00101 -0.00006
Sn5 0.00120 -0.00068 0.00112
Sn6 -0.00044 -0.00159 -0.00518
Sn7 0.00009 -0.00080 0.00274
Sn8 0.00110 -0.00245 -0.00067

Y6 moved by -0.00590 -0.00310 0.01344; energy -147558.951704
Zn1 0.00017 -0.00041 -0.00094
Zn2 -0.00038 0.00049 0.00063
Y1 -0.00165 0.00045 -0.00061
Y2 0.00146 -0.00098 0.00088
Y3 -0.00562 0.00269 0.00315
Y4 0.00191 -0.00107 -0.00151
Y5 -0.00082 -0.00111 -0.00097
Y6 0.02902 0.01987 -0.04896
Y7 -0.00014 -0.00134 -0.00035
Y8 0.00018 -0.00296 0.00178
Y9 0.00059 0.00233 -0.00009
Y10 -0.00139 -0.00097 -0.00138
Y11 -0.00217 0.00205 0.00040
Y12 0.00190 -0.00048 0.00002
Y13 -0.01509 -0.00163 0.01314
Y14 0.00660 -0.00277 0.00405
Y15 0.00906 -0.00089 0.00497
Y16 -0.00034 0.00068 -0.00015
Y17 0.00018 -0.00100 -0.00080
Y18 -0.00020 0.00098 0.00251
Y19 0.00018 -0.00592 -0.00151
Y20 -0.00223 0.00013 0.00056
Y21 -0.00179 0.00244 -0.00742
Y22 -0.00304 -0.00824 0.01067
Y23 -0.00059 0.00196 0.00047
Y24 -0.01512 -0.00533 0.01327
Sn1 -0.00072 0.00097 -0.00212
Sn2 -0.00173 0.00073 0.00102
Sn3 0.00098 -0.00018 0.00125
Sn4 -0.00093 0.00144 0.00054
Sn5 0.00065 -0.00128 0.00141
Sn6 0.00048 0.00073 0.00132
Sn7 -0.00026 -0.00027 0.00529
Sn8 0.00084 -0.00108 -0.00051

Y6 moved by 0.00590 0.00310 -0.01344; energy -147558.951911
Zn1 0.00307 -0.00165 0.00178
Zn2 -0.00281 0.00153 -0.00143
Y1 -0.00164 0.00153 -0.00048
Y2 0.00183 -0.00102 0.00018
Y3 0.00530 -0.00410 -0.00277
Y4 0.00034 -0.00075 0.00027
Y5 -0.00146 0.00292 0.00226
Y6 -0.02771 -0.01703 0.04674
Y7 -0.00012 -0.00072 -0.00160
Y8 -0.00092 -0.00099 0.00045
Y9 -0.00034 -0.00031 0.00204
Y10 -0.00315 -0.00211 -0.00139
Y11 -0.00130 -0.00110 -0.00008
Y12 0.00158 -0.00050 -0.00031
Y13 0.01325 -0.00093 -0.01035
Y14 -0.00428 0.00099 -0.00401
Y15 -0.00118 0.00076 -0.00495
Y16 0.00077 0.00060 -0.00023
Y17 -0.00043 -0.00045 0.00044
Y18 -0.00246 0.00167 0.00089
Y19 0.00253 0.00331 -0.00189
Y20 -0.00551 -0.00008 -0.00069
Y21 -0.00062 -0.00063 0.00741
Y22 0.00752 0.01116 -0.00781
Y23 0.00136 0.00199 -0.00270
Y24 0.01573 0.00708 -0.01327
Sn1 -0.00081 -0.00030 -0.00010
Sn2 -0.00200 0.00084 -0.00059
Sn3 0.00277 -0.00138 -0.00166
Sn4 -0.00050 0.00191 0.00134
Sn5 0.00088 0.00060 0.00079
Sn6 -0.00040 -0.00021 -0.00863
Sn7 0.00012 -0.00036 0.00172
Sn8 0.00060 -0.00226 -0.00136

Y7 moved by 0.01500 -0.00001 0.00000; energy -147558.951652
Zn1 0.00220 -0.00148 0.00029
Zn2 -0.00028 0.00117 -0.00006
Y1 0.00552 -0.00692 0.00442
Y2 0.00784 0.00748 -0.00330
Y3 -0.00115 -0.00065 -0.00021
Y4 0.00287 -0.00114 -0.00060
Y5 0.00087 0.00055 0.00134
Y6 0.00151 0.00101 -0.00107
Y7 -0.07119 0.00483 -0.00026
Y8 -0.00981 -0.00238 0.00125
Y9 0.00099 0.00082 0.00081
Y10 -0.00217 -0.00045 0.00009
Y11 0.00010 0.00000 0.00006
Y12 0.00004 -0.00005 -0.00029
Y13 -0.00158 -0.00177 0.00137
Y14 0.00276 -0.00110 -0.00029
Y15 0.00395 -0.00043 -0.00014
Y16 -0.00156 0.00024 0.00003
Y17 0.00286 -0.00015 0.00202
Y18 0.00409 -0.00444 0.00876
Y19 0.00154 -0.00154 -0.00276
Y20 -0.00295 0.00059 -0.00031
Y21 0.00024 0.00104 -0.00160
Y22 0.00494 0.00670 -0.00517
Y23 -0.00007 0.00148 -0.00123
Y24 -0.00111 0.00167 0.00057
Sn1 -0.00001 -0.00017 -0.00133
Sn2 -0.00067 0.00078 0.00068
Sn3 0.01387 0.00278 0.01015
Sn4 0.00810 0.00715 0.00523
Sn5 0.01505 -0.01015 -0.00734
Sn6 0.01228 -0.00435 -0.01352
Sn7 -0.00011 -0.00029 0.00300
Sn8 0.00106 -0.00084 -0.00059

Y7 moved by -0.01500 0.00001 0.00000; energy -147558.951766
Zn1 0.00103 -0.00058 0.00056
Zn2 -0.00295 0.00091 -0.00078
Y1 -0.00878 0.00881 -0.00538
Y2 -0.00456 -0.00960 0.00445
Y3 0.00074 -0.00069 0.00065
Y4 -0.00061 -0.00068 -0.00061
Y5 -0.00316 0.00116 -0.00009
Y6 0.00000 0.00156 -0.00158
Y7 0.07079 -0.00640 -0.00199
Y8 0.00900 -0.00156 0.00104
Y9 -0.00071 0.00121 0.00117
Y10 -0.00233 -0.00258 -0.00286
Y11 -0.00357 0.00096 0.00023
Y12 0.00343 -0.00093 -0.00002
Y13 0.00005 -0.00082 0.00127
Y14 -0.00037 -0.00065 0.00036
Y15 0.00396 0.00031 0.00025
Y16 0.00198 0.00100 -0.00038
Y17 -0.00318 -0.00126 -0.00246
Y18 -0.00680 0.00713 -0.00550
Y19 0.00111 -0.00111 -0.00066
Y20 -0.00498 -0.00047 0.00020
Y21 -0.00258 0.00079 0.00154
Y22 -0.00037 -0.00365 0.00790
Y23 0.00079 0.00250 -0.00102
Y24 0.00139 -0.00020 -0.00020
Sn1 -0.00151 0.00086 -0.00088
Sn2 -0.00307 0.00079 -0.00024
Sn3 -0.00963 -0.00415 -0.01013
Sn4 -0.00985 -0.00407 -0.00365
Sn5 -0.01305 0.00907 0.00912
Sn6 -0.01257 0.00519 0.00699
Sn7 -0.00003 -0.00036 0.00396
Sn8 0.00036 -0.00249 -0.00128

Y7 moved by -0.00285 0.01473 -0.00001; energy -147558.951705
Zn1 0.00159 -0.00092 0.00031
Zn2 -0.00194 0.00205 -0.00168
Y1 -0.00945 0.00715 -0.00577
Y2 0.00709 0.00236 -0.00273
Y3 -0.00031 -0.00211 -0.00142
Y4 0.00106 -0.00012 -0.00150
Y5 -0.00264 0.00313 0.00238
Y6 0.00063 0.00103 -0.00179
Y7 0.01874 -0.05465 -0.00640
Y8 0.00256 -0.00085 -0.00006
Y9 -0.00021 0.00134 0.00152
Y10 -0.00269 -0.00138 -0.00185
Y11 -0.00197 0.00076 0.00010
Y12 0.00175 0.00090 0.00370
Y13 -0.00077 -0.00461 0.00192
Y14 0.00105 -0.00017 0.00143
Y15 0.00340 0.00078 -0.00009
Y16 0.00187 0.00684 0.00346
Y17 -0.00229 0.00131 -0.00028
Y18 -0.00739 0.00452 -0.00338
Y19 0.00205 -0.00072 -0.00172
Y20 -0.00384 -0.00013 0.00006
Y21 -0.00193 0.00231 0.00055
Y22 0.00564 0.00348 -0.00169
Y23 0.00080 0.00282 -0.00195
Y24 0.00071 0.00115 0.00097
Sn1 -0.00082 0.00096 -0.00216
Sn2 -0.00175 0.00166 0.00016
Sn3 0.00249 0.00187 0.00099
Sn4 0.00220 0.00665 0.00346
Sn5 -0.01004 0.00847 0.00905
Sn6 -0.00563 0.00430 0.00253
Sn7 -0.00056 0.00116 0.00382
Sn8 0.00061 -0.00136 -0.00195

Y7 moved by 0.00285 -0.01473 0.00001; energy -147558.951934
Zn1 0.00165 -0.00115 0.00054
Zn2 -0.00129 0.00001 0.00084
Y1 0.00634 -0.00524 0.00487
Y2 -0.00387 -0.00437 0.00385
Y3 -0.00009 0.00076 0.00189
Y4 0.00120 -0.00172 0.00021
Y5 0.00041 -0.00134 -0.00109
Y6 0.00090 0.00154 -0.00088
Y7 -0.01921 0.05329 0.00475
Y8 -0.00329 -0.00312 0.00233
Y9 0.00049 0.00078 0.00041
Y10 -0.00180 -0.00160 -0.00092
Y11 -0.00149 0.00021 0.00018
Y12 0.00171 -0.00189 -0.00404
Y13 -0.00075 0.00200 0.00075
Y14 0.00131 -0.00163 -0.00140
Y15 0.00451 -0.00087 0.00019
Y16 -0.00148 -0.00587 -0.00392
Y17 0.00194 -0.00256 -0.00013
Y18 0.00465 -0.00194 0.00671
Y19 0.00062 -0.00191 -0.00168
Y20 -0.00410 0.00024 -0.00019
Y21 -0.00045 -0.00040 -0.00058
Y22 -0.00109 -0.00052 0.00449
Y23 -0.00007 0.00115 -0.00031
Y24 -0.00044 0.00033 -0.00057
Sn1 -0.00071 -0.00028 -0.00006
Sn2 -0.00202 -0.00012 0.00027
Sn3 0.00122 -0.00348 -0.00149
Sn4 -0.00371 -0.00335 -0.00167
Sn5 0.01200 -0.00939 -0.00722
Sn6 0.00566 -0.00369 -0.00938
Sn7 0.00046 -0.00185 0.00316
Sn8 0.00082 -0.00200 0.00007

Y7 moved by -0.00590 -0.00310 0.01344; energy -147558.951682
Zn1 0.00123 -0.00029 0.00049
Zn2 -0.00225 -0.00014 0.00020
Y1 0.00024 0.00030 -0.00016
Y2 -0.00559 -0.00852 0.00398
Y3 0.00080 -0.00287 0.01071
Y4 0.00005 -0.00144 0.00211
Y5 -0.00197 -0.00083 0.00111
Y6 -0.00024 0.00207 -0.00087
Y7 0.02757 0.00299 -0.06643
Y8 0.00318 -0.00322 0.00098
Y9 -0.00032 0.00153 0.00010
Y10 -0.00267 -0.00228 -0.00153
Y11 -0.00280 0.00076 0.00108
Y12 0.00257 -0.00090 0.00038
Y13 0.00012 0.00061 0.00059
Y14 0.00073 -0.00060 0.00005
Y15 0.00375 0.00001 0.00036
Y16 0.00057 0.00064 -0.00081
Y17 -0.00019 -0.00041 -0.00107
Y18 0.00273 -0.00151 0.00904
Y19 0.00171 -0.00129 -0.00069
Y20 -0.00410 0.00129 0.00130
Y21 -0.00226 0.00095 0.00172
Y22 -0.00287 -0.00470 0.01299
Y23 0.00052 0.00123 -0.00064
Y24 0.00096 0.00223 -0.00049
Sn1 -0.00145 0.00100 0.00015
Sn2 -0.00206 0.00028 0.00026
Sn3 0.00443 0.00006 0.00240
Sn4 -0.00091 0.00209 0.00287
Sn5 -0.00970 0.00836 0.00863
Sn6 -0.01219 0.00476 0.00717
Sn7 -0.00050 -0.00064 0.00400
Sn8 0.00090 -0.00155 0.00003

Y7 moved by 0.00590 0.00310 -0.01344; energy -147558.951751
Zn1 0.00201 -0.00180 0.00036
Zn2 -0.00098 0.00222 -0.00103
Y1 -0.00350 0.00170 -0.00082
Y2 0.00871 0.00632 -0.00281
Y3 -0.00120 0.00147 -0.00998
Y4 0.00222 -0.00038 -0.00337
Y5 -0.00027 0.00267 0.00017
Y6 0.00174 0.00049 -0.00176
Y7 -0.02757 -0.00491 0.06441
Y8 -0.00401 -0.00072 0.00130
Y9 0.00060 0.00054 0.00185
Y10 -0.00183 -0.00071 -0.00125
Y11 -0.00068 0.00021 -0.00082
Y12 0.00089 -0.00015 -0.00083
Y13 -0.00167 -0.00323 0.00207
Y14 0.00161 -0.00120 -0.00002
Y15 0.00417 -0.00011 -0.00025
Y16 -0.00016 0.00063 0.00043
Y17 -0.00006 -0.00106 0.00066
Y18 -0.00556 0.00412 -0.00579
Y19 0.00097 -0.00134 -0.00274
Y20 -0.00383 -0.00118 -0.00144
Y21 -0.00007 0.00086 -0.00173
Y22 0.00765 0.00788 -0.01065
Y23 0.00021 0.00274 -0.00163
Y24 -0.00068 -0.00071 0.00087
Sn1 -0.00009 -0.00035 -0.00236
Sn2 -0.00170 0.00127 0.00017
Sn3 -0.00064 -0.00162 -0.00289
Sn4 -0.00044 0.00134 -0.00096
Sn5 0.01153 -0.00934 -0.00662
Sn6 0.01171 -0.00383 -0.01359
Sn7 0.00037 -0.00001 0.00296
Sn8 0.00053 -0.00180 -0.00190

Y8 moved by 0.01500 -0.00001 0.00000; energy -147558.951784
Zn1 0.00105 -0.00063 0.00039
Zn2 0.00085 0.00055 -0.00014
Y1 0.00334 0.00945 -0.00658
Y2 0.00641 -0.01095 0.00583
Y3 0.00064 -0.00015 0.00022
Y4 -0.00007 -0.00057 -0.00079
Y5 -0.00429 0.00084 -0.00021
Y6 0.00093 0.00039 -0.00084
Y7 -0.00951 0.00016 -0.00082
Y8 -0.06448 -0.00212 0.00443
Y9 -0.00030 0.00138 0.00104
Y10 -0.00167 -0.00195 -0.00180
Y11 -0.00404 0.00094 0.00088
Y12 0.00367 -0.00105 -0.00053
Y13 0.00013 -0.00019 0.00089
Y14 0.00031 -0.00154 0.00040
Y15 0.00284 -0.00014 0.00001
Y16 0.00182 0.00097 -0.00024
Y17 0.00453 0.00067 -0.00174
Y18 0.00221 0.00368 0.00178
Y19 0.00203 -0.00158 -0.00113
Y20 -0.00286 0.00053 -0.00001
Y21 0.00216 -0.00316 0.00207
Y22 0.00427 0.00066 -0.00108
Y23 0.00146 0.00246 -0.00114
Y24 0.00162 -0.00003 -0.00041
Sn1 -0.00080 0.00091 -0.00140
Sn2 -0.00223 0.00075 -0.00011
Sn3 0.01491 -0.00454 -0.01230
Sn4 0.00955 -0.00312 -0.00464
Sn5 0.01320 0.00602 0.00736
Sn6 0.01130 0.00456 0.00736
Sn7 0.00045 -0.00023 0.00402
Sn8 0.00060 -0.00298 -0.00078

Y8 moved by -0.01500 0.00001 0.00000; energy -147558.951744
Zn1 0.00219 -0.00144 0.00044
Zn2 -0.00408 0.00156 -0.00073
Y1 -0.00657 -0.00754 0.00557
Y2 -0.00321 0.00883 -0.00474
Y3 -0.00106 -0.00116 0.00016
Y4 0.00231 -0.00126 -0.00043
Y5 0.00203 0.00090 0.00146
Y6 0.00060 0.00220 -0.00180
Y7 0.00930 -0.00216 -0.00112
Y8 0.06389 -0.00144 -0.00266
Y9 0.00056 0.00065 0.00090
Y10 -0.00282 -0.00108 -0.00097
Y11 0.00056 0.00002 -0.00057
Y12 -0.00020 0.00005 0.00015
Y13 -0.00166 -0.00241 0.00177
Y14 0.00206 -0.00028 -0.00037
Y15 0.00508 0.00007 0.00006
Y16 -0.00140 0.00026 -0.00013
Y17 -0.00479 -0.00209 0.00128
Y18 -0.00485 -0.00097 0.00155
Y19 0.00064 -0.00108 -0.00228
Y20 -0.00504 -0.00041 -0.00008
Y21 -0.00454 0.00501 -0.00214
Y22 0.00025 0.00238 0.00387
Y23 -0.00072 0.00148 -0.00111
Y24 -0.00135 0.00156 0.00085
Sn1 -0.00073 -0.00023 -0.00079
Sn2 -0.00151 0.00080 0.00057
Sn3 -0.01160 0.00314 0.01242
Sn4 -0.01073 0.00620 0.00631
Sn5 -0.01204 -0.00702 -0.00542
Sn6 -0.01080 -0.00376 -0.01386
Sn7 -0.00059 -0.00042 0.00295
Sn8 0.00083 -0.00037 -0.00109

Y8 moved by -0.00285 0.01473 -0.00001; energy -147558.951707
Zn1 0.00146 -0.00105 0.00091
Zn2 -0.00272 0.00779 -0.01081
Y1 0.00236 0.00463 -0.00456
Y2 -0.00499 0.00798 -0.00560
Y3 -0.00054 0.00017 -0.00096
Y4 0.00155 -0.00105 -0.00042
Y5 -0.00034 0.00183 0.00022
Y6 0.00075 0.00201 -0.00238
Y7 0.00127 -0.00020 -0.00228
Y8 0.01139 -0.05886 -0.00338
Y9 -0.00030 0.00170 0.00008
Y10 -0.00153 -0.00072 -0.00060
Y11 -0.00133 -0.00002 0.00780
Y12 0.00105 -0.00087 0.00025
Y13 -0.00051 -0.00106 0.00168
Y14 0.00169 -0.00113 -0.00278
Y15 0.00395 -0.00188 0.00044
Y16 -0.00021 0.00256 0.00103
Y17 0.00149 0.00225 0.00237
Y18 -0.00188 0.00166 0.00181
Y19 0.00072 -0.00001 -0.00123
Y20 -0.00435 0.00009 -0.00132
Y21 -0.00430 0.00743 0.00036
Y22 0.00406 0.00254 0.00372
Y23 0.00065 0.00434 -0.00220
Y24 -0.00073 0.00118 0.00178
Sn1 -0.00041 0.00082 -0.00169
Sn2 -0.00186 0.00278 0.00098
Sn3 -0.00429 0.00273 0.00644
Sn4 -0.00931 0.00795 0.00556
Sn5 0.00610 0.00392 0.00417
Sn6 0.00131 0.00110 -0.00128
Sn7 -0.00045 0.00017 0.00346
Sn8 0.00025 -0.00080 -0.00159

Y8 moved by 0.00285 -0.01473 0.00001; energy -147558.951906
Zn1 0.00177 -0.00103 -0.00009
Zn2 -0.00054 -0.00544 0.00956
Y1 -0.00572 -0.00265 0.00354
Y2 0.00843 -0.01010 0.00683
Y3 0.00013 -0.00149 0.00131
Y4 0.00070 -0.00073 -0.00078
Y5 -0.00191 -0.00014 0.00102
Y6 0.00077 0.00059 -0.00030
Y7 -0.00151 -0.00187 0.00038
Y8 -0.01227 0.05510 0.00602
Y9 0.00054 0.00035 0.00186
Y10 -0.00298 -0.00228 -0.00215
Y11 -0.00216 0.00108 -0.00747
Y12 0.00245 -0.00011 -0.00053
Y13 -0.00099 -0.00152 0.00098
Y14 0.00069 -0.00065 0.00278
Y15 0.00396 0.00174 -0.00033
Y16 0.00063 -0.00129 -0.00138
Y17 -0.00175 -0.00360 -0.00276
Y18 -0.00083 0.00094 0.00159
Y19 0.00197 -0.00262 -0.00215
Y20 -0.00354 0.00003 0.00120
Y21 0.00182 -0.00539 -0.00037
Y22 0.00046 0.00045 -0.00094
Y23 0.00010 -0.00034 -0.00008
Y24 0.00099 0.00029 -0.00141
Sn1 -0.00112 -0.00016 -0.00050
Sn2 -0.00188 -0.00125 -0.00054
Sn3 0.00800 -0.00438 -0.00678
Sn4 0.00826 -0.00495 -0.00396
Sn5 -0.00470 -0.00465 -0.00206
Sn6 -0.00124 -0.00053 -0.00575
Sn7 0.00030 -0.00083 0.00351
Sn8 0.00118 -0.00257 -0.00026

Y8 moved by -0.00590 -0.00310 0.01344; energy -147558.951655
Zn1 0.00197 -0.00060 0.00025
Zn2 -0.00249 -0.00455 0.01074
Y1 -0.00618 -0.00771 0.00431
Y2 0.00305 -0.00314 0.00042
Y3 -0.00033 -0.00117 0.00263
Y4 0.00111 -0.00260 0.00041
Y5 -0.00007 0.00178 0.00071
Y6 0.00144 0.00067 -0.00052
Y7 0.00376 -0.00279 -0.00110
Y8 0.02840 0.00621 -0.06832
Y9 0.00032 -0.00005 0.00140
Y10 -0.00209 -0.00156 -0.00027
Y11 -0.00053 0.00461 0.00913
Y12 0.00119 0.00082 0.00059
Y13 -0.00173 -0.00296 0.00252
Y14 0.00144 0.00130 -0.00058
Y15 0.00461 0.00213 0.00025
Y16 -0.00081 -0.00051 0.00024
Y17 -0.00292 0.00036 0.00110
Y18 -0.00487 -0.00156 0.00419
Y19 0.00051 -0.00153 -0.00052
Y20 -0.00549 -0.00019 0.00204
Y21 -0.00069 0.00229 0.00024
Y22 0.00167 0.00088 0.00154
Y23 -0.00018 0.00030 -0.00119
Y24 -0.00036 0.00068 0.00035
Sn1 0.00005 -0.00035 0.00030
Sn2 -0.00196 0.00039 0.00072
Sn3 -0.01432 0.00393 0.01528
Sn4 -0.00720 0.00590 0.00637
Sn5 -0.00117 -0.00028 0.00218
Sn6 0.00393 0.00113 0.00114
Sn7 -0.00015 -0.00083 0.00348
Sn8 0.00010 -0.00101 -0.00001

Y8 moved by 0.00590 0.00310 -0.01344; energy -147558.951703
Zn1 0.00126 -0.00148 0.00057
Zn2 -0.00079 0.00718 -0.01227
Y1 0.00277 0.00950 -0.00530
Y2 0.00022 0.00115 0.00064
Y3 -0.00011 -0.00015 -0.00226
Y4 0.00114 0.00074 -0.00158
Y5 -0.00223 0.00000 0.00054
Y6 0.00007 0.00195 -0.00212
Y7 -0.00399 0.00072 -0.00079
Y8 -0.02866 -0.01063 0.07100
Y9 -0.00004 0.00208 0.00054
Y10 -0.00241 -0.00142 -0.00250
Y11 -0.00299 -0.00377 -0.00906
Y12 0.00229 -0.00179 -0.00091
Y13 0.00023 0.00039 0.00012
Y14 0.00096 -0.00306 0.00062
Y15 0.00330 -0.00227 -0.00017
Y16 0.00124 0.00181 -0.00058
Y17 0.00265 -0.00181 -0.00149
Y18 0.00240 0.00428 -0.00106
Y19 0.00216 -0.00109 -0.00289
Y20 -0.00242 0.00033 -0.00213
Y21 -0.00159 -0.00057 -0.00030
Y22 0.00283 0.00215 0.00118
Y23 0.00091 0.00366 -0.00106
Y24 0.00062 0.00080 0.00005
Sn1 -0.00159 0.00103 -0.00252
Sn2 -0.00179 0.00116 -0.00030
Sn3 0.01723 -0.00520 -0.01499
Sn4 0.00593 -0.00274 -0.00460
Sn5 0.00281 -0.00031 0.00008
Sn6 -0.00374 -0.00045 -0.00810
Sn7 0.00001 0.00019 0.00350
Sn8 0.00133 -0.00235 -0.00186

Y10 moved by 0.01500 -0.00001 0.00000; energy -147558.951780
Zn1 0.02809 0.00848 0.00727
Zn2 -0.00139 0.00210 -0.00049
Y1 -0.00082 0.00045 0.00108
Y2 0.00101 -0.00085 -0.00084
Y3 0.00101 0.00072 0.00032
Y4 0.00112 -0.00280 -0.00068
Y5 0.00072 0.00242 0.00483
Y6 0.00220 -0.00536 -0.00123
Y7 -0.00006 -0.00146 -0.00151
Y8 0.00021 -0.00113 0.00174
Y9 0.00279 0.00497 -0.00289
Y10 -0.07459 -0.01321 -0.00118
Y11 0.00006 0.00544 0.00056
Y12 0.01016 -0.01395 -0.00510
Y13 -0.00098 0.00672 -0.00290
Y14 0.00097 0.00086 0.00267
Y15 -0.00056 -0.00023 -0.00092
Y16 0.00026 0.00130 -0.00147
Y17 0.00007 -0.00134 0.00077
Y18 -0.00126 0.00071 0.00094
Y19 0.02464 0.00365 -0.00262
Y20 -0.00544 -0.00296 0.00012
Y21 -0.00058 0.00072 0.00036
Y22 0.00376 0.00189 0.00087
Y23 0.00235 0.00421 -0.00040
Y24 0.00019 0.00111 0.00125
Sn1 0.00008 -0.00190 0.00013
Sn2 -0.00198 0.00026 -0.00008
Sn3 0.00173 -0.00116 -0.00089
Sn4 0.00095 0.00215 0.00237
Sn5 0.00327 -0.00252 -0.00087
Sn6 -0.00041 0.00087 -0.00355
Sn7 -0.00034 -0.00074 0.00419
Sn8 0.00274 0.00056 -0.00183

Y10 moved by -0.01500 0.00001 0.00000; energy -147558.951610
Zn1 -0.02648 -0.01113 -0.00671
Zn2 -0.00183 -0.00004 -0.00036
Y1 -0.00247 0.00155 -0.00216
Y2 0.00227 -0.00114 0.00187
Y3 -0.00142 -0.00204 0.00006
Y4 0.00113 0.00100 -0.00058
Y5 -0.00293 -0.00062 -0.00348
Y6 -0.00069 0.00796 -0.00139
Y7 -0.00022 -0.00058 -0.00043
Y8 -0.00094 -0.00283 0.00049
Y9 -0.00252 -0.00291 0.00469
Y10 0.07115 0.01013 -0.00131
Y11 -0.00361 -0.00435 -0.00019
Y12 -0.00676 0.01324 0.00492
Y13 -0.00048 -0.00919 0.00542
Y14 0.00143 -0.00262 -0.00252
Y15 0.00845 0.00015 0.00101
Y16 0.00012 0.00006 0.00115
Y17 -0.00034 -0.00015 -0.00113
Y18 -0.00146 0.00190 0.00246
Y19 -0.02117 -0.00620 -0.00083
Y20 -0.00242 0.00306 -0.00021
Y21 -0.00180 0.00109 -0.00041
Y22 0.00080 0.00109 0.00191
Y23 -0.00167 -0.00023 -0.00190
Y24 0.00001 0.00038 -0.00086
Sn1 -0.00161 0.00250 -0.00228
Sn2 -0.00177 0.00129 0.00050
Sn3 0.00202 -0.00038 0.00045
Sn4 -0.00242 0.00119 -0.00049
Sn5 -0.00179 0.00181 0.00302
Sn6 0.00054 -0.00022 -0.00343
Sn7 0.00021 0.00011 0.00280
Sn8 -0.00133 -0.00388 -0.00006

Y10 moved by -0.00285 0.01473 -0.00001; energy -147558.951615
Zn1 0.00943 0.00049 0.00228
Zn2 -0.00135 0.00095 -0.00043
Y1 -0.00212 0.00128 -0.00003
Y2 0.00151 -0.00074 -0.00016
Y3 -0.00019 -0.00031 0.00023
Y4 0.00165 -0.00050 -0.00098
Y5 0.00159 0.00198 -0.00048
Y6 -0.00370 0.01236 -0.00035
Y7 0.00089 -0.00062 -0.00119
Y8 -0.00091 -0.00144 0.00089
Y9 0.00472 0.00320 -0.00229
Y10 0.00016 -0.07987 -0.00750
Y11 0.01016 0.01609 0.00552
Y12 -0.01221 0.00559 0.00396
Y13 0.00320 0.01271 -0.00311
Y14 0.00155 0.00411 0.00543
Y15 0.00533 -0.00048 0.00117
Y16 -0.00088 0.00104 -0.00010
Y17 -0.00097 -0.00125 0.00023
Y18 -0.00116 -0.00011 0.00118
Y19 -0.00519 -0.00155 -0.00111
Y20 -0.00621 0.00081 0.00022
Y21 -0.00141 -0.00019 -0.00103
Y22 0.00240 0.00543 0.00154
Y23 -0.00086 0.00241 -0.00211
Y24 0.00130 0.00051 -0.00073
Sn1 -0.00511 0.01378 -0.00946
Sn2 -0.00185 0.00002 0.00017
Sn3 0.00212 -0.00073 0.00014
Sn4 -0.00097 0.00177 0.00108
Sn5 -0.00200 0.00362 0.00871
Sn6 -0.00022 0.00129 -0.00273
Sn7 -0.00013 -0.00044 0.00227
Sn8 0.00143 -0.00122 -0.00124

Y10 moved by 0.00285 -0.01473 0.00001; energy -147558.951714
Zn1 -0.00619 -0.00245 -0.00144
Zn2 -0.00187 0.00110 -0.00040
Y1 -0.00118 0.00070 -0.00103
Y2 0.00177 -0.00126 0.00127
Y3 -0.00026 -0.00096 0.00015
Y4 0.00063 -0.00123 -0.00028
Y5 -0.00380 -0.00021 0.00182
Y6 0.00556 -0.01023 -0.00237
Y7 -0.00116 -0.00141 -0.00073
Y8 0.00016 -0.00252 0.00134
Y9 -0.00445 -0.00127 0.00422
Y10 -0.00453 0.07624 0.00476
Y11 -0.01348 -0.01483 -0.00506
Y12 0.01540 -0.00657 -0.00416
Y13 -0.00488 -0.01551 0.00587
Y14 0.00081 -0.00594 -0.00551
Y15 0.00249 0.00037 -0.00108
Y16 0.00128 0.00028 -0.00023
Y17 0.00073 -0.00022 -0.00064
Y18 -0.00150 0.00273 0.00221
Y19 0.00787 -0.00103 -0.00235
Y20 -0.00164 -0.00065 -0.00033
Y21 -0.00097 0.00201 0.00101
Y22 0.00216 -0.00245 0.00123
Y23 0.00159 0.00151 -0.00010
Y24 -0.00104 0.00096 0.00115
Sn1 0.00340 -0.01229 0.00677
Sn2 -0.00187 0.00153 0.00026
Sn3 0.00163 -0.00082 -0.00059
Sn4 -0.00050 0.00157 0.00078
Sn5 0.00349 -0.00419 -0.00631
Sn6 0.00035 -0.00063 -0.00427
Sn7 0.00000 -0.00017 0.00469
Sn8 -0.00001 -0.00215 -0.00064

Y10 moved by -0.00590 -0.00310 0.01344; energy -147558.951807
Zn1 -0.00734 -0.00377 -0.00163
Zn2 -0.00167 0.00094 -0.00057
Y1 -0.00170 0.00240 -0.00091
Y2 0.00192 -0.00180 0.00044
Y3 0.00010 -0.00196 0.00042
Y4 -0.00010 -0.00052 -0.00072
Y5 0.00015 -0.00041 0.00658
Y6 0.00076 0.00332 -0.00139
Y7 0.00094 -0.00108 -0.00029
Y8 -0.00089 -0.00183 0.00199
Y9 -0.00768 -0.00501 0.01138
Y10 0.02878 0.01420 -0.05062
Y11 -0.00300 -0.00103 -0.00014
Y12 -0.00372 0.00633 -0.00185
Y13 -0.00474 -0.01547 0.01018
Y14 0.00335 0.00430 0.00737
Y15 0.00537 -0.00013 0.00043
Y16 0.00402 -0.00065 -0.00225
Y17 0.00049 -0.00014 0.00001
Y18 -0.00073 0.00194 0.00204
Y19 -0.00809 -0.00347 0.00039
Y20 -0.00323 0.00103 -0.00097
Y21 -0.00120 0.00111 0.00185
Y22 0.00113 0.00054 0.00064
Y23 -0.00246 0.00262 -0.00167
Y24 0.00141 0.00103 -0.00024
Sn1 0.00219 -0.00806 0.00380
Sn2 -0.00172 0.00065 0.00195
Sn3 0.00217 -0.00046 0.00051
Sn4 -0.00096 0.00229 0.00068
Sn5 -0.00189 0.00632 0.01079
Sn6 -0.00072 0.00050 -0.00327
Sn7 0.00001 -0.00048 0.00538
Sn8 -0.00095 -0.00325 -0.00031

Y10 moved by 0.00590 0.00310 -0.01344; energy -147558.951786
Zn1 0.01062 0.00170 0.00248
Zn2 -0.00157 0.00112 -0.00028
Y1 -0.00160 -0.00039 -0.00013
Y2 0.00137 -0.00022 0.00063
Y3 -0.00050 0.00066 -0.00005
Y4 0.00237 -0.00131 -0.00054
Y5 -0.00230 0.00222 -0.00519
Y6 0.00079 -0.00070 -0.00128
Y7 -0.00120 -0.00096 -0.00165
Y8 0.00012 -0.00213 0.00024
Y9 0.00827 0.00724 -0.00996
Y10 -0.03353 -0.01755 0.04786
Y11 -0.00048 0.00196 0.00050
Y12 0.00728 -0.00730 0.00145
Y13 0.00319 0.01259 -0.00745
Y14 -0.00105 -0.00624 -0.00744
Y15 0.00256 0.00003 -0.00033
Y16 -0.00362 0.00197 0.00194
Y17 -0.00078 -0.00134 -0.00035
Y18 -0.00195 0.00070 0.00135
Y19 0.01084 0.00086 -0.00376
Y20 -0.00473 -0.00096 0.00088
Y21 -0.00117 0.00073 -0.00186
Y22 0.00340 0.00245 0.00213
Y23 0.00320 0.00134 -0.00064
Y24 -0.00119 0.00046 0.00066
Sn1 -0.00382 0.00899 -0.00605
Sn2 -0.00205 0.00090 -0.00150
Sn3 0.00160 -0.00109 -0.00095
Sn4 -0.00049 0.00106 0.00122
Sn5 0.00330 -0.00668 -0.00825
Sn6 0.00085 0.00015 -0.00372
Sn7 -0.00013 -0.00014 0.00162
Sn8 0.00238 -0.00011 -0.00159

Y11 moved by 0.01500 -0.00001 0.00000; energy -147558.951440
Zn1 0.00068 -0.00096 0.00070
Zn2 -0.00053 0.00063 -0.00021
Y1 -0.00015 0.00169 -0.00261
Y2 0.00309 -0.00128 0.00183
Y3 -0.00351 -0.00071 0.00022
Y4 0.00320 -0.00075 -0.00110
Y5 -0.00264 0.00110 0.00069
Y6 0.00071 0.00125 -0.00185
Y7 0.00171 -0.00091 -0.00130
Y8 -0.00267 -0.00202 0.00144
Y9 -0.00157 0.00071 0.00110
Y10 -0.00042 0.01093 0.00088
Y11 -0.10292 -0.00246 0.00491
Y12 0.00246 -0.00078 0.00003
Y13 0.00000 -0.00267 0.00152
Y14 0.00109 -0.00177 -0.00077
Y15 0.00392 0.00006 -0.00055
Y16 0.00168 0.00106 -0.00022
Y17 0.00014 -0.00018 -0.00041
Y18 0.00890 0.01442 0.00881
Y19 0.00497 -0.01402 -0.00550
Y20 -0.00321 0.00061 0.00025
Y21 -0.00097 0.00045 0.00020
Y22 0.01075 -0.01086 -0.00385
Y23 0.00230 0.00163 -0.00099
Y24 0.00029 0.00143 0.00101
Sn1 0.01859 0.00053 0.01878
Sn2 -0.00173 0.00117 -0.00057
Sn3 0.00182 -0.00115 0.00128
Sn4 0.01374 -0.00488 0.01470
Sn5 0.01853 0.00726 -0.01582
Sn6 0.00042 0.00066 -0.00485
Sn7 -0.00016 -0.00101 0.00429
Sn8 0.02148 0.00081 -0.02203

Y11 moved by -0.01500 0.00001 0.00000; energy -147558.951527
Zn1 0.00256 -0.00113 0.00013
Zn2 -0.00274 0.00145 -0.00073
Y1 -0.00312 0.00033 0.00152
Y2 0.00019 -0.00071 -0.00078
Y3 0.00309 -0.00063 0.00026
Y4 -0.00092 -0.00107 -0.00022
Y5 0.00035 0.00075 0.00060
Y6 0.00082 0.00136 -0.00080
Y7 -0.00196 -0.00113 -0.00060
Y8 0.00193 -0.00198 0.00072
Y9 0.00182 0.00133 0.00086
Y10 -0.00409 -0.01385 -0.00364
Y11 0.09959 0.00347 -0.00437
Y12 0.00099 -0.00018 -0.00033
Y13 -0.00153 0.00007 0.00112
Y14 0.00131 -0.00005 0.00079
Y15 0.00399 -0.00017 0.00063
Y16 -0.00126 0.00019 -0.00009
Y17 -0.00042 -0.00131 0.00003
Y18 -0.01159 -0.01160 -0.00534
Y19 -0.00240 0.01150 0.00214
Y20 -0.00471 -0.00046 -0.00034
Y21 -0.00139 0.00133 -0.00024
Y22 -0.00618 0.01400 0.00673
Y23 -0.00156 0.00231 -0.00130
Y24 -0.00004 0.00006 -0.00059
Sn1 -0.02086 0.00017 -0.02175
Sn2 -0.00202 0.00041 0.00103
Sn3 0.00195 -0.00041 -0.00171
Sn4 -0.01464 0.00795 -0.01234
Sn5 -0.01762 -0.00825 0.01867
Sn6 -0.00029 -0.00002 -0.00213
Sn7 0.00003 0.00039 0.00270
Sn8 -0.01928 -0.00410 0.01938

Y11 moved by -0.00285 0.01473 -0.00001; energy -147558.951697
Zn1 0.00188 -0.00144 0.00039
Zn2 -0.00151 0.01296 0.00663
Y1 -0.00181 0.00116 -0.00079
Y2 0.00156 -0.00129 0.00007
Y3 -0.00034 0.00397 -0.00657
Y4 0.00146 0.00076 -0.00158
Y5 -0.00036 0.00313 0.00095
Y6 0.00055 0.00100 0.00033
Y7 -0.00095 -0.00086 -0.00077
Y8 0.00052 -0.00249 0.00565
Y9 0.00087 0.00258 0.00107
Y10 0.00211 0.01246 0.00238
Y11 0.01453 -0.07221 -0.00674
Y12 0.00129 0.00087 0.00062
Y13 -0.00009 -0.00121 0.00162
Y14 0.00176 -0.00045 -0.00092
Y15 0.00436 0.00365 0.00180
Y16 0.00012 0.00118 -0.00054
Y17 -0.00068 -0.00002 -0.00146
Y18 0.01025 0.00257 0.00452
Y19 -0.00517 0.01459 0.00315
Y20 -0.00368 -0.00180 0.00049
Y21 -0.00114 0.00202 -0.00043
Y22 -0.01276 0.00734 0.00484
Y23 -0.00052 0.00156 -0.00006
Y24 -0.00051 0.00152 0.00009
Sn1 -0.00556 0.00025 -0.00734
Sn2 -0.00173 0.00107 0.00056
Sn3 0.00183 -0.00029 -0.00007
Sn4 -0.01067 0.00667 -0.00689
Sn5 0.00495 0.00183 -0.00157
Sn6 0.00028 0.00060 -0.00305
Sn7 -0.00001 -0.00043 0.00308
Sn8 -0.00081 -0.00124 0.00055

Y11 moved by 0.00285 -0.01473 0.00001; energy -147558.951675
Zn1 0.00136 -0.00062 0.00046
Zn2 -0.00175 -0.00997 -0.00712
Y1 -0.00149 0.00086 -0.00029
Y2 0.00173 -0.00068 0.00099
Y3 -0.00007 -0.00520 0.00691
Y4 0.00080 -0.00258 0.00032
Y5 -0.00192 -0.00141 0.00042
Y6 0.00095 0.00156 -0.00300
Y7 0.00068 -0.00120 -0.00118
Y8 -0.00125 -0.00157 -0.00356
Y9 -0.00064 -0.00050 0.00088
Y10 -0.00682 -0.01562 -0.00527
Y11 -0.01802 0.07275 0.00661
Y12 0.00216 -0.00188 -0.00094
Y13 -0.00144 -0.00141 0.00103
Y14 0.00062 -0.00140 0.00090
Y15 0.00357 -0.00369 -0.00172
Y16 0.00030 0.00013 0.00018
Y17 0.00041 -0.00149 0.00107
Y18 -0.01293 -0.00008 -0.00116
Y19 0.00804 -0.01737 -0.00666
Y20 -0.00422 0.00190 -0.00057
Y21 -0.00122 -0.00027 0.00041
Y22 0.01713 -0.00438 -0.00201
Y23 0.00129 0.00240 -0.00217
Y24 0.00079 -0.00006 0.00030
Sn1 0.00413 0.00039 0.00519
Sn2 -0.00204 0.00049 -0.00012
Sn3 0.00193 -0.00124 -0.00034
Sn4 0.00943 -0.00326 0.00898
Sn5 -0.00331 -0.00237 0.00376
Sn6 -0.00014 0.00007 -0.00392
Sn7 -0.00013 -0.00021 0.00391
Sn8 0.00208 -0.00211 -0.00228

Y11 moved by -0.00590 -0.00310 0.01344; energy -147558.951558
Zn1 0.00179 -0.00123 0.00121
Zn2 -0.00159 0.00217 0.00145
Y1 -0.00361 -0.00095 0.00547
Y2 0.00238 -0.00202 0.00459
Y3 0.00201 -0.00922 0.00899
Y4 0.00053 -0.00185 0.00018
Y5 -0.00168 -0.00258 0.00179
Y6 0.00080 0.00101 -0.00131
Y7 -0.00084 -0.00117 0.00004
Y8 0.00112 0.00528 0.01112
Y9 0.00056 0.00429 0.00220
Y10 -0.00360 -0.00481 -0.00219
Y11 0.04296 0.01185 -0.08072
Y12 0.00167 0.00008 -0.00258
Y13 -0.00149 -0.00074 0.00122
Y14 0.00124 -0.00068 0.00040
Y15 0.00408 -0.00116 0.00026
Y16 -0.00056 0.00094 0.00019
Y17 -0.00013 -0.00081 -0.00042
Y18 -0.00312 -0.00095 -0.00360
Y19 -0.00036 0.00653 -0.00065
Y20 -0.00437 -0.00043 -0.00079
Y21 -0.00148 0.00139 0.00011
Y22 -0.00270 0.00844 -0.00007
Y23 -0.00055 0.00252 -0.00073
Y24 -0.00046 0.00074 -0.00034
Sn1 0.00741 0.00004 0.00681
Sn2 -0.00151 0.00081 -0.00008
Sn3 0.00172 -0.00008 -0.00206
Sn4 0.00732 -0.00243 0.00621
Sn5 -0.02371 -0.01125 0.02248
Sn6 0.00002 0.00051 -0.00409
Sn7 -0.00039 -0.00001 0.00265
Sn8 -0.02345 -0.00424 0.02224

Y11 moved by 0.00590 0.00310 -0.01344; energy -147558.951540
Zn1 0.00144 -0.00083 -0.00037
Zn2 -0.00163 -0.00012 -0.00232
Y1 0.00034 0.00295 -0.00657
Y2 0.00090 0.00003 -0.00353
Y3 -0.00250 0.00812 -0.00876
Y4 0.00176 0.00002 -0.00143
Y5 -0.00057 0.00426 -0.00043
Y6 0.00073 0.00157 -0.00135
Y7 0.00056 -0.00090 -0.00199
Y8 -0.00181 -0.00914 -0.00867
Y9 -0.00035 -0.00234 -0.00037
Y10 -0.00081 0.00206 -0.00054
Y11 -0.04636 -0.01057 0.08106
Y12 0.00180 -0.00108 0.00227
Y13 -0.00003 -0.00185 0.00142
Y14 0.00114 -0.00114 -0.00042
Y15 0.00382 0.00106 -0.00018
Y16 0.00092 0.00035 -0.00054
Y17 -0.00017 -0.00068 0.00005
Y18 0.00025 0.00341 0.00699
Y19 0.00293 -0.00902 -0.00260
Y20 -0.00354 0.00060 0.00068
Y21 -0.00087 0.00039 -0.00012
Y22 0.00732 -0.00553 0.00271
Y23 0.00135 0.00146 -0.00151
Y24 0.00071 0.00073 0.00072
Sn1 -0.00911 0.00061 -0.00902
Sn2 -0.00225 0.00074 0.00051
Sn3 0.00203 -0.00148 0.00164
Sn4 -0.00861 0.00575 -0.00435
Sn5 0.02391 0.01007 -0.01919
Sn6 0.00010 0.00015 -0.00289
Sn7 0.00026 -0.00061 0.00433
Sn8 0.02631 0.00099 -0.02525

Y14 moved by 0.01500 -0.00001 0.00000; energy -147558.951892
Zn1 0.00220 -0.00028 -0.00066
Zn2 -0.00201 0.00107 -0.00018
Y1 -0.00163 0.00190 0.00024
Y2 0.00178 -0.00065 0.00057
Y3 0.00180 -0.00123 0.00037
Y4 -0.00056 -0.00185 -0.00091
Y5 0.00024 0.00021 0.00170
Y6 0.00607 -0.00113 0.00658
Y7 0.00143 -0.00088 -0.00076
Y8 -0.00124 -0.00163 0.00110
Y9 0.00157 0.00057 0.00023
Y10 -0.00250 -0.00119 0.00101
Y11 -0.00184 0.00104 0.00029
Y12 0.00195 -0.00040 -0.00037
Y13 -0.00034 -0.00094 0.00096
Y14 -0.05180 0.00099 -0.00034
Y15 0.00380 -0.00001 -0.00047
Y16 0.00029 0.00049 -0.00031
Y17 0.00316 -0.00010 -0.00689
Y18 -0.00099 0.00120 0.00258
Y19 0.00152 -0.00224 -0.00223
Y20 0.00286 0.00336 -0.00668
Y21 0.00163 -0.00021 0.00164
Y22 0.00288 0.00140 0.00161
Y23 0.00372 -0.00043 0.00025
Y24 -0.00428 0.00121 -0.00097
Sn1 -0.00120 0.00095 -0.00130
Sn2 -0.00036 0.00032 0.00072
Sn3 0.01537 0.01310 0.00589
Sn4 -0.00080 0.00172 0.00108
Sn5 0.00084 -0.00004 0.00065
Sn6 0.01455 -0.01276 -0.00909
Sn7 0.00090 -0.00086 0.00405
Sn8 0.00095 -0.00268 -0.00037

Y14 moved by -0.01500 0.00001 0.00000; energy -147558.951801
Zn1 0.00093 -0.00179 0.00164
Zn2 -0.00123 0.00100 -0.00065
Y1 -0.00167 0.00011 -0.00135
Y2 0.00152 -0.00139 0.00050
Y3 -0.00223 -0.00007 -0.00001
Y4 0.00282 0.00009 -0.00037
Y5 -0.00251 0.00162 -0.00045
Y6 -0.00445 0.00365 -0.00908
Y7 -0.00170 -0.00123 -0.00124
Y8 0.00051 -0.00231 0.00118
Y9 -0.00126 0.00153 0.00165
Y10 -0.00205 -0.00186 -0.00385
Y11 -0.00162 -0.00008 0.00002
Y12 0.00153 -0.00056 0.00010
Y13 -0.00118 -0.00163 0.00174
Y14 0.05434 -0.00161 0.00064
Y15 0.00412 -0.00010 0.00058
Y16 0.00013 0.00081 -0.00005
Y17 -0.00347 -0.00133 0.00650
Y18 -0.00171 0.00145 0.00082
Y19 0.00115 -0.00037 -0.00118
Y20 -0.01088 -0.00338 0.00669
Y21 -0.00399 0.00204 -0.00167
Y22 0.00166 0.00161 0.00116
Y23 -0.00299 0.00451 -0.00256
Y24 0.00447 0.00025 0.00138
Sn1 -0.00035 -0.00027 -0.00093
Sn2 -0.00337 0.00124 -0.00027
Sn3 -0.01213 -0.01528 -0.00658
Sn4 -0.00064 0.00164 0.00079
Sn5 0.00070 -0.00064 0.00157
Sn6 -0.01393 0.01282 0.00188
Sn7 -0.00103 0.00021 0.00290
Sn8 0.00049 -0.00069 -0.00149

Y14 moved by -0.00285 0.01473 -0.00001; energy -147558.951597
Zn1 0.00234 -0.00025 0.00230
Zn2 -0.00179 0.00127 -0.00011
Y1 -0.00094 0.00040 -0.00022
Y2 0.00102 0.00262 0.00090
Y3 -0.00088 0.00099 -0.00004
Y4 0.00154 0.00769 -0.00424
Y5 -0.00104 0.00177 -0.00067
Y6 -0.00367 0.00298 -0.00609
Y7 -0.00064 -0.00037 -0.00064
Y8 -0.00082 -0.00242 0.00313
Y9 0.00004 0.00255 0.00153
Y10 -0.00050 0.00382 0.00597
Y11 -0.00256 0.00069 0.00008
Y12 0.00126 0.00058 0.00051
Y13 -0.00121 -0.00129 0.00295
Y14 0.01240 -0.07098 -0.00104
Y15 0.00394 0.00127 -0.00071
Y16 -0.00063 0.00129 -0.00034
Y17 0.00014 -0.00046 0.00100
Y18 -0.00052 0.00180 0.00099
Y19 0.00092 -0.00144 -0.00096
Y20 -0.00192 0.00133 -0.00245
Y21 -0.00284 0.00181 0.00129
Y22 0.00195 0.00040 0.00120
Y23 -0.00440 0.00824 -0.00027
Y24 0.00138 0.00043 -0.00181
Sn1 -0.00035 0.00195 -0.00034
Sn2 -0.00127 0.01092 -0.01149
Sn3 0.01166 0.00838 0.00408
Sn4 -0.00065 0.00197 0.00029
Sn5 0.00116 -0.00048 0.00120
Sn6 -0.01354 0.01412 0.00221
Sn7 -0.00056 0.00038 0.00225
Sn8 0.00099 -0.00196 -0.00049

Y14 moved by 0.00285 -0.01473 0.00001; energy -147558.951828
Zn1 0.00083 -0.00182 -0.00135
Zn2 -0.00145 0.00082 -0.00072
Y1 -0.00233 0.00163 -0.00085
Y2 0.00227 -0.00462 0.00018
Y3 0.00046 -0.00229 0.00039
Y4 0.00072 -0.00992 0.00312
Y5 -0.00124 0.00005 0.00192
Y6 0.00528 -0.00035 0.00351
Y7 0.00039 -0.00167 -0.00133
Y8 0.00009 -0.00158 -0.00095
Y9 0.00033 -0.00040 0.00042
Y10 -0.00400 -0.00676 -0.00862
Y11 -0.00091 0.00028 0.00023
Y12 0.00221 -0.00151 -0.00079
Y13 -0.00034 -0.00129 -0.00030
Y14 -0.01024 0.06934 0.00159
Y15 0.00398 -0.00137 0.00079
Y16 0.00105 -0.00001 -0.00003
Y17 -0.00044 -0.00099 -0.00132
Y18 -0.00215 0.00082 0.00239
Y19 0.00177 -0.00118 -0.00245
Y20 -0.00605 -0.00121 0.00241
Y21 0.00044 -0.00004 -0.00127
Y22 0.00255 0.00262 0.00154
Y23 0.00490 -0.00397 -0.00195
Y24 -0.00112 0.00103 0.00220
Sn1 -0.00118 -0.00130 -0.00189
Sn2 -0.00241 -0.00893 0.01137
Sn3 -0.00826 -0.01010 -0.00466
Sn4 -0.00079 0.00139 0.00158
Sn5 0.00038 -0.00020 0.00102
Sn6 0.01444 -0.01404 -0.00953
Sn7 0.00041 -0.00103 0.00472
Sn8 0.00044 -0.00142 -0.00140

Y14 moved by -0.00590 -0.00310 0.01344; energy -147558.951900
Zn1 -0.00051 -0.00076 0.00328
Zn2 -0.00143 0.00033 0.00138
Y1 -0.00193 0.00154 -0.00099
Y2 0.00158 -0.00242 0.00014
Y3 -0.00043 -0.00104 0.00110
Y4 0.00163 -0.00381 -0.00244
Y5 -0.00197 0.00098 0.00164
Y6 0.00201 0.00054 0.00114
Y7 -0.00098 -0.00001 -0.00096
Y8 0.00044 -0.00449 -0.00029
Y9 -0.00184 0.00116 0.00232
Y10 -0.00017 0.00272 0.00573
Y11 -0.00221 -0.00078 -0.00001
Y12 0.00195 -0.00107 -0.00006
Y13 0.00170 -0.00008 -0.00481
Y14 0.02142 0.01182 -0.04267
Y15 0.00309 0.00012 0.00172
Y16 0.00069 0.00046 -0.00001
Y17 -0.00390 0.00036 0.00702
Y18 -0.00325 0.00121 0.00268
Y19 0.00031 -0.00067 -0.00172
Y20 -0.01066 -0.00383 0.00699
Y21 -0.00059 0.00263 0.00251
Y22 0.00240 0.00091 0.00312
Y23 0.00182 0.00245 -0.00066
Y24 0.00234 -0.00102 0.00121
Sn1 -0.00047 0.00025 -0.00159
Sn2 -0.00255 -0.01123 0.00852
Sn3 -0.00072 -0.00342 -0.00048
Sn4 -0.00080 0.00204 0.00134
Sn5 0.00104 -0.00001 0.00188
Sn6 -0.00821 0.00876 0.00075
Sn7 -0.00028 -0.00152 0.00344
Sn8 0.00049 -0.00212 -0.00119

Y14 moved by 0.00590 0.00310 -0.01344; energy -147558.951855
Zn1 0.00357 -0.00127 -0.00222
Zn2 -0.00182 0.00173 -0.00223
Y1 -0.00137 0.00048 -0.00009
Y2 0.00171 0.00042 0.00093
Y3 0.00003 -0.00022 -0.00074
Y4 0.00063 0.00197 0.00110
Y5 -0.00028 0.00088 -0.00038
Y6 -0.00043 0.00205 -0.00374
Y7 0.00074 -0.00206 -0.00100
Y8 -0.00120 0.00056 0.00256
Y9 0.00213 0.00088 -0.00040
Y10 -0.00429 -0.00566 -0.00846
Y11 -0.00125 0.00172 0.00032
Y12 0.00153 0.00011 -0.00023
Y13 -0.00323 -0.00248 0.00749
Y14 -0.01897 -0.01397 0.04310
Y15 0.00479 -0.00020 -0.00162
Y16 -0.00027 0.00087 -0.00037
Y17 0.00377 -0.00183 -0.00756
Y18 0.00056 0.00141 0.00068
Y19 0.00237 -0.00192 -0.00167
Y20 0.00247 0.00377 -0.00697
Y21 -0.00181 -0.00088 -0.00254
Y22 0.00212 0.00209 -0.00036
Y23 -0.00101 0.00148 -0.00161
Y24 -0.00213 0.00245 -0.00081
Sn1 -0.00108 0.00042 -0.00064
Sn2 -0.00123 0.01345 -0.00854
Sn3 0.00443 0.00186 0.00003
Sn4 -0.00063 0.00132 0.00053
Sn5 0.00050 -0.00069 0.00033
Sn6 0.00856 -0.00836 -0.00771
Sn7 0.00016 0.00089 0.00353
Sn8 0.00093 -0.00127 -0.00066

Y15 moved by 0.01500 -0.00001 0.00000; energy -147558.952130
Zn1 0.00296 -0.00231 0.00125
Zn2 -0.00241 0.00774 0.00062
Y1 -0.00164 0.00134 -0.00120
Y2 0.00163 -0.00169 0.00083
Y3 -0.00016 -0.00010 -0.00032
Y4 0.00113 -0.00067 -0.00070
Y5 0.00831 -0.00365 -0.00299
Y6 0.01389 0.00522 0.01098
Y7 -0.00015 -0.00161 -0.00134
Y8 -0.00148 -0.00222 0.00130
Y9 0.00115 0.00136 0.00135
Y10 -0.00676 -0.00094 -0.00167
Y11 -0.00175 0.00087 0.00038
Y12 0.00247 -0.00006 -0.00017
Y13 -0.00172 -0.00447 0.00189
Y14 0.00103 -0.00097 -0.00101
Y15 -0.04231 0.00171 -0.01601
Y16 0.00824 0.00970 0.00946
Y17 0.00809 -0.00460 0.00748
Y18 -0.00175 0.00396 0.00292
Y19 0.00057 -0.00624 0.00318
Y20 -0.00340 -0.00715 -0.00995
Y21 0.00559 0.00429 -0.00347
Y22 0.00075 -0.00111 0.00096
Y23 0.00147 0.00178 -0.00243
Y24 0.00046 0.00083 -0.00188
Sn1 -0.00065 0.00069 -0.00161
Sn2 -0.00049 0.00118 -0.00010
Sn3 0.00209 -0.00112 -0.00138
Sn4 -0.00030 0.00201 0.00062
Sn5 0.00144 -0.00078 0.00185
Sn6 0.00045 0.00023 -0.00298
Sn7 0.00211 -0.00068 0.00521
Sn8 0.00115 -0.00253 -0.00106

Y15 moved by -0.01500 0.00001 0.00000; energy -147558.951666
Zn1 0.00033 0.00023 -0.00040
Zn2 -0.00071 -0.00551 -0.00145
Y1 -0.00163 0.00062 0.00010
Y2 0.00163 -0.00026 0.00023
Y3 -0.00024 -0.00118 0.00067
Y4 0.00115 -0.00113 -0.00057
Y5 -0.01066 0.00566 0.00439
Y6 -0.01253 -0.00274 -0.01389
Y7 -0.00014 -0.00047 -0.00061
Y8 0.00077 -0.00178 0.00093
Y9 -0.00088 0.00071 0.00060
Y10 0.00225 -0.00209 -0.00111
Y11 -0.00169 0.00009 -0.00006
Y12 0.00096 -0.00090 -0.00010
Y13 0.00066 0.00179 0.00072
Y14 0.00134 -0.00087 0.00105
Y15 0.05006 -0.00194 0.01587
Y16 -0.00780 -0.00820 -0.00968
Y17 -0.00846 0.00306 -0.00766
Y18 -0.00089 -0.00132 0.00049
Y19 0.00208 0.00357 -0.00646
Y20 -0.00467 0.00728 0.00998
Y21 -0.00816 -0.00257 0.00355
Y22 0.00377 0.00413 0.00181
Y23 -0.00071 0.00218 0.00013
Y24 -0.00015 0.00064 0.00217
Sn1 -0.00089 -0.00004 -0.00062
Sn2 -0.00313 0.00035 0.00038
Sn3 0.00165 -0.00044 0.00093
Sn4 -0.00114 0.00138 0.00127
Sn5 0.00010 0.00011 0.00038
Sn6 -0.00031 0.00041 -0.00400
Sn7 -0.00225 0.00004 0.00179
Sn8 0.00028 -0.00084 -0.00081

Y15 moved by -0.00285 0.01473 -0.00001; energy -147558.951606
Zn1 0.00055 0.00062 0.00052
Zn2 0.00635 0.04303 0.00175
Y1 -0.00178 0.00088 -0.00044
Y2 0.00178 -0.00155 0.00077
Y3 -0.00009 -0.00134 0.00043
Y4 0.00093 -0.00151 -0.00004
Y5 -0.01165 0.00783 0.00503
Y6 0.00253 0.00298 -0.00214
Y7 -0.00048 -0.00015 -0.00081
Y8 -0.00026 -0.00375 0.00302
Y9 0.00048 0.00087 0.00247
Y10 -0.00159 -0.00207 -0.00162
Y11 -0.00160 0.00407 -0.00022
Y12 0.00211 -0.00232 -0.00088
Y13 0.00055 -0.00180 0.00149
Y14 0.00124 0.00043 0.00072
Y15 0.01475 -0.08123 -0.00496
Y16 0.01038 0.01172 0.00774
Y17 -0.00807 0.00469 -0.00911
Y18 0.00004 -0.00089 0.00166
Y19 -0.00461 0.01413 -0.01794
Y20 -0.01116 0.00409 0.01015
Y21 0.00080 0.00217 -0.00161
Y22 -0.00042 0.00214 0.00131
Y23 0.00061 0.00213 -0.00094
Y24 -0.00008 0.00064 0.00124
Sn1 -0.00097 0.00056 -0.00157
Sn2 -0.00305 0.00185 0.00442
Sn3 0.00191 -0.00122 0.00037
Sn4 -0.00033 -0.00334 0.00038
Sn5 0.00081 -0.00122 0.00096
Sn6 -0.00008 0.00016 -0.00403
Sn7 -0.00063 -0.00089 0.00326
Sn8 0.00104 -0.00170 -0.00140

Y15 moved by 0.00285 -0.01473 0.00001; energy -147558.951635
Zn1 0.00271 -0.00266 0.00036
Zn2 -0.01007 -0.04302 -0.00273
Y1 -0.00150 0.00115 -0.00066
Y2 0.00150 -0.00049 0.00025
Y3 -0.00030 0.00007 -0.00006
Y4 0.00133 -0.00029 -0.00125
Y5 0.00913 -0.00586 -0.00361
Y6 -0.00101 -0.00047 -0.00050
Y7 0.00024 -0.00188 -0.00111
Y8 -0.00047 -0.00018 -0.00079
Y9 -0.00018 0.00116 -0.00051
Y10 -0.00293 -0.00093 -0.00118
Y11 -0.00185 -0.00316 0.00050
Y12 0.00135 0.00134 0.00058
Y13 -0.00199 -0.00086 0.00107
Y14 0.00110 -0.00225 -0.00067
Y15 -0.00631 0.08349 0.00533
Y16 -0.00984 -0.01040 -0.00806
Y17 0.00786 -0.00628 0.00898
Y18 -0.00270 0.00348 0.00175
Y19 0.00719 -0.01667 0.01429
Y20 0.00324 -0.00399 -0.01030
Y21 -0.00322 -0.00036 0.00159
Y22 0.00492 0.00083 0.00149
Y23 0.00010 0.00181 -0.00132
Y24 0.00037 0.00083 -0.00078
Sn1 -0.00056 0.00012 -0.00066
Sn2 -0.00067 -0.00038 -0.00413
Sn3 0.00183 -0.00034 -0.00082
Sn4 -0.00109 0.00662 0.00148
Sn5 0.00071 0.00052 0.00127
Sn6 0.00024 0.00047 -0.00297
Sn7 0.00049 0.00025 0.00367
Sn8 0.00039 -0.00167 -0.00048

Y15 moved by -0.00590 -0.00310 0.01344; energy -147558.951610
Zn1 0.00129 0.00035 -0.00054
Zn2 -0.00188 -0.00835 -0.00078
Y1 -0.00137 -0.00053 -0.00034
Y2 0.00178 0.00017 -0.00070
Y3 -0.00059 -0.00136 0.00024
Y4 0.00094 -0.00131 -0.00085
Y5 -0.00675 0.00388 0.00210
Y6 0.00632 0.00241 0.00428
Y7 -0.00024 -0.00111 -0.00064
Y8 0.00008 -0.00116 0.00093
Y9 -0.00060 0.00099 0.00180
Y10 -0.00130 -0.00079 -0.00102
Y11 -0.00226 0.00105 0.00046
Y12 0.00158 0.00027 -0.00047
Y13 0.00124 0.00045 0.00247
Y14 0.00076 -0.00196 0.00159
Y15 0.00764 0.00905 -0.06932
Y16 0.00361 0.00142 -0.00205
Y17 0.00910 -0.00848 0.00729
Y18 -0.00104 0.00039 0.00102
Y19 0.00684 -0.01086 0.00815
Y20 -0.01158 0.00983 0.02039
Y21 -0.01072 -0.00431 0.00552
Y22 0.00360 0.00277 0.00080
Y23 -0.00012 0.00090 0.00121
Y24 0.00013 0.00116 -0.00506
Sn1 -0.00107 0.00000 -0.00058
Sn2 -0.00592 0.00350 0.02215
Sn3 0.00186 -0.00032 0.00101
Sn4 -0.00067 0.00204 0.00146
Sn5 0.00008 0.00029 0.00112
Sn6 -0.00068 0.00029 -0.00353
Sn7 -0.00080 0.00062 0.00262
Sn8 0.00074 -0.00127 -0.00073

Y15 moved by 0.00590 0.00310 -0.01344; energy -147558.951902
Zn1 0.00205 -0.00239 0.00129
Zn2 -0.00129 0.01052 -0.00009
Y1 -0.00189 0.00253 -0.00075
Y2 0.00150 -0.00216 0.00176
Y3 0.00020 0.00011 0.00013
Y4 0.00131 -0.00049 -0.00040
Y5 0.00454 -0.00205 -0.00087
Y6 -0.00483 0.00014 -0.00694
Y7 -0.00004 -0.00092 -0.00128
Y8 -0.00080 -0.00280 0.00134
Y9 0.00088 0.00107 0.00019
Y10 -0.00320 -0.00225 -0.00175
Y11 -0.00118 -0.00009 -0.00017
Y12 0.00186 -0.00121 0.00018
Y13 -0.00281 -0.00309 0.00011
Y14 0.00160 0.00011 -0.00157
Y15 0.00056 -0.00902 0.06828
Y16 -0.00331 -0.00016 0.00154
Y17 -0.00934 0.00694 -0.00757
Y18 -0.00162 0.00218 0.00238
Y19 -0.00435 0.00835 -0.01144
Y20 0.00379 -0.00996 -0.02074
Y21 0.00807 0.00594 -0.00534
Y22 0.00087 0.00021 0.00197
Y23 0.00087 0.00308 -0.00348
Y24 0.00016 0.00029 0.00545
Sn1 -0.00048 0.00067 -0.00163
Sn2 0.00212 -0.00169 -0.02044
Sn3 0.00186 -0.00125 -0.00145
Sn4 -0.00077 0.00137 0.00042
Sn5 0.00146 -0.00096 0.00110
Sn6 0.00084 0.00035 -0.00345
Sn7 0.00066 -0.00126 0.00435
Sn8 0.00069 -0.00212 -0.00114

Y17 moved by 0.01500 -0.00001 0.00000; energy -147558.951853
Zn1 0.00115 -0.00101 0.00006
Zn2 -0.00308 0.00015 -0.00289
Y1 -0.00079 0.00017 -0.00013
Y2 0.00237 -0.00123 -0.00007
Y3 0.00051 -0.00070 0.00091
Y4 0.00132 -0.00096 -0.00149
Y5 0.00073 0.00110 0.00111
Y6 0.00013 0.00054 -0.00145
Y7 0.00291 -0.00261 -0.00004
Y8 0.00428 0.00052 0.00069
Y9 -0.00111 0.00135 0.00141
Y10 -0.00205 -0.00233 -0.00078
Y11 -0.00145 -0.00001 0.00018
Y12 0.00190 -0.00111 -0.00088
Y13 0.00612 0.00442 -0.01162
Y14 0.00453 0.00000 -0.00260
Y15 0.01224 -0.00654 0.01242
Y16 -0.00082 0.00120 -0.00125
Y17 -0.05494 0.00022 0.00111
Y18 -0.00280 0.00150 0.00037
Y19 0.00151 -0.00056 -0.00270
Y20 -0.00364 -0.00012 -0.00001
Y21 -0.00560 0.00130 0.00066
Y22 0.00233 0.00271 0.00317
Y23 0.00186 0.00142 -0.00114
Y24 0.00459 0.00079 0.00914
Sn1 -0.00103 0.00061 -0.00036
Sn2 0.01258 -0.01362 -0.00636
Sn3 0.00300 0.00001 -0.00106
Sn4 -0.00144 0.00234 0.00058
Sn5 0.00085 -0.00036 0.00117
Sn6 -0.00046 0.00146 -0.00453
Sn7 0.01350 0.01136 0.00802
Sn8 0.00084 -0.00199 -0.00165

Y17 moved by -0.01500 0.00001 0.00000; energy -147558.951813
Zn1 0.00209 -0.00105 0.00078
Zn2 -0.00020 0.00194 0.00201
Y1 -0.00251 0.00186 -0.00093
Y2 0.00093 -0.00074 0.00115
Y3 -0.00091 -0.00060 -0.00055
Y4 0.00094 -0.00086 0.00021
Y5 -0.00300 0.00074 0.00017
Y6 0.00138 0.00205 -0.00123
Y7 -0.00313 0.00053 -0.00182
Y8 -0.00504 -0.00458 0.00164
Y9 0.00139 0.00067 0.00052
Y10 -0.00247 -0.00068 -0.00199
Y11 -0.00201 0.00099 0.00012
Y12 0.00157 0.00015 0.00057
Y13 -0.00765 -0.00698 0.01412
Y14 -0.00210 -0.00187 0.00261
Y15 -0.00430 0.00648 -0.01244
Y16 0.00127 0.00010 0.00089
Y17 0.05475 -0.00269 -0.00191
Y18 0.00015 0.00115 0.00308
Y19 0.00117 -0.00208 -0.00070
Y20 -0.00425 0.00021 -0.00015
Y21 0.00315 0.00045 -0.00068
Y22 0.00214 0.00029 -0.00037
Y23 -0.00111 0.00260 -0.00107
Y24 -0.00444 0.00062 -0.00873
Sn1 -0.00050 0.00006 -0.00186
Sn2 -0.01681 0.01579 0.00701
Sn3 0.00074 -0.00157 0.00065
Sn4 0.00002 0.00101 0.00131
Sn5 0.00069 -0.00031 0.00105
Sn6 0.00063 -0.00088 -0.00242
Sn7 -0.01317 -0.01144 -0.00083
Sn8 0.00059 -0.00136 -0.00022

Y17 moved by -0.00285 0.01473 -0.00001; energy -147558.951749
Zn1 0.00177 -0.00045 -0.00013
Zn2 -0.00213 0.00186 -0.00001
Y1 -0.00082 0.00061 0.00002
Y2 0.00043 0.00197 0.00069
Y3 0.00010 0.00010 -0.00059
Y4 0.00073 -0.00062 -0.00140
Y5 -0.00173 0.00243 0.00019
Y6 0.00145 0.00246 -0.00112
Y7 -0.00008 0.00119 -0.00008
Y8 0.00007 0.00066 0.00372
Y9 0.00130 0.00155 0.00307
Y10 -0.00288 -0.00197 -0.00125
Y11 -0.00123 0.00141 0.00050
Y12 0.00238 0.00057 0.00051
Y13 0.00032 0.00177 -0.00102
Y14 0.00118 -0.00071 0.00203
Y15 -0.00141 0.00595 -0.01143
Y16 0.00115 0.00459 -0.00375
Y17 0.01195 -0.07308 0.00772
Y18 -0.00265 0.00787 0.01076
Y19 0.00128 -0.00247 -0.00220
Y20 -0.00394 0.00001 0.00044
Y21 0.00011 0.00061 -0.00189
Y22 0.00260 0.00111 0.00149
Y23 -0.00069 0.00239 -0.00146
Y24 -0.00065 0.00057 -0.00112
Sn1 -0.00075 0.00045 -0.00214
Sn2 -0.01741 0.01581 0.00771
Sn3 0.00165 -0.00100 -0.00111
Sn4 -0.00131 0.00387 0.00205
Sn5 0.00131 -0.00026 0.00150
Sn6 0.00015 0.01392 -0.01812
Sn7 0.00718 0.00826 0.00692
Sn8 0.00056 -0.00143 -0.00048

Y17 moved by 0.00285 -0.01473 0.00001; energy -147558.951643
Zn1 0.00147 -0.00163 0.00097
Zn2 -0.00112 0.00021 -0.00084
Y1 -0.00249 0.00141 -0.00110
Y2 0.00287 -0.00394 0.00039
Y3 -0.00052 -0.00139 0.00096
Y4 0.00154 -0.00121 0.00013
Y5 -0.00056 -0.00059 0.00108
Y6 0.00010 0.00011 -0.00152
Y7 -0.00003 -0.00349 -0.00188
Y8 -0.00088 -0.00475 -0.00150
Y9 -0.00101 0.00050 -0.00106
Y10 -0.00162 -0.00102 -0.00153
Y11 -0.00223 -0.00047 -0.00023
Y12 0.00110 -0.00151 -0.00080
Y13 -0.00186 -0.00440 0.00367
Y14 0.00123 -0.00112 -0.00206
Y15 0.00926 -0.00604 0.01131
Y16 -0.00071 -0.00288 0.00327
Y17 -0.01166 0.07163 -0.00850
Y18 -0.00004 -0.00536 -0.00756
Y19 0.00139 -0.00016 -0.00119
Y20 -0.00401 0.00010 -0.00054
Y21 -0.00250 0.00119 0.00185
Y22 0.00191 0.00188 0.00129
Y23 0.00143 0.00158 -0.00079
Y24 0.00091 0.00087 0.00143
Sn1 -0.00079 0.00022 -0.00008
Sn2 0.01289 -0.01366 -0.00698
Sn3 0.00212 -0.00057 0.00068
Sn4 -0.00012 -0.00052 -0.00016
Sn5 0.00023 -0.00043 0.00073
Sn6 -0.00009 -0.01387 0.01184
Sn7 -0.00705 -0.00876 0.00013
Sn8 0.00087 -0.00192 -0.00139

Y17 moved by -0.00590 -0.00310 0.01344; energy -147558.951729
Zn1 0.00163 -0.00158 0.00145
Zn2 -0.00151 0.00124 -0.00073
Y1 -0.00174 0.00174 -0.00045
Y2 0.00095 -0.00138 0.00068
Y3 -0.00017 -0.00148 0.00071
Y4 0.00082 -0.00164 0.00124
Y5 -0.00332 0.00008 0.00112
Y6 0.00097 0.00078 -0.00202
Y7 0.00056 -0.00050 -0.00144
Y8 -0.00381 -0.00153 0.00195
Y9 0.00079 0.00151 -0.00002
Y10 -0.00137 -0.00049 -0.00101
Y11 -0.00216 -0.00070 -0.00055
Y12 0.00225 -0.00038 -0.00017
Y13 -0.00989 -0.01158 0.01611
Y14 -0.00633 -0.00145 0.00544
Y15 0.00823 -0.00541 0.00585
Y16 0.00094 0.00193 0.00076
Y17 0.02257 0.02170 -0.05690
Y18 -0.00132 0.00786 0.01208
Y19 0.00108 -0.00189 -0.00135
Y20 -0.00588 0.00070 -0.00607
Y21 -0.00061 -0.00125 0.00017
Y22 0.00307 0.00039 0.00041
Y23 -0.00061 0.00351 -0.00081
Y24 0.00633 0.00113 0.00459
Sn1 -0.00073 0.00032 -0.00083
Sn2 -0.01003 0.01042 0.00459
Sn3 0.00144 -0.00135 -0.00012
Sn4 -0.00043 0.00140 0.00070
Sn5 0.00064 -0.00067 0.00089
Sn6 -0.00038 -0.01794 0.00950
Sn7 -0.00285 -0.00240 0.00424
Sn8 0.00089 -0.00109 -0.00004

Y17 moved by 0.00590 0.00310 -0.01344; energy -147558.951804
Zn1 0.00159 -0.00049 -0.00062
Zn2 -0.00176 0.00086 -0.00015
Y1 -0.00154 0.00025 -0.00060
Y2 0.00236 -0.00066 0.00039
Y3 -0.00025 0.00017 -0.00033
Y4 0.00144 -0.00022 -0.00250
Y5 0.00107 0.00174 0.00015
Y6 0.00054 0.00180 -0.00059
Y7 -0.00086 -0.00152 -0.00047
Y8 0.00313 -0.00235 0.00028
Y9 -0.00050 0.00050 0.00195
Y10 -0.00315 -0.00254 -0.00179
Y11 -0.00130 0.00165 0.00083
Y12 0.00123 -0.00056 -0.00012
Y13 0.00872 0.00924 -0.01387
Y14 0.00853 -0.00035 -0.00522
Y15 -0.00040 0.00534 -0.00577
Y16 -0.00053 -0.00061 -0.00113
Y17 -0.02274 -0.02277 0.05614
Y18 -0.00141 -0.00534 -0.00877
Y19 0.00161 -0.00072 -0.00207
Y20 -0.00198 -0.00060 0.00604
Y21 -0.00174 0.00306 -0.00019
Y22 0.00141 0.00263 0.00236
Y23 0.00136 0.00047 -0.00141
Y24 -0.00609 0.00037 -0.00426
Sn1 -0.00083 0.00036 -0.00137
Sn2 0.00611 -0.00867 -0.00419
Sn3 0.00231 -0.00022 -0.00031
Sn4 -0.00100 0.00196 0.00119
Sn5 0.00089 0.00000 0.00133
Sn6 0.00059 0.01772 -0.01586
Sn7 0.00269 0.00174 0.00275
Sn8 0.00053 -0.00225 -0.00182

Y18 moved by 0.01500 -0.00001 0.00000; energy -147558.951608
Zn1 0.00203 -0.00165 -0.00016
Zn2 0.02622 -0.00919 -0.00453
Y1 -0.00109 0.00102 -0.00278
Y2 0.00117 -0.00100 0.00190
Y3 -0.00082 -0.00115 0.00057
Y4 0.00137 -0.00330 -0.00087
Y5 0.00001 0.00166 0.00034
Y6 -0.00051 0.00150 -0.00055
Y7 0.00531 -0.00614 0.00496
Y8 0.00312 -0.00187 -0.00128
Y9 0.00035 0.00179 0.00164
Y10 -0.00217 -0.00130 -0.00062
Y11 0.00846 0.01413 0.00589
Y12 0.00537 -0.00654 -0.00179
Y13 0.00153 0.00598 0.00267
Y14 0.00156 -0.00001 -0.00174
Y15 0.00351 0.00127 0.00048
Y16 0.00009 -0.00060 -0.00053
Y17 -0.00162 -0.00240 -0.00125
Y18 -0.08383 0.01002 -0.00434
Y19 0.00204 -0.00159 -0.00057
Y20 -0.00471 -0.00617 0.00451
Y21 -0.00101 0.00050 -0.00117
Y22 0.02559 -0.00070 0.00038
Y23 0.00107 0.00148 -0.00184
Y24 0.00030 0.00072 -0.00004
Sn1 0.00098 0.00002 -0.00277
Sn2 -0.00189 0.00138 0.00057
Sn3 0.00179 -0.00050 -0.00016
Sn4 0.00069 0.00395 -0.00009
Sn5 0.00338 -0.00212 0.00253
Sn6 -0.00064 0.00125 -0.00378
Sn7 -0.00036 -0.00034 0.00395
Sn8 0.00271 -0.00011 0.00046

Y18 moved by -0.01500 0.00001 0.00000; energy -147558.951627
Zn1 0.00122 -0.00041 0.00103
Zn2 -0.03111 0.01195 0.00387
Y1 -0.00219 0.00100 0.00168
Y2 0.00211 -0.00100 -0.00077
Y3 0.00042 -0.00020 -0.00022
Y4 0.00092 0.00146 -0.00047
Y5 -0.00227 0.00014 0.00094
Y6 0.00203 0.00107 -0.00206
Y7 -0.00559 0.00401 -0.00674
Y8 -0.00395 -0.00217 0.00365
Y9 -0.00008 0.00025 0.00027
Y10 -0.00237 -0.00168 -0.00215
Y11 -0.01203 -0.01345 -0.00571
Y12 -0.00201 0.00552 0.00143
Y13 -0.00296 -0.00856 -0.00003
Y14 0.00084 -0.00180 0.00177
Y15 0.00436 -0.00136 -0.00040
Y16 0.00035 0.00191 0.00014
Y17 0.00134 0.00083 0.00070
Y18 0.08224 -0.00746 0.00747
Y19 0.00064 -0.00103 -0.00283
Y20 -0.00320 0.00616 -0.00447
Y21 -0.00139 0.00128 0.00114
Y22 -0.02022 0.00374 0.00240
Y23 -0.00032 0.00248 -0.00038
Y24 -0.00004 0.00077 0.00041
Sn1 -0.00254 0.00065 0.00052
Sn2 -0.00186 0.00017 -0.00012
Sn3 0.00197 -0.00105 -0.00028
Sn4 -0.00210 -0.00050 0.00190
Sn5 -0.00187 0.00140 -0.00029
Sn6 0.00076 -0.00060 -0.00318
Sn7 0.00021 -0.00031 0.00302
Sn8 -0.00133 -0.00320 -0.00224

Y18 moved by -0.00285 0.01473 -0.00001; energy -147558.951550
Zn1 0.00141 -0.00017 -0.00012
Zn2 -0.02149 0.00727 0.00123
Y1 -0.00173 0.00098 0.00043
Y2 0.00224 -0.00174 -0.00038
Y3 0.00049 -0.00107 -0.00020
Y4 -0.00101 0.00052 -0.00016
Y5 -0.00245 0.00156 0.00091
Y6 0.00054 0.00170 -0.00194
Y7 -0.00683 0.00212 -0.00713
Y8 0.00128 -0.00117 -0.00045
Y9 -0.00012 0.00143 0.00089
Y10 -0.00286 -0.00306 -0.00145
Y11 0.00907 0.00170 0.00312
Y12 -0.01142 0.01406 0.00615
Y13 0.00334 0.01042 0.00093
Y14 0.00100 -0.00062 0.00028
Y15 0.00662 -0.00200 -0.00027
Y16 0.00018 0.00346 0.00017
Y17 0.00031 0.00621 0.00888
Y18 0.02305 -0.08253 0.00227
Y19 0.00094 0.00102 -0.00078
Y20 -0.00867 0.01577 -0.01033
Y21 -0.00213 0.00067 0.00042
Y22 0.00277 0.00259 0.00150
Y23 0.00000 0.00332 -0.00104
Y24 0.00086 -0.00026 -0.00031
Sn1 -0.00081 0.00054 -0.00040
Sn2 -0.00236 0.00104 -0.00013
Sn3 0.00253 -0.00100 -0.00154
Sn4 0.00388 0.01610 -0.00706
Sn5 -0.00066 0.00037 0.00012
Sn6 -0.00029 -0.00060 -0.00346
Sn7 0.00039 0.00037 0.00418
Sn8 0.00191 0.00098 0.00568

Y18 moved by 0.00285 -0.01473 0.00001; energy -147558.951632
Zn1 0.00183 -0.00187 0.00095
Zn2 0.01778 -0.00516 -0.00202
Y1 -0.00156 0.00105 -0.00151
Y2 0.00102 -0.00027 0.00148
Y3 -0.00089 -0.00023 0.00057
Y4 0.00326 -0.00232 -0.00111
Y5 0.00019 0.00022 0.00035
Y6 0.00099 0.00087 -0.00070
Y7 0.00661 -0.00408 0.00528
Y8 -0.00195 -0.00272 0.00263
Y9 0.00038 0.00062 0.00102
Y10 -0.00166 0.00008 -0.00129
Y11 -0.01257 -0.00065 -0.00287
Y12 0.01502 -0.01534 -0.00675
Y13 -0.00460 -0.01268 0.00175
Y14 0.00138 -0.00121 -0.00027
Y15 0.00128 0.00187 0.00036
Y16 0.00027 -0.00215 -0.00054
Y17 -0.00060 -0.00769 -0.00915
Y18 -0.02556 0.08565 0.00115
Y19 0.00175 -0.00363 -0.00264
Y20 0.00066 -0.01552 0.01000
Y21 -0.00021 0.00114 -0.00044
Y22 0.00179 0.00039 0.00130
Y23 0.00075 0.00062 -0.00119
Y24 -0.00057 0.00175 0.00070
Sn1 -0.00073 0.00014 -0.00181
Sn2 -0.00141 0.00051 0.00059
Sn3 0.00123 -0.00057 0.00111
Sn4 -0.00547 -0.01362 0.00931
Sn5 0.00221 -0.00103 0.00211
Sn6 0.00043 0.00122 -0.00350
Sn7 -0.00053 -0.00099 0.00283
Sn8 -0.00051 -0.00440 -0.00768

Y18 moved by -0.00590 -0.00310 0.01344; energy -147558.951805
Zn1 0.00079 -0.00074 0.00114
Zn2 -0.01286 0.00516 0.00168
Y1 -0.00206 0.00206 0.00070
Y2 0.00211 -0.00104 -0.00062
Y3 -0.00197 0.00027 -0.00227
Y4 -0.00043 0.00032 0.00038
Y5 -0.00102 0.00042 0.00089
Y6 0.00196 0.00078 -0.00049
Y7 0.00535 -0.00286 0.00731
Y8 -0.00228 -0.00215 0.00536
Y9 -0.00083 0.00040 0.00125
Y10 -0.00285 -0.00184 -0.00180
Y11 -0.00205 -0.00188 -0.00461
Y12 -0.00056 0.00292 -0.00044
Y13 -0.00216 -0.00563 0.00149
Y14 0.00187 -0.00184 0.00196
Y15 0.00465 -0.00004 -0.00023
Y16 0.00032 0.00084 0.00057
Y17 -0.00081 0.00674 0.01015
Y18 0.02442 0.01480 -0.05334
Y19 0.00214 -0.00064 -0.00342
Y20 0.00156 -0.01439 0.00867
Y21 -0.00152 0.00172 0.00030
Y22 -0.00851 0.00264 0.00366
Y23 0.00065 0.00244 0.00072
Y24 -0.00099 0.00033 0.00020
Sn1 -0.00217 0.00084 -0.00021
Sn2 -0.00234 -0.00008 -0.00022
Sn3 0.00161 -0.00081 0.00164
Sn4 -0.00505 -0.01109 0.00646
Sn5 0.00049 -0.00069 0.00102
Sn6 0.00044 -0.00059 -0.00190
Sn7 0.00069 0.00038 0.00349
Sn8 0.00141 0.00324 0.01053

Y18 moved by 0.00590 0.00310 -0.01344; energy -147558.951748
Zn1 0.00245 -0.00134 -0.00030
Zn2 0.00948 -0.00301 -0.00258
Y1 -0.00121 -0.00005 -0.00183
Y2 0.00118 -0.00095 0.00170
Y3 0.00156 -0.00155 0.00265
Y4 0.00290 -0.00212 -0.00197
Y5 -0.00126 0.00137 0.00036
Y6 -0.00047 0.00180 -0.00211
Y7 -0.00553 0.00077 -0.00912
Y8 0.00126 -0.00194 -0.00282
Y9 0.00113 0.00165 0.00069
Y10 -0.00165 -0.00113 -0.00098
Y11 -0.00129 0.00293 0.00494
Y12 0.00392 -0.00374 0.00018
Y13 0.00068 0.00305 0.00120
Y14 0.00052 0.00004 -0.00193
Y15 0.00323 -0.00005 0.00034
Y16 0.00011 0.00044 -0.00094
Y17 0.00052 -0.00800 -0.01044
Y18 -0.02677 -0.01193 0.05669
Y19 0.00055 -0.00198 0.00002
Y20 -0.00968 0.01458 -0.00871
Y21 -0.00083 0.00010 -0.00033
Y22 0.01314 0.00035 -0.00081
Y23 0.00007 0.00153 -0.00295
Y24 0.00126 0.00115 0.00016
Sn1 0.00063 -0.00017 -0.00202
Sn2 -0.00142 0.00162 0.00067
Sn3 0.00214 -0.00074 -0.00212
Sn4 0.00356 0.01404 -0.00451
Sn5 0.00101 0.00000 0.00121
Sn6 -0.00029 0.00122 -0.00512
Sn7 -0.00084 -0.00103 0.00348
Sn8 -0.00007 -0.00689 -0.01270

Sn1 moved by 0.01500 -0.00001 0.00000; energy -147558.951366
Zn1 0.00219 0.00036 -0.00006
Zn2 -0.00069 0.00156 0.00023
Y1 0.00068 0.00125 -0.00038
Y2 0.00010 -0.00159 0.00185
Y3 0.01691 0.01306 -0.00525
Y4 0.01672 -0.01687 0.00328
Y5 -0.00080 0.00073 0.00129
Y6 0.00022 0.00121 -0.00153
Y7 0.00061 -0.00093 -0.00139
Y8 -0.00041 -0.00163 0.00211
Y9 0.01443 -0.00773 -0.00689
Y10 -0.00145 -0.00566 0.00135
Y11 0.01833 -0.00065 0.01820
Y12 0.01953 0.00704 -0.01662
Y13 -0.00031 -0.00163 0.00132
Y14 0.00075 -0.00058 0.00023
Y15 0.00408 -0.00025 -0.00027
Y16 0.00046 0.00089 -0.00060
Y17 -0.00040 -0.00077 -0.00027
Y18 0.00042 0.00160 0.00099
Y19 0.00396 -0.00226 -0.00104
Y20 -0.00328 0.00023 -0.00048
Y21 -0.00112 0.00130 0.00042
Y22 0.00480 -0.00082 -0.00098
Y23 0.01281 0.00971 0.00388
Y24 0.00021 0.00130 0.00022
Sn1 -0.11498 0.00364 -0.00136
Sn2 -0.00232 0.00064 -0.00042
Sn3 0.00251 -0.00075 0.00001
Sn4 0.00089 0.00120 0.00092
Sn5 0.00010 -0.00033 0.00116
Sn6 -0.00027 -0.00051 -0.00275
Sn7 0.00026 -0.00015 0.00365
Sn8 0.00503 -0.00262 -0.00082

Sn1 moved by -0.01500 0.00001 0.00000; energy -147558.951406
Zn1 0.00106 -0.00244 0.00088
Zn2 -0.00255 0.00053 -0.00108
Y1 -0.00395 0.00077 -0.00070
Y2 0.00323 -0.00043 -0.00067
Y3 -0.01690 -0.01374 0.00540
Y4 -0.01496 0.01584 -0.00473
Y5 -0.00146 0.00109 -0.00002
Y6 0.00131 0.00140 -0.00111
Y7 -0.00088 -0.00110 -0.00056
Y8 -0.00034 -0.00234 0.00014
Y9 -0.01367 0.00931 0.00840
Y10 -0.00313 0.00269 -0.00418
Y11 -0.02111 0.00157 -0.01706
Y12 -0.01663 -0.00835 0.01708
Y13 -0.00122 -0.00094 0.00133
Y14 0.00161 -0.00125 -0.00023
Y15 0.00384 0.00013 0.00036
Y16 -0.00005 0.00041 0.00024
Y17 0.00013 -0.00071 -0.00013
Y18 -0.00310 0.00100 0.00242
Y19 -0.00130 -0.00035 -0.00234
Y20 -0.00462 -0.00013 0.00039
Y21 -0.00126 0.00048 -0.00044
Y22 -0.00027 0.00380 0.00366
Y23 -0.01242 -0.00619 -0.00643
Y24 0.00005 0.00017 0.00017
Sn1 0.11327 -0.00305 -0.00134
Sn2 -0.00144 0.00093 0.00091
Sn3 0.00125 -0.00081 -0.00046
Sn4 -0.00232 0.00215 0.00097
Sn5 0.00143 -0.00035 0.00104
Sn6 0.00041 0.00114 -0.00421
Sn7 -0.00040 -0.00050 0.00334
Sn8 -0.00362 -0.00073 -0.00106

Sn1 moved by -0.00285 0.01473 -0.00001; energy -147558.951681
Zn1 0.00346 0.00036 -0.00008
Zn2 -0.00127 0.00148 0.00013
Y1 -0.00227 0.00029 -0.00076
Y2 0.00126 -0.00060 -0.00592
Y3 0.01144 0.01014 -0.00551
Y4 -0.02170 0.02079 -0.00768
Y5 -0.00145 0.00091 -0.00037
Y6 -0.00039 0.00266 -0.00082
Y7 -0.00080 -0.00052 -0.00025
Y8 0.00020 -0.00145 0.00057
Y9 -0.01172 0.00963 0.00944
Y10 -0.00450 0.01148 -0.00904
Y11 -0.00534 0.00070 -0.00348
Y12 0.00595 0.00167 -0.00450
Y13 -0.00042 -0.00079 0.00057
Y14 0.00189 0.00079 0.00054
Y15 0.00429 0.00027 -0.00004
Y16 0.00039 0.00054 0.00022
Y17 0.00019 -0.00056 -0.00004
Y18 -0.00198 0.00139 0.00229
Y19 -0.00088 -0.00075 -0.00287
Y20 -0.00451 -0.00094 0.00030
Y21 -0.00091 0.00074 0.00040
Y22 -0.00036 0.00549 0.00896
Y23 0.00428 0.00596 0.00193
Y24 0.00009 0.00071 -0.00017
Sn1 0.02428 -0.07517 0.01737
Sn2 -0.00190 0.00200 0.00282
Sn3 0.00171 -0.00064 -0.00122
Sn4 -0.00080 0.00197 0.00034
Sn5 0.00090 0.00010 -0.00074
Sn6 0.00027 0.00336 -0.00585
Sn7 0.00003 -0.00024 0.00445
Sn8 0.00057 -0.00177 -0.00100

Sn1 moved by 0.00285 -0.01473 0.00001; energy -147558.951622
Zn1 -0.00024 -0.00243 0.00092
Zn2 -0.00197 0.00058 -0.00097
Y1 -0.00101 0.00171 -0.00030
Y2 0.00205 -0.00147 0.00704
Y3 -0.01143 -0.01119 0.00574
Y4 0.02287 -0.02169 0.00611
Y5 -0.00079 0.00091 0.00166
Y6 0.00189 -0.00016 -0.00184
Y7 0.00050 -0.00153 -0.00168
Y8 -0.00093 -0.00252 0.00169
Y9 0.01247 -0.00782 -0.00785
Y10 0.00013 -0.01534 0.00679
Y11 0.00183 0.00035 0.00372
Y12 -0.00245 -0.00254 0.00414
Y13 -0.00109 -0.00179 0.00207
Y14 0.00052 -0.00256 -0.00052
Y15 0.00362 -0.00038 0.00013
Y16 0.00000 0.00076 -0.00056
Y17 -0.00045 -0.00091 -0.00034
Y18 -0.00069 0.00122 0.00111
Y19 0.00357 -0.00185 -0.00052
Y20 -0.00338 0.00105 -0.00040
Y21 -0.00147 0.00107 -0.00041
Y22 0.00485 -0.00238 -0.00589
Y23 -0.00372 -0.00207 -0.00430
Y24 0.00018 0.00076 0.00057
Sn1 -0.02557 0.07565 -0.01940
Sn2 -0.00186 -0.00044 -0.00242
Sn3 0.00204 -0.00092 0.00077
Sn4 -0.00063 0.00138 0.00153
Sn5 0.00063 -0.00077 0.00294
Sn6 -0.00015 -0.00267 -0.00117
Sn7 -0.00017 -0.00040 0.00252
Sn8 0.00085 -0.00160 -0.00086

Sn1 moved by -0.00590 -0.00310 0.01344; energy -147558.951277
Zn1 0.00001 -0.00257 0.00079
Zn2 -0.00091 0.00141 -0.00014
Y1 -0.00190 0.00035 0.00032
Y2 0.00333 -0.00712 0.02926
Y3 -0.01404 -0.01285 0.00645
Y4 0.00116 -0.00244 -0.00017
Y5 -0.00168 0.00223 0.00125
Y6 0.00150 0.00095 -0.00225
Y7 -0.00052 -0.00216 -0.00002
Y8 -0.00075 -0.00285 0.00196
Y9 -0.01061 0.00871 0.00814
Y10 -0.00102 -0.00986 0.00284
Y11 0.00869 -0.00126 0.00866
Y12 -0.02313 -0.00995 0.02140
Y13 -0.00114 -0.00127 0.00175
Y14 0.00107 -0.00074 -0.00059
Y15 0.00339 -0.00054 0.00042
Y16 0.00050 0.00173 0.00124
Y17 0.00059 -0.00156 0.00018
Y18 -0.00344 0.00151 0.00222
Y19 0.00191 -0.00166 -0.00143
Y20 -0.00347 0.00016 0.00036
Y21 -0.00170 0.00076 0.00030
Y22 -0.00005 0.00838 0.01129
Y23 -0.00016 0.00168 0.00049
Y24 0.00016 0.00086 0.00016
Sn1 0.04361 0.03148 -0.11097
Sn2 -0.00150 0.00201 0.00342
Sn3 0.00170 -0.00090 -0.00021
Sn4 -0.00135 0.00119 0.00425
Sn5 0.00109 -0.00211 0.00729
Sn6 0.00024 -0.00198 -0.00211
Sn7 -0.00051 -0.00040 0.00385
Sn8 -0.00107 -0.00120 -0.00040

Sn1 moved by 0.00590 0.00310 -0.01344; energy -147558.951372
Zn1 0.00326 0.00049 0.00003
Zn2 -0.00232 0.00067 -0.00071
Y1 -0.00139 0.00166 -0.00138
Y2 -0.00026 0.00543 -0.02984
Y3 0.01406 0.01206 -0.00608
Y4 0.00129 0.00048 -0.00105
Y5 -0.00059 -0.00039 0.00001
Y6 0.00004 0.00166 -0.00038
Y7 0.00027 0.00012 -0.00194
Y8 0.00001 -0.00113 0.00027
Y9 0.01122 -0.00700 -0.00639
Y10 -0.00341 0.00655 -0.00557
Y11 -0.01200 0.00224 -0.00832
Y12 0.02524 0.00845 -0.02062
Y13 -0.00040 -0.00130 0.00091
Y14 0.00131 -0.00110 0.00061
Y15 0.00452 0.00044 -0.00032
Y16 -0.00007 -0.00043 -0.00162
Y17 -0.00084 0.00010 -0.00057
Y18 0.00076 0.00109 0.00117
Y19 0.00073 -0.00094 -0.00198
Y20 -0.00444 -0.00007 -0.00046
Y21 -0.00069 0.00104 -0.00035
Y22 0.00453 -0.00501 -0.00811
Y23 0.00102 0.00236 -0.00268
Y24 0.00011 0.00062 0.00024
Sn1 -0.04490 -0.03078 0.10894
Sn2 -0.00226 -0.00048 -0.00296
Sn3 0.00206 -0.00065 -0.00022
Sn4 -0.00009 0.00217 -0.00238
Sn5 0.00046 0.00140 -0.00499
Sn6 -0.00011 0.00265 -0.00488
Sn7 0.00038 -0.00025 0.00314
Sn8 0.00251 -0.00215 -0.00149

Sn2 moved by 0.01500 -0.00001 0.00000; energy -147558.951551
Zn1 0.00118 -0.00050 -0.00002
Zn2 -0.00159 0.00122 -0.00008
Y1 0.00017 0.00073 -0.00062
Y2 0.00290 -0.00202 0.00060
Y3 0.00047 -0.00006 0.00045
Y4 0.00165 -0.00151 -0.00060
Y5 0.00418 -0.00208 0.00530
Y6 0.00029 0.00087 -0.00147
Y7 0.00106 -0.00065 -0.00056
Y8 -0.00073 -0.00202 0.00086
Y9 0.01210 0.00404 0.00990
Y10 -0.00236 -0.00151 -0.00127
Y11 -0.00159 0.00067 0.00067
Y12 0.00167 -0.00054 -0.00036
Y13 0.00164 -0.00137 0.00135
Y14 0.00271 0.00002 0.00009
Y15 0.00523 -0.00100 -0.00399
Y16 0.00617 0.00448 -0.00403
Y17 0.01479 -0.01364 -0.00579
Y18 -0.00135 0.00082 0.00106
Y19 0.00125 -0.00066 -0.00188
Y20 -0.00373 0.00013 0.00008
Y21 0.01233 0.01340 0.00596
Y22 0.00211 0.00171 0.00169
Y23 0.01340 -0.00163 -0.01344
Y24 0.00127 0.00071 0.00021
Sn1 -0.00121 0.00023 -0.00092
Sn2 -0.08112 0.00140 0.00715
Sn3 0.00120 -0.00083 -0.00097
Sn4 -0.00081 0.00221 0.00026
Sn5 0.00140 -0.00038 0.00118
Sn6 -0.00029 0.00027 -0.00347
Sn7 0.00480 -0.00055 0.00306
Sn8 0.00084 -0.00198 -0.00041

Sn2 moved by -0.01500 0.00001 0.00000; energy -147558.951747
Zn1 0.00204 -0.00158 0.00086
Zn2 -0.00165 0.00087 -0.00076
Y1 -0.00344 0.00129 -0.00045
Y2 0.00043 -0.00017 0.00046
Y3 -0.00088 -0.00123 -0.00010
Y4 0.00062 -0.00031 -0.00069
Y5 -0.00669 0.00415 -0.00432
Y6 0.00123 0.00171 -0.00117
Y7 -0.00133 -0.00139 -0.00138
Y8 -0.00001 -0.00190 0.00140
Y9 -0.01139 -0.00181 -0.00743
Y10 -0.00215 -0.00149 -0.00154
Y11 -0.00188 0.00030 -0.00037
Y12 0.00180 -0.00041 0.00008
Y13 -0.00314 -0.00122 0.00128
Y14 -0.00030 -0.00170 -0.00017
Y15 0.00259 0.00092 0.00425
Y16 -0.00543 -0.00287 0.00338
Y17 -0.01460 0.01155 0.00513
Y18 -0.00131 0.00180 0.00233
Y19 0.00143 -0.00195 -0.00151
Y20 -0.00417 -0.00003 -0.00015
Y21 -0.01516 -0.01221 -0.00628
Y22 0.00240 0.00127 0.00109
Y23 -0.01311 0.00578 0.01183
Y24 -0.00100 0.00075 0.00019
Sn1 -0.00032 0.00044 -0.00133
Sn2 0.07731 0.00047 -0.00679
Sn3 0.00253 -0.00074 0.00053
Sn4 -0.00062 0.00111 0.00163
Sn5 0.00013 -0.00029 0.00105
Sn6 0.00043 0.00035 -0.00349
Sn7 -0.00495 -0.00011 0.00390
Sn8 0.00060 -0.00136 -0.00146

Sn2 moved by -0.00285 0.01473 -0.00001; energy -147558.951636
Zn1 0.00187 -0.00087 0.00017
Zn2 -0.00210 0.00173 0.00056
Y1 -0.00255 0.00303 -0.00011
Y2 0.00167 0.02362 0.00514
Y3 0.00040 -0.00041 0.00024
Y4 0.00093 -0.00044 0.00010
Y5 -0.00563 0.00528 -0.00336
Y6 0.00058 0.00152 -0.00144
Y7 -0.00037 -0.00020 -0.00139
Y8 -0.00032 0.00005 0.00121
Y9 0.00128 0.00377 0.00249
Y10 -0.00275 -0.00236 -0.00197
Y11 -0.00139 0.00080 0.00034
Y12 0.00138 -0.00007 0.00060
Y13 -0.00129 -0.00178 0.00183
Y14 0.00044 0.00857 -0.01121
Y15 0.00412 0.00135 0.00413
Y16 0.00241 0.00434 -0.00200
Y17 -0.01696 0.01329 0.00755
Y18 -0.00074 0.00179 0.00124
Y19 0.00163 -0.00159 -0.00162
Y20 -0.00433 -0.00047 0.00018
Y21 0.00995 0.01030 0.00473
Y22 0.00191 0.00144 0.00151
Y23 -0.00593 0.00547 0.00530
Y24 0.00070 0.00068 -0.00010
Sn1 -0.00083 0.00155 0.00042
Sn2 0.01350 -0.08549 -0.01328
Sn3 0.00195 0.00024 -0.00029
Sn4 -0.00013 0.00486 -0.00150
Sn5 0.00068 -0.00019 0.00101
Sn6 -0.00008 0.00273 -0.00319
Sn7 -0.00055 -0.00102 0.00382
Sn8 0.00056 -0.00152 -0.00110

Sn2 moved by 0.00285 -0.01473 0.00001; energy -147558.951536
Zn1 0.00137 -0.00121 0.00067
Zn2 -0.00114 0.00036 -0.00143
Y1 -0.00074 -0.00104 -0.00097
Y2 0.00165 -0.02412 -0.00374
Y3 -0.00082 -0.00087 0.00010
Y4 0.00134 -0.00137 -0.00137
Y5 0.00312 -0.00333 0.00441
Y6 0.00094 0.00107 -0.00120
Y7 0.00010 -0.00183 -0.00056
Y8 -0.00041 -0.00400 0.00105
Y9 -0.00104 -0.00179 -0.00057
Y10 -0.00177 -0.00065 -0.00080
Y11 -0.00209 0.00015 -0.00004
Y12 0.00208 -0.00090 -0.00088
Y13 -0.00027 -0.00080 0.00082
Y14 0.00191 -0.01077 0.01175
Y15 0.00380 -0.00140 -0.00399
Y16 -0.00191 -0.00300 0.00157
Y17 0.01748 -0.01537 -0.00828
Y18 -0.00194 0.00084 0.00215
Y19 0.00105 -0.00103 -0.00178
Y20 -0.00358 0.00057 -0.00027
Y21 -0.01269 -0.00871 -0.00490
Y22 0.00262 0.00157 0.00129
Y23 0.00662 -0.00159 -0.00747
Y24 -0.00042 0.00080 0.00049
Sn1 -0.00071 -0.00087 -0.00265
Sn2 -0.01740 0.08662 0.01356
Sn3 0.00178 -0.00182 -0.00015
Sn4 -0.00130 -0.00147 0.00336
Sn5 0.00086 -0.00050 0.00121
Sn6 0.00022 -0.00210 -0.00377
Sn7 0.00042 0.00039 0.00318
Sn8 0.00088 -0.00184 -0.00079

Sn2 moved by -0.00590 -0.00310 0.01344; energy -147558.951748
Zn1 0.00176 -0.00168 0.00196
Zn2 -0.00117 0.00176 0.00040
Y1 -0.00240 0.00097 -0.00102
Y2 0.00087 -0.00190 -0.00121
Y3 -0.00046 -0.00059 0.00020
Y4 0.00136 -0.00133 -0.00044
Y5 -0.00094 -0.00054 0.00304
Y6 0.00214 0.00228 0.00027
Y7 -0.00019 -0.00131 -0.00083
Y8 -0.00052 -0.00174 0.00175
Y9 0.00389 0.00207 0.00420
Y10 -0.00238 -0.00141 0.00023
Y11 -0.00259 0.00050 -0.00068
Y12 0.00317 -0.00015 -0.00137
Y13 -0.00369 0.00004 0.00203
Y14 0.00116 -0.01396 0.00893
Y15 0.00313 0.00382 0.02243
Y16 -0.00594 -0.00418 0.00569
Y17 -0.00883 0.00717 0.00358
Y18 -0.00114 0.00116 0.00170
Y19 0.00137 -0.00272 -0.00001
Y20 -0.00501 0.00048 0.00072
Y21 -0.00392 -0.00155 -0.00031
Y22 0.00179 0.00164 0.00175
Y23 -0.01556 0.00691 0.01456
Y24 -0.00124 -0.00021 -0.00020
Sn1 -0.00116 0.00242 0.00193
Sn2 0.03557 0.00775 -0.07492
Sn3 0.00146 -0.00118 0.00040
Sn4 -0.00103 -0.00212 0.00359
Sn5 0.00072 -0.00122 0.00100
Sn6 0.00102 -0.00040 -0.00297
Sn7 -0.00178 -0.00006 0.00423
Sn8 0.00051 -0.00072 -0.00064

Sn2 moved by 0.00590 0.00310 -0.01344; energy -147558.951484
Zn1 0.00146 -0.00040 -0.00110
Zn2 -0.00207 0.00030 -0.00124
Y1 -0.00088 0.00105 -0.00004
Y2 0.00242 -0.00024 0.00229
Y3 0.00004 -0.00071 0.00015
Y4 0.00090 -0.00049 -0.00083
Y5 -0.00138 0.00241 -0.00177
Y6 -0.00062 0.00029 -0.00291
Y7 -0.00008 -0.00070 -0.00111
Y8 -0.00021 -0.00221 0.00050
Y9 -0.00359 -0.00002 -0.00224
Y10 -0.00215 -0.00160 -0.00308
Y11 -0.00088 0.00045 0.00098
Y12 0.00029 -0.00080 0.00110
Y13 0.00222 -0.00264 0.00059
Y14 0.00127 0.01154 -0.00847
Y15 0.00477 -0.00419 -0.02362
Y16 0.00685 0.00584 -0.00639
Y17 0.00863 -0.00879 -0.00391
Y18 -0.00153 0.00147 0.00170
Y19 0.00131 0.00011 -0.00340
Y20 -0.00291 -0.00036 -0.00079
Y21 0.00159 0.00340 0.00028
Y22 0.00272 0.00136 0.00103
Y23 0.01544 -0.00262 -0.01604
Y24 0.00151 0.00167 0.00061
Sn1 -0.00038 -0.00172 -0.00415
Sn2 -0.03913 -0.00591 0.07575
Sn3 0.00226 -0.00039 -0.00085
Sn4 -0.00039 0.00550 -0.00175
Sn5 0.00081 0.00054 0.00121
Sn6 -0.00086 0.00103 -0.00401
Sn7 0.00163 -0.00058 0.00274
Sn8 0.00092 -0.00262 -0.00124

Sn4 moved by 0.01500 -0.00001 0.00000; energy -147558.951477
Zn1 0.00238 -0.00198 -0.00040
Zn2 -0.00131 -0.00032 0.00001
Y1 0.00084 0.00068 -0.00090
Y2 0.00032 -0.00077 -0.00102
Y3 0.00016 -0.00074 0.00071
Y4 0.00112 -0.00067 -0.00079
Y5 0.01490 0.01440 -0.00404
Y6 0.00070 0.00185 -0.00146
Y7 0.00901 0.00390 0.00395
Y8 0.00964 -0.00878 -0.00324
Y9 0.00049 0.00097 0.00132
Y10 -0.00056 -0.00140 -0.00090
Y11 0.01220 -0.00684 0.01325
Y12 0.02247 0.00203 -0.01882
Y13 -0.00075 -0.00168 0.00137
Y14 0.00111 -0.00084 -0.00011
Y15 0.00438 0.00040 0.00040
Y16 0.01487 -0.00972 0.00487
Y17 -0.00087 -0.00148 -0.00036
Y18 0.00003 0.00629 -0.00128
Y19 0.00337 0.00032 0.00043
Y20 -0.00352 0.00047 0.00027
Y21 -0.00096 0.00123 -0.00007
Y22 0.00428 0.00262 0.00068
Y23 0.00026 0.00149 -0.00197
Y24 0.00026 0.00061 0.00042
Sn1 0.00084 0.00057 -0.00107
Sn2 -0.00197 0.00136 -0.00005
Sn3 0.00199 -0.00092 -0.00044
Sn4 -0.10198 -0.00168 0.00909
Sn5 0.00508 0.00035 0.00116
Sn6 -0.00016 0.00033 -0.00309
Sn7 0.00087 -0.00033 0.00310
Sn8 0.00053 -0.00171 -0.00100

Sn4 moved by -0.01500 0.00001 0.00000; energy -147558.951488
Zn1 0.00085 -0.00010 0.00124
Zn2 -0.00192 0.00240 -0.00084
Y1 -0.00412 0.00131 -0.00017
Y2 0.00301 -0.00120 0.00194
Y3 -0.00057 -0.00055 -0.00035
Y4 0.00115 -0.00114 -0.00049
Y5 -0.01776 -0.01330 0.00552
Y6 0.00083 0.00073 -0.00118
Y7 -0.00894 -0.00560 -0.00560
Y8 -0.01063 0.00521 0.00574
Y9 -0.00021 0.00105 0.00062
Y10 -0.00394 -0.00158 -0.00189
Y11 -0.01618 0.00813 -0.01356
Y12 -0.01828 -0.00288 0.01766
Y13 -0.00076 -0.00091 0.00127
Y14 0.00127 -0.00095 0.00013
Y15 0.00354 -0.00054 -0.00030
Y16 -0.01397 0.01046 -0.00498
Y17 0.00060 0.00001 -0.00002
Y18 -0.00277 -0.00376 0.00477
Y19 -0.00068 -0.00293 -0.00375
Y20 -0.00438 -0.00036 -0.00036
Y21 -0.00142 0.00058 0.00006
Y22 0.00021 0.00038 0.00210
Y23 0.00048 0.00247 -0.00027
Y24 0.00002 0.00088 -0.00003
Sn1 -0.00237 0.00012 -0.00117
Sn2 -0.00178 0.00022 0.00048
Sn3 0.00176 -0.00064 -0.00001
Sn4 0.10036 0.00521 -0.00672
Sn5 -0.00356 -0.00103 0.00105
Sn6 0.00029 0.00030 -0.00392
Sn7 -0.00100 -0.00031 0.00388
Sn8 0.00090 -0.00165 -0.00084

Sn4 moved by -0.00285 0.01473 -0.00001; energy -147558.951746
Zn1 0.00095 -0.00041 0.00116
Zn2 -0.00307 0.00361 -0.00111
Y1 -0.00201 0.00057 -0.00062
Y2 0.00238 -0.00216 -0.00592
Y3 -0.00053 -0.00070 0.00084
Y4 0.00146 -0.00118 -0.00097
Y5 0.01112 0.01156 -0.00385
Y6 0.00041 0.00177 -0.00158
Y7 0.00373 0.00417 0.00240
Y8 -0.00708 0.00509 0.00614
Y9 0.00087 0.00151 0.00151
Y10 -0.00210 -0.00133 -0.00056
Y11 -0.01084 0.00563 -0.00888
Y12 0.00023 -0.00005 0.00178
Y13 -0.00056 -0.00040 0.00223
Y14 0.00125 -0.00062 0.00051
Y15 0.00418 -0.00505 -0.00065
Y16 -0.01361 0.01091 -0.00557
Y17 0.00067 0.00171 0.00036
Y18 0.00068 0.01609 -0.00726
Y19 0.00245 0.00133 0.00473
Y20 -0.00486 -0.00021 -0.00005
Y21 -0.00221 0.00038 -0.00100
Y22 0.00405 0.00217 0.00096
Y23 -0.00088 0.00271 -0.00065
Y24 -0.00020 0.00094 0.00070
Sn1 -0.00154 0.00050 -0.00182
Sn2 -0.00132 0.00393 -0.00290
Sn3 0.00154 -0.00065 0.00075
Sn4 0.01514 -0.06192 0.01999
Sn5 -0.00098 -0.00073 0.00114
Sn6 0.00023 0.00161 -0.00172
Sn7 -0.00026 0.00017 0.00275
Sn8 0.00072 -0.00095 -0.00285

Sn4 moved by 0.00285 -0.01473 0.00001; energy -147558.951761
Zn1 0.00229 -0.00168 -0.00033
Zn2 -0.00019 -0.00152 0.00027
Y1 -0.00127 0.00143 -0.00047
Y2 0.00090 0.00023 0.00694
Y3 0.00009 -0.00059 -0.00050
Y4 0.00082 -0.00063 -0.00031
Y5 -0.01367 -0.00992 0.00518
Y6 0.00111 0.00080 -0.00108
Y7 -0.00386 -0.00616 -0.00423
Y8 0.00591 -0.00870 -0.00359
Y9 -0.00062 0.00053 0.00043
Y10 -0.00240 -0.00167 -0.00222
Y11 0.00715 -0.00470 0.00899
Y12 0.00312 -0.00093 -0.00193
Y13 -0.00095 -0.00219 0.00040
Y14 0.00114 -0.00119 -0.00049
Y15 0.00373 0.00496 0.00075
Y16 0.01465 -0.01008 0.00541
Y17 -0.00092 -0.00322 -0.00074
Y18 -0.00318 -0.01257 0.01016
Y19 0.00018 -0.00401 -0.00826
Y20 -0.00303 0.00030 -0.00005
Y21 -0.00017 0.00142 0.00098
Y22 0.00046 0.00082 0.00181
Y23 0.00165 0.00125 -0.00162
Y24 0.00047 0.00052 -0.00029
Sn1 0.00000 0.00018 -0.00041
Sn2 -0.00244 -0.00239 0.00337
Sn3 0.00220 -0.00091 -0.00119
Sn4 -0.01644 0.06474 -0.01807
Sn5 0.00252 0.00006 0.00107
Sn6 -0.00009 -0.00097 -0.00522
Sn7 0.00013 -0.00081 0.00422
Sn8 0.00071 -0.00241 0.00101

Sn4 moved by -0.00590 -0.00310 0.01344; energy -147558.951329
Zn1 0.00020 -0.00009 0.00147
Zn2 -0.00071 0.00060 -0.00054
Y1 -0.00328 0.00089 0.00105
Y2 0.00101 -0.00788 0.03942
Y3 -0.00073 0.00004 0.00116
Y4 0.00126 -0.00021 0.00043
Y5 -0.01349 -0.01101 0.00397
Y6 0.00112 0.00192 -0.00128
Y7 -0.00091 -0.00109 0.00063
Y8 -0.00837 0.00311 0.00618
Y9 0.00013 0.00008 0.00162
Y10 -0.00174 -0.00119 -0.00140
Y11 0.00603 -0.00223 0.00567
Y12 -0.02462 -0.00386 0.02185
Y13 -0.00117 -0.00163 0.00130
Y14 0.00134 -0.00155 0.00029
Y15 0.00343 0.00022 0.00030
Y16 0.00177 0.00002 0.00110
Y17 -0.00032 0.00003 -0.00040
Y18 -0.00325 -0.01128 0.00814
Y19 0.00138 0.00362 0.00946
Y20 -0.00406 -0.00052 -0.00012
Y21 -0.00057 0.00138 0.00031
Y22 0.00019 0.00044 0.00199
Y23 0.00083 0.00147 0.00001
Y24 -0.00049 0.00104 0.00067
Sn1 -0.00132 -0.00034 0.00220
Sn2 -0.00257 -0.00247 0.00286
Sn3 0.00237 -0.00080 0.00016
Sn4 0.04669 0.03523 -0.11768
Sn5 -0.00063 -0.00060 0.00166
Sn6 0.00025 0.00092 -0.00138
Sn7 -0.00050 -0.00067 0.00371
Sn8 0.00071 -0.00357 0.00522

Sn4 moved by 0.00590 0.00310 -0.01344; energy -147558.951178
Zn1 0.00302 -0.00200 -0.00061
Zn2 -0.00251 0.00148 -0.00029
Y1 -0.00002 0.00111 -0.00213
Y2 0.00237 0.00556 -0.03628
Y3 0.00032 -0.00134 -0.00079
Y4 0.00100 -0.00162 -0.00169
Y5 0.01082 0.01243 -0.00275
Y6 0.00041 0.00067 -0.00137
Y7 0.00051 -0.00102 -0.00260
Y8 0.00748 -0.00684 -0.00389
Y9 0.00014 0.00197 0.00035
Y10 -0.00277 -0.00181 -0.00138
Y11 -0.00967 0.00324 -0.00542
Y12 0.02955 0.00302 -0.02332
Y13 -0.00036 -0.00095 0.00134
Y14 0.00103 -0.00026 -0.00026
Y15 0.00448 -0.00037 -0.00022
Y16 -0.00143 0.00133 -0.00150
Y17 0.00003 -0.00147 0.00001
Y18 0.00058 0.01439 -0.00481
Y19 0.00119 -0.00652 -0.01321
Y20 -0.00385 0.00062 0.00004
Y21 -0.00180 0.00043 -0.00032
Y22 0.00430 0.00255 0.00081
Y23 -0.00008 0.00251 -0.00224
Y24 0.00075 0.00043 -0.00028
Sn1 -0.00021 0.00101 -0.00441
Sn2 -0.00119 0.00402 -0.00242
Sn3 0.00139 -0.00076 -0.00061
Sn4 -0.04862 -0.03174 0.11923
Sn5 0.00217 -0.00008 0.00056
Sn6 -0.00011 -0.00027 -0.00562
Sn7 0.00036 0.00003 0.00327
Sn8 0.00071 0.00025 -0.00720

Sn6 moved by 0.01500 -0.00001 0.00000; energy -147558.951567
Zn1 0.00201 -0.00070 0.00025
Zn2 -0.00198 0.00053 -0.00016
Y1 0.00075 0.00055 -0.00049
Y2 0.00316 0.00020 0.00088
Y3 0.01451 -0.01308 0.01083
Y4 0.01140 0.00633 -0.00860
Y5 -0.00062 0.00144 0.00056
Y6 0.00346 0.00233 0.00057
Y7 0.01248 -0.00447 -0.00987
Y8 0.01050 0.00138 0.01080
Y9 0.00009 0.00050 0.00035
Y10 -0.00273 -0.00189 -0.00256
Y11 -0.00138 0.00077 0.00032
Y12 0.00164 -0.00044 -0.00055
Y13 -0.00058 -0.00143 0.00116
Y14 0.01520 -0.01210 -0.00562
Y15 0.00434 -0.00014 -0.00066
Y16 0.00068 0.00024 -0.00021
Y17 -0.00069 -0.00079 -0.00092
Y18 -0.00204 0.00080 0.00168
Y19 0.00105 -0.00090 -0.00088
Y20 -0.00177 -0.00009 0.00005
Y21 -0.00022 0.00059 0.00010
Y22 0.00199 0.00138 0.00131
Y23 0.00089 0.00170 -0.00105
Y24 0.01370 0.01085 0.00533
Sn1 -0.00111 0.00050 -0.00104
Sn2 -0.00224 0.00057 0.00106
Sn3 0.00675 -0.00033 0.00013
Sn4 -0.00094 0.00180 0.00108
Sn5 0.00110 -0.00017 0.00080
Sn6 -0.09027 0.00588 -0.00683
Sn7 -0.00078 -0.00011 0.00318
Sn8 0.00165 -0.00170 -0.00101

Sn6 moved by -0.01500 0.00001 0.00000; energy -147558.951566
Zn1 0.00123 -0.00137 0.00059
Zn2 -0.00125 0.00155 -0.00068
Y1 -0.00403 0.00146 -0.00059
Y2 0.00015 -0.00212 0.00021
Y3 -0.01444 0.01121 -0.00997
Y4 -0.00949 -0.00850 0.00775
Y5 -0.00163 0.00038 0.00073
Y6 -0.00197 0.00023 -0.00329
Y7 -0.01237 0.00223 0.00744
Y8 -0.01160 -0.00551 -0.00907
Y9 0.00017 0.00155 0.00159
Y10 -0.00178 -0.00112 -0.00022
Y11 -0.00209 0.00020 -0.00003
Y12 0.00183 -0.00052 0.00024
Y13 -0.00094 -0.00116 0.00149
Y14 -0.01329 0.01092 0.00591
Y15 0.00358 0.00004 0.00075
Y16 -0.00027 0.00103 -0.00015
Y17 0.00040 -0.00080 0.00062
Y18 -0.00063 0.00181 0.00172
Y19 0.00162 -0.00173 -0.00253
Y20 -0.00613 0.00020 -0.00017
Y21 -0.00216 0.00120 -0.00013
Y22 0.00254 0.00162 0.00145
Y23 -0.00015 0.00226 -0.00120
Y24 -0.01296 -0.00881 -0.00473
Sn1 -0.00043 0.00020 -0.00120
Sn2 -0.00151 0.00101 -0.00062
Sn3 -0.00300 -0.00123 -0.00055
Sn4 -0.00049 0.00156 0.00081
Sn5 0.00044 -0.00050 0.00142
Sn6 0.09024 -0.00511 -0.00051
Sn7 0.00064 -0.00052 0.00379
Sn8 -0.00022 -0.00166 -0.00087

Sn6 moved by -0.00285 0.01473 -0.00001; energy -147558.951690
Zn1 0.00172 -0.00097 0.00082
Zn2 -0.00147 0.00143 -0.00025
Y1 -0.00179 0.00263 -0.00021
Y2 0.00144 0.00925 0.00211
Y3 -0.01350 0.01146 -0.00901
Y4 0.00644 0.00465 -0.00386
Y5 -0.00116 0.00099 0.00155
Y6 0.00002 0.00294 -0.00083
Y7 -0.00711 0.00272 0.00396
Y8 0.00163 -0.00101 0.00229
Y9 0.00018 0.00261 0.00112
Y10 -0.00163 -0.00037 -0.00048
Y11 -0.00147 0.00075 0.00053
Y12 0.00106 -0.00073 -0.00011
Y13 -0.00114 -0.00085 0.00135
Y14 -0.01444 0.01324 0.00781
Y15 0.00380 -0.00021 0.00008
Y16 -0.00023 0.00122 0.00039
Y17 0.00116 0.01365 -0.01617
Y18 -0.00030 0.00067 0.00093
Y19 0.00138 -0.00071 -0.00093
Y20 -0.00474 -0.00056 0.00065
Y21 -0.00190 0.00156 -0.00144
Y22 0.00189 0.00131 0.00098
Y23 0.00037 0.00255 -0.00154
Y24 0.00891 0.00963 0.00438
Sn1 -0.00151 0.00315 -0.00335
Sn2 -0.00186 0.00324 -0.00019
Sn3 0.00074 -0.00161 -0.00029
Sn4 -0.00066 0.00294 0.00186
Sn5 0.00088 -0.00025 0.00119
Sn6 0.02248 -0.08470 0.00471
Sn7 0.00028 0.00059 0.00315
Sn8 0.00053 -0.00119 -0.00120

Sn6 moved by 0.00285 -0.01473 0.00001; energy -147558.951480
Zn1 0.00151 -0.00110 0.00003
Zn2 -0.00176 0.00064 -0.00058
Y1 -0.00149 -0.00062 -0.00086
Y2 0.00177 -0.01213 -0.00127
Y3 0.01367 -0.01306 0.00982
Y4 -0.00428 -0.00646 0.00268
Y5 -0.00108 0.00083 -0.00027
Y6 0.00151 -0.00037 -0.00177
Y7 0.00696 -0.00474 -0.00604
Y8 -0.00233 -0.00292 0.00002
Y9 0.00009 -0.00061 0.00084
Y10 -0.00288 -0.00264 -0.00227
Y11 -0.00201 0.00020 -0.00025
Y12 0.00241 -0.00023 -0.00020
Y13 -0.00039 -0.00173 0.00131
Y14 0.01606 -0.01443 -0.00749
Y15 0.00412 0.00010 0.00003
Y16 0.00065 0.00005 -0.00075
Y17 -0.00138 -0.01458 0.01510
Y18 -0.00238 0.00194 0.00245
Y19 0.00130 -0.00190 -0.00246
Y20 -0.00320 0.00066 -0.00075
Y21 -0.00048 0.00024 0.00143
Y22 0.00262 0.00168 0.00179
Y23 0.00037 0.00140 -0.00071
Y24 -0.00840 -0.00798 -0.00392
Sn1 -0.00002 -0.00251 0.00115
Sn2 -0.00192 -0.00167 0.00062
Sn3 0.00303 0.00005 -0.00018
Sn4 -0.00078 0.00040 0.00000
Sn5 0.00066 -0.00042 0.00104
Sn6 -0.02251 0.08530 -0.01170
Sn7 -0.00040 -0.00121 0.00383
Sn8 0.00091 -0.00217 -0.00067

Sn6 moved by -0.00590 -0.00310 0.01344; energy -147558.951612
Zn1 0.00142 -0.00128 0.00093
Zn2 -0.00189 0.00083 0.00010
Y1 -0.00292 0.00112 -0.00122
Y2 0.00136 -0.00082 0.00064
Y3 0.00603 -0.00585 0.00481
Y4 -0.01075 -0.01040 0.00954
Y5 -0.00106 0.00095 0.00096
Y6 -0.00083 0.00197 0.00297
Y7 -0.01288 0.00315 0.00862
Y8 0.00389 0.00020 0.00626
Y9 -0.00029 0.00113 0.00160
Y10 -0.00224 -0.00087 -0.00071
Y11 -0.00317 0.00045 -0.00112
Y12 0.00263 -0.00068 -0.00057
Y13 -0.00197 -0.00087 0.00277
Y14 -0.00675 0.00567 0.00396
Y15 0.00428 -0.00038 0.00043
Y16 -0.00034 0.00034 -0.00041
Y17 -0.00115 -0.01716 0.01223
Y18 -0.00152 0.00163 0.00339
Y19 0.00187 -0.00092 -0.00188
Y20 -0.00320 0.00036 -0.00042
Y21 -0.00094 -0.00014 0.00018
Y22 0.00308 0.00061 0.00343
Y23 0.00063 0.00205 -0.00085
Y24 -0.00352 -0.00152 0.00052
Sn1 0.00019 -0.00235 0.00055
Sn2 -0.00173 0.00063 0.00053
Sn3 -0.00038 -0.00058 0.00028
Sn4 -0.00026 0.00302 0.00335
Sn5 0.00073 0.00048 0.00185
Sn6 0.03177 0.02268 -0.06598
Sn7 -0.00010 -0.00095 0.00422
Sn8 0.00000 -0.00251 -0.00096

Sn6 moved by 0.00590 0.00310 -0.01344; energy -147558.951775
Zn1 0.00182 -0.00080 -0.00010
Zn2 -0.00135 0.00124 -0.00095
Y1 -0.00035 0.00087 0.00015
Y2 0.00194 -0.00114 0.00047
Y3 -0.00639 0.00450 -0.00446
Y4 0.01227 0.00798 -0.01030
Y5 -0.00120 0.00088 0.00033
Y6 0.00242 0.00075 -0.00523
Y7 0.01330 -0.00551 -0.01115
Y8 -0.00471 -0.00418 -0.00403
Y9 0.00055 0.00092 0.00035
Y10 -0.00229 -0.00212 -0.00207
Y11 -0.00030 0.00050 0.00140
Y12 0.00084 -0.00027 0.00027
Y13 0.00043 -0.00171 -0.00010
Y14 0.00899 -0.00730 -0.00399
Y15 0.00363 0.00027 -0.00032
Y16 0.00075 0.00095 0.00005
Y17 0.00081 0.01648 -0.01316
Y18 -0.00116 0.00099 0.00008
Y19 0.00082 -0.00170 -0.00154
Y20 -0.00470 -0.00025 0.00031
Y21 -0.00143 0.00193 -0.00020
Y22 0.00144 0.00239 -0.00066
Y23 0.00012 0.00191 -0.00140
Y24 0.00376 0.00297 -0.00013
Sn1 -0.00172 0.00299 -0.00275
Sn2 -0.00205 0.00095 -0.00008
Sn3 0.00412 -0.00097 -0.00070
Sn4 -0.00117 0.00031 -0.00148
Sn5 0.00080 -0.00116 0.00036
Sn6 -0.03140 -0.02216 0.05916
Sn7 -0.00002 0.00033 0.00277
Sn8 0.00143 -0.00083 -0.00092
```

The force constants are Φ(iα, jβ) = −ΔF(jβ)/Δu(iα), with the forces at rest taken off. In the first cell the force on Zn1 changes by -0.06777 eV/Å along its shift, so its spring that way is 0.06777/0.015 = 4.518 eV/Å² from this one sense. The two senses are averaged, and symmetry supplies the other atoms.

An exact Φ is symmetric, and each row sums to zero over the atoms, since moving the whole crystal costs nothing. The raw one is asymmetric by 7.3e-05 eV/Å² in root mean square and 0.0013 at most, and its sums miss zero by up to 5.5e-05. Both faults were taken out. That repair, weighted by the masses and applied to a mode's eigenvector, measures the mode's noise, which is taken as no less than the root-mean-square asymmetry divided by the mode's mean mass, weighted by the squared displacements. For the lowest mode its size is 2.58e-06 eV/Å²/amu, which is worth 521.47 × √2.58e-06 = 0.8 cm⁻¹. A mode whose frequency is under its own noise can't be told from zero.

Each site's own block of Φ gives the springs that hold it when all other atoms stand still, and the frequencies at which it would rattle alone:

| Site | Atoms | Principal springs (eV/Å²) | Lone frequencies (cm⁻¹) |
| --- | --- | --- | --- |
| Zn1 | 2 | 1.49 4.41 5.79 | 79 135 155 |
| Y1 | 2 | 3.44 4.67 7.53 | 103 119 152 |
| Y3 | 2 | 3.11 5.37 5.52 | 98 128 130 |
| Y4 | 2 | 2.74 5.03 5.36 | 92 124 128 |
| Y6 | 2 | 2.97 3.23 4.44 | 95 99 117 |
| Y7 | 2 | 3.41 4.75 5.10 | 102 120 125 |
| Y8 | 2 | 3.80 4.24 5.25 | 108 114 127 |
| Y10 | 2 | 3.63 4.40 6.04 | 105 116 136 |
| Y11 | 2 | 4.78 6.04 6.86 | 121 136 145 |
| Y14 | 2 | 3.22 3.54 4.76 | 99 104 121 |
| Y15 | 2 | 2.67 5.30 6.39 | 90 127 140 |
| Y17 | 2 | 3.56 3.84 5.18 | 104 108 126 |
| Y18 | 2 | 4.13 5.10 6.18 | 112 125 137 |
| Sn1 | 2 | 4.59 7.61 8.37 | 103 132 138 |
| Sn2 | 2 | 4.68 5.40 6.63 | 104 111 123 |
| Sn4 | 2 | 3.90 6.59 8.86 | 95 123 142 |
| Sn6 | 2 | 4.42 5.54 6.38 | 101 113 121 |

### The modes

Dividing Φ by the square roots of the two masses gives the dynamical matrix, whose eigenvalues are the squared frequencies. Three are the crystal's rigid translations, which leaves 99 optical modes. The matrix was first split by the point group's representations, so that each mode has a label however close two frequencies lie. By symmetry the optical modes are 51Ag, allowed in Raman spectra alone; 48Au, allowed in infrared spectra alone.

For the highest mode the eigenvalue is 0.1359 eV/Å²/amu, and 521.47 × √0.1359 = 192.2 cm⁻¹. The number of atoms that take part is the inverse of the sum of the squares of their shares of the kinetic energy.

| Mode | cm⁻¹ | THz | Symmetry | Allowed in | Atoms taking part | Kinetic energy and motion |
| --- | --- | --- | --- | --- | --- | --- |
| 1 | 34.2 | 1.03 | Ag | Raman | 12.3 | Y 85% |
| 2 | 40.2 | 1.21 | Au | infrared | 11.0 | Y 80% |
| 3 | 48.2 | 1.45 | Ag | Raman | 26.6 | Y 73%, Sn 17% |
| 4 | 51.8 | 1.55 | Au | infrared | 25.5 | Y 67%, Sn 27% |
| 5 | 53.7 | 1.61 | Au | infrared | 15.5 | Y 79%, Sn 15% |
| 6 | 53.8 | 1.61 | Ag | Raman | 21.6 | Y 79%, Sn 16% |
| 7 | 56.8 | 1.70 | Ag | Raman | 21.0 | Y 47%, Sn 34%, Zn 19% |
| 8 | 57.8 | 1.73 | Au | infrared | 10.1 | Y 51%, Zn 40% |
| 9 | 59.5 | 1.78 | Ag | Raman | 15.1 | Y 57%, Zn 29% |
| 10 | 61.3 | 1.84 | Au | infrared | 21.7 | Y 63%, Sn 30% |
| 11 | 62.9 | 1.89 | Au | infrared | 15.8 | Y 77%, Sn 22% |
| 12 | 64.0 | 1.92 | Au | infrared | 15.6 | Y 76% |
| 13 | 64.4 | 1.93 | Ag | Raman | 19.9 | Y 78%, Sn 19% |
| 14 | 65.9 | 1.97 | Ag | Raman | 16.6 | Y 61%, Zn 22%, Sn 17% |
| 15 | 69.5 | 2.08 | Ag | Raman | 20.5 | Y 75%, Sn 23% |
| 16 | 71.8 | 2.15 | Ag | Raman | 17.4 | Y 53%, Sn 39% |
| 17 | 74.2 | 2.22 | Ag | Raman | 21.5 | Y 76%, Sn 23% |
| 18 | 75.1 | 2.25 | Au | infrared | 22.5 | Y 66%, Sn 33% |
| 19 | 76.8 | 2.30 | Ag | Raman | 14.0 | Y 55%, Sn 40% |
| 20 | 77.9 | 2.34 | Au | infrared | 23.3 | Y 68%, Sn 26% |
| 21 | 79.5 | 2.38 | Ag | Raman | 23.9 | Y 64%, Sn 33% |
| 22 | 81.3 | 2.44 | Au | infrared | 23.1 | Y 55%, Sn 34% |
| 23 | 82.1 | 2.46 | Ag | Raman | 21.8 | Y 70%, Sn 29% |
| 24 | 84.4 | 2.53 | Au | infrared | 19.2 | Y 72%, Sn 21% |
| 25 | 85.1 | 2.55 | Ag | Raman | 16.7 | Y 57%, Sn 38% |
| 26 | 86.1 | 2.58 | Ag | Raman | 15.5 | Y 55%, Sn 41% |
| 27 | 87.8 | 2.63 | Au | infrared | 16.0 | Y 65%, Sn 34% |
| 28 | 89.0 | 2.67 | Ag | Raman | 19.0 | Y 63%, Sn 36% |
| 29 | 90.2 | 2.71 | Au | infrared | 19.7 | Y 66%, Sn 31% |
| 30 | 91.1 | 2.73 | Au | infrared | 20.3 | Y 76%, Sn 22% |
| 31 | 91.7 | 2.75 | Ag | Raman | 22.2 | Y 76%, Sn 23% |
| 32 | 92.3 | 2.77 | Au | infrared | 20.4 | Y 76%, Sn 24% |
| 33 | 93.6 | 2.81 | Ag | Raman | 14.7 | Y 69%, Sn 29% |
| 34 | 94.8 | 2.84 | Ag | Raman | 26.0 | Y 63%, Sn 35% |
| 35 | 98.6 | 2.96 | Au | infrared | 25.5 | Y 73%, Sn 25% |
| 36 | 99.1 | 2.97 | Au | infrared | 22.8 | Y 81% |
| 37 | 99.7 | 2.99 | Au | infrared | 22.7 | Y 60%, Sn 39% |
| 38 | 101.4 | 3.04 | Ag | Raman | 21.7 | Y 62%, Sn 36% |
| 39 | 101.9 | 3.06 | Ag | Raman | 23.4 | Y 81%, Sn 18% |
| 40 | 102.5 | 3.07 | Au | infrared | 22.0 | Y 83%, Sn 15% |
| 41 | 105.3 | 3.16 | Ag | Raman | 18.0 | Y 84% |
| 42 | 105.5 | 3.16 | Au | infrared | 24.0 | Y 73%, Sn 22% |
| 43 | 106.7 | 3.20 | Au | infrared | 21.5 | Y 65%, Sn 29% |
| 44 | 109.7 | 3.29 | Ag | Raman | 21.0 | Y 85% |
| 45 | 109.7 | 3.29 | Au | infrared | 15.3 | Y 75%, Sn 24% |
| 46 | 110.6 | 3.31 | Ag | Raman | 14.8 | Y 94% |
| 47 | 113.5 | 3.40 | Au | infrared | 23.3 | Y 82%, Sn 17% |
| 48 | 114.6 | 3.44 | Ag | Raman | 22.0 | Y 84% |
| 49 | 114.8 | 3.44 | Ag | Raman | 21.8 | Y 82%, Sn 15% |
| 50 | 115.2 | 3.45 | Ag | Raman | 23.5 | Y 77%, Sn 22% |
| 51 | 115.5 | 3.46 | Au | infrared | 15.9 | Y 71%, Sn 20% |
| 52 | 116.5 | 3.49 | Au | infrared | 25.9 | Y 86% |
| 53 | 118.4 | 3.55 | Ag | Raman | 19.3 | Y 63%, Sn 36% |
| 54 | 119.3 | 3.58 | Ag | Raman | 15.9 | Y 76%, Sn 23% |
| 55 | 119.6 | 3.59 | Ag | Raman | 17.6 | Y 74%, Sn 19% |
| 56 | 120.2 | 3.60 | Au | infrared | 24.0 | Y 72%, Sn 28% |
| 57 | 124.0 | 3.72 | Ag | Raman | 22.8 | Y 83% |
| 58 | 124.3 | 3.73 | Au | infrared | 20.9 | Y 83% |
| 59 | 126.1 | 3.78 | Au | infrared | 21.7 | Y 81%, Sn 15% |
| 60 | 126.6 | 3.80 | Ag | Raman | 17.2 | Y 75%, Sn 20% |
| 61 | 128.0 | 3.84 | Au | infrared | 22.8 | Y 75%, Sn 24% |
| 62 | 129.7 | 3.89 | Au | infrared | 22.9 | Y 79%, Sn 17% |
| 63 | 130.2 | 3.90 | Ag | Raman | 16.7 | Y 87% |
| 64 | 133.4 | 4.00 | Au | infrared | 21.3 | Y 79%, Sn 17% |
| 65 | 133.8 | 4.01 | Au | infrared | 23.7 | Y 70%, Sn 30% |
| 66 | 134.0 | 4.02 | Ag | Raman | 18.3 | Y 67%, Sn 30% |
| 67 | 134.8 | 4.04 | Ag | Raman | 22.1 | Y 66%, Sn 32% |
| 68 | 136.5 | 4.09 | Au | infrared | 26.1 | Y 69%, Sn 25% |
| 69 | 138.3 | 4.15 | Ag | Raman | 16.1 | Y 72%, Sn 26% |
| 70 | 139.6 | 4.18 | Ag | Raman | 19.6 | Y 77% |
| 71 | 140.4 | 4.21 | Au | infrared | 26.2 | Y 73%, Sn 25% |
| 72 | 143.2 | 4.29 | Ag | Raman | 16.9 | Y 74%, Sn 24% |
| 73 | 144.2 | 4.32 | Ag | Raman | 17.9 | Y 73%, Sn 26% |
| 74 | 144.2 | 4.32 | Au | infrared | 21.3 | Y 72%, Sn 28% |
| 75 | 145.6 | 4.37 | Au | infrared | 22.0 | Y 69%, Sn 31% |
| 76 | 146.9 | 4.40 | Au | infrared | 17.2 | Y 72%, Sn 27% |
| 77 | 147.0 | 4.41 | Ag | Raman | 24.3 | Y 72%, Sn 27% |
| 78 | 147.7 | 4.43 | Au | infrared | 21.6 | Y 77%, Sn 21% |
| 79 | 150.4 | 4.51 | Au | infrared | 20.6 | Y 73%, Sn 27% |
| 80 | 151.5 | 4.54 | Ag | Raman | 24.2 | Y 72%, Sn 22% |
| 81 | 152.4 | 4.57 | Ag | Raman | 25.6 | Y 64%, Sn 35% |
| 82 | 152.8 | 4.58 | Au | infrared | 20.8 | Y 55%, Sn 44% |
| 83 | 153.0 | 4.59 | Au | infrared | 23.6 | Y 70%, Sn 27% |
| 84 | 155.6 | 4.66 | Ag | Raman | 21.3 | Y 68%, Sn 25% |
| 85 | 156.2 | 4.68 | Au | infrared | 21.3 | Y 76%, Sn 23% |
| 86 | 156.5 | 4.69 | Ag | Raman | 17.4 | Y 59%, Sn 38% |
| 87 | 159.2 | 4.77 | Au | infrared | 23.5 | Y 61%, Sn 29% |
| 88 | 160.1 | 4.80 | Ag | Raman | 17.5 | Y 72%, Zn 16% |
| 89 | 161.6 | 4.84 | Ag | Raman | 20.2 | Y 64%, Sn 25% |
| 90 | 165.7 | 4.97 | Au | infrared | 13.6 | Y 80% |
| 91 | 167.8 | 5.03 | Au | infrared | 12.3 | Y 64%, Zn 25% |
| 92 | 171.1 | 5.13 | Ag | Raman | 12.6 | Y 83% |
| 93 | 171.7 | 5.15 | Ag | Raman | 12.6 | Y 59%, Sn 37% |
| 94 | 174.9 | 5.24 | Au | infrared | 12.0 | Y 64%, Sn 30% |
| 95 | 177.5 | 5.32 | Ag | Raman | 13.6 | Y 77%, Zn 18% |
| 96 | 180.0 | 5.40 | Au | infrared | 9.1 | Y 54%, Sn 37% |
| 97 | 187.6 | 5.62 | Au | infrared | 6.7 | Y 48%, Zn 47% |
| 98 | 188.7 | 5.66 | Ag | Raman | 8.4 | Y 56%, Zn 39% |
| 99 | 192.2 | 5.76 | Ag | Raman | 13.0 | Y 59%, Sn 36% |

The eigenvectors of the lowest and highest modes follow, weighted by mass and of unit length, with one partner of any degenerate set:

| Atom | 34 cm⁻¹ (Ag) | 40 cm⁻¹ (Au) | 48 cm⁻¹ (Ag) | 189 cm⁻¹ (Ag) | 192 cm⁻¹ (Ag) |
| --- | --- | --- | --- | --- | --- |
| Zn1 | -0.025 -0.168 -0.014 | -0.172 -0.013 -0.135 | 0.156 0.062 0.145 | -0.128 -0.418 -0.053 | -0.029 -0.153 -0.012 |
| Zn2 | 0.025 0.168 0.014 | -0.172 -0.013 -0.135 | -0.156 -0.062 -0.145 | 0.128 0.418 0.053 | 0.029 0.153 0.012 |
| Y1 | 0.214 0.027 0.020 | 0.006 0.053 0.045 | 0.149 -0.044 -0.013 | -0.010 -0.024 0.067 | -0.014 0.027 -0.317 |
| Y2 | -0.214 -0.027 -0.020 | 0.006 0.053 0.045 | -0.149 0.044 0.013 | 0.010 0.024 -0.067 | 0.014 -0.027 0.317 |
| Y3 | -0.077 -0.092 -0.255 | -0.069 0.017 0.124 | 0.136 -0.044 -0.078 | -0.061 -0.074 -0.034 | -0.107 -0.063 -0.017 |
| Y4 | 0.055 0.092 0.097 | 0.104 -0.026 -0.026 | -0.137 0.026 0.008 | 0.020 0.002 -0.011 | 0.096 -0.007 -0.010 |
| Y5 | -0.055 -0.092 -0.097 | 0.104 -0.026 -0.026 | 0.137 -0.026 -0.008 | -0.020 -0.002 0.011 | -0.096 0.007 0.010 |
| Y6 | 0.163 0.018 0.146 | -0.039 -0.035 0.152 | 0.090 -0.157 0.129 | 0.034 0.056 -0.010 | -0.008 -0.009 0.000 |
| Y7 | -0.007 -0.074 -0.013 | 0.037 0.004 0.005 | 0.032 -0.069 -0.006 | -0.020 0.004 -0.018 | 0.025 -0.019 -0.006 |
| Y8 | -0.004 0.042 -0.053 | -0.048 0.057 -0.024 | -0.100 0.098 -0.078 | 0.007 -0.013 0.049 | -0.049 0.001 0.030 |
| Y9 | 0.007 0.074 0.013 | 0.037 0.004 0.005 | -0.032 0.069 0.006 | 0.020 -0.004 0.018 | -0.025 0.019 0.006 |
| Y10 | -0.016 0.007 -0.080 | -0.194 -0.072 -0.019 | 0.155 0.028 -0.083 | 0.166 0.161 0.033 | 0.062 -0.094 -0.020 |
| Y11 | -0.003 0.081 -0.039 | -0.079 -0.040 0.028 | -0.023 -0.048 -0.025 | -0.177 -0.131 -0.073 | 0.305 -0.019 -0.077 |
| Y12 | 0.003 -0.081 0.039 | -0.079 -0.040 0.028 | 0.023 0.048 0.025 | 0.177 0.131 0.073 | -0.305 0.019 0.077 |
| Y13 | -0.163 -0.018 -0.146 | -0.039 -0.035 0.152 | -0.090 0.157 -0.129 | -0.034 -0.056 0.010 | 0.008 0.009 0.000 |
| Y14 | -0.058 -0.067 0.053 | 0.124 0.039 -0.143 | 0.174 -0.036 0.020 | -0.002 -0.010 -0.001 | 0.005 0.015 0.007 |
| Y15 | 0.306 0.263 -0.003 | 0.368 -0.084 -0.220 | 0.081 -0.203 0.109 | -0.024 -0.329 -0.113 | 0.002 -0.153 -0.047 |
| Y16 | 0.077 0.092 0.255 | -0.069 0.017 0.124 | -0.136 0.044 0.078 | 0.061 0.074 0.034 | 0.107 0.063 0.017 |
| Y17 | -0.006 0.054 0.049 | 0.045 0.031 0.118 | 0.232 -0.012 0.038 | 0.017 -0.001 -0.034 | 0.004 0.018 0.007 |
| Y18 | 0.002 -0.048 0.147 | -0.150 0.020 0.086 | -0.112 0.113 -0.081 | 0.138 0.020 0.075 | 0.012 -0.159 -0.030 |
| Y19 | -0.002 0.048 -0.147 | -0.150 0.020 0.086 | 0.112 -0.113 0.081 | -0.138 -0.020 -0.075 | -0.012 0.159 0.030 |
| Y20 | -0.306 -0.263 0.003 | 0.368 -0.084 -0.220 | -0.081 0.203 -0.109 | 0.024 0.329 0.113 | -0.002 0.153 0.047 |
| Y21 | 0.058 0.067 -0.053 | 0.124 0.039 -0.143 | -0.174 0.036 -0.020 | 0.002 0.010 0.001 | -0.005 -0.015 -0.007 |
| Y22 | 0.016 -0.007 0.080 | -0.194 -0.072 -0.019 | -0.155 -0.028 0.083 | -0.166 -0.161 -0.033 | -0.062 0.094 0.020 |
| Y23 | 0.004 -0.042 0.053 | -0.048 0.057 -0.024 | 0.100 -0.098 0.078 | -0.007 0.013 -0.049 | 0.049 -0.001 -0.030 |
| Y24 | 0.006 -0.054 -0.049 | 0.045 0.031 0.118 | -0.232 0.012 -0.038 | -0.017 0.001 0.034 | -0.004 -0.018 -0.007 |
| Sn1 | -0.051 0.032 0.010 | -0.046 -0.116 0.007 | -0.010 0.147 0.026 | 0.041 -0.012 0.108 | 0.025 0.096 -0.258 |
| Sn2 | -0.006 0.004 0.083 | 0.039 0.082 -0.095 | 0.027 -0.107 0.043 | -0.016 0.010 0.022 | -0.013 -0.009 0.042 |
| Sn3 | 0.006 -0.004 -0.083 | 0.039 0.082 -0.095 | -0.027 0.107 -0.043 | 0.016 -0.010 -0.022 | 0.013 0.009 -0.042 |
| Sn4 | -0.037 -0.162 -0.043 | -0.045 0.083 0.061 | -0.020 0.161 0.016 | 0.002 -0.030 0.104 | 0.070 0.084 -0.297 |
| Sn5 | 0.051 -0.032 -0.010 | -0.046 -0.116 0.007 | 0.010 -0.147 -0.026 | -0.041 0.012 -0.108 | -0.025 -0.096 0.258 |
| Sn6 | -0.042 0.014 -0.073 | 0.089 -0.008 0.020 | -0.020 -0.141 -0.048 | 0.001 -0.010 -0.003 | 0.002 -0.018 0.025 |
| Sn7 | 0.042 -0.014 0.073 | 0.089 -0.008 0.020 | 0.020 0.141 0.048 | -0.001 0.010 0.003 | -0.002 0.018 -0.025 |
| Sn8 | 0.037 0.162 0.043 | -0.045 0.083 0.061 | 0.020 -0.161 -0.016 | -0.002 0.030 -0.104 | -0.070 -0.084 0.297 |

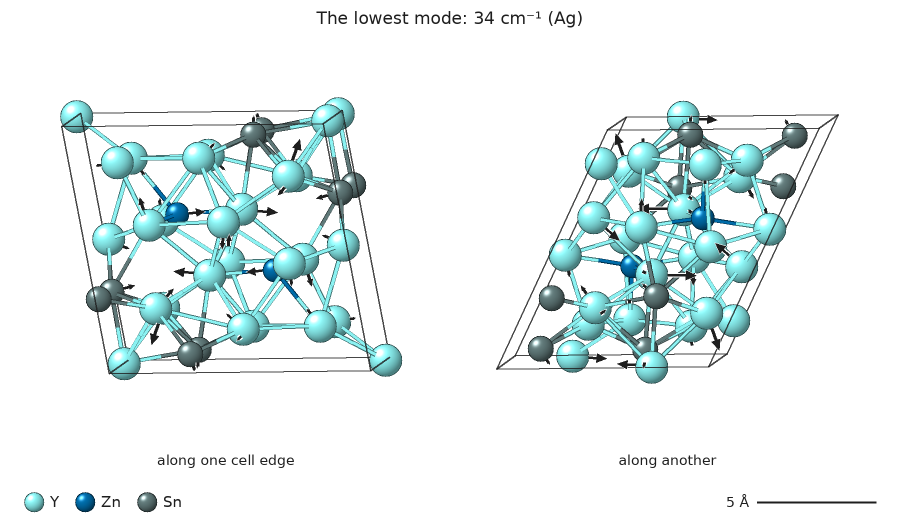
The lowest mode of polymorph F3 of Y12ZnSn4, at 34 cm⁻¹ (Ag). Its kinetic energy and motion: Y 85%. The arrows give the atoms' displacements, much enlarged and seen along two edges of the cell. Those under 15% of the largest are left out.

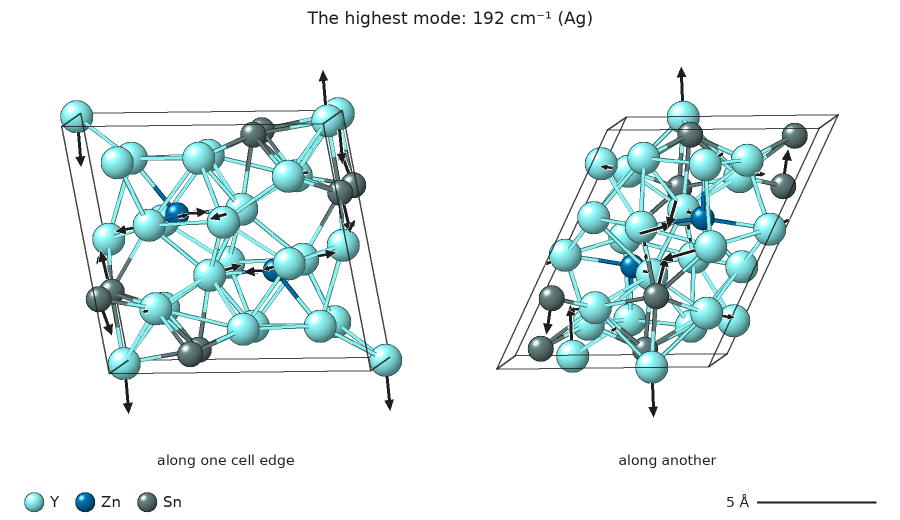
The highest mode of polymorph F3 of Y12ZnSn4, at 192 cm⁻¹ (Ag). Its kinetic energy and motion: Y 59%, Sn 36%. The arrows give the atoms' displacements, much enlarged and seen along two edges of the cell. Those under 15% of the largest are left out.

### Convergence and error bars

To test the settings, a mode was frozen in, by 0.03 Å for the atom that moves most, in both senses. The table has its normal coordinate Q in Å √amu, and the returned forces projected on it, in eV/(Å √amu). The frequency is 521.47 times the root of (F₋ − F₊)/2Q.

| Mode | k-mesh | Cutoff (eV) | Q | F₊ | F₋ | cm⁻¹ |
| --- | --- | --- | --- | --- | --- | --- |
| 34 cm⁻¹ (Ag) | 5×4×4 | 500 | 0.70009 | -0.002960 | 0.003102 | 34.31 |
| 34 cm⁻¹ (Ag) | 7×5×5 | 500 | 0.70009 | -0.002967 | 0.003107 | 34.35 |
| 34 cm⁻¹ (Ag) | 5×4×4 | 650 | 0.70009 | -0.002950 | 0.003119 | 34.33 |
| 192 cm⁻¹ (Ag) | 5×4×4 | 500 | 0.88742 | -0.120899 | 0.120793 | 192.43 |
| 192 cm⁻¹ (Ag) | 7×5×5 | 500 | 0.88742 | -0.120999 | 0.120651 | 192.42 |
| 192 cm⁻¹ (Ag) | 5×4×4 | 650 | 0.88742 | -0.120823 | 0.120722 | 192.37 |

So the mode at 34 cm⁻¹ (Ag) moves by 0.03 for the finer mesh, 0.02 for the higher cutoff, 0.09 for freezing the mode in place of single atoms and 0.01 for the noise in the force constants, which add in quadrature to ±0.1 cm⁻¹.

So the mode at 192 cm⁻¹ (Ag) moves by 0.02 for the finer mesh, 0.06 for the higher cutoff, 0.21 for freezing the mode in place of single atoms and 0.00 for the noise in the force constants, which add in quadrature to ±0.3 cm⁻¹.

The error bars are numerical, and rounded up. They leave out the functional's own error, which is usually the larger, and all effects of temperature.

### Against the learned potential

The search for structures calculated the same modes in its learned interatomic potential, which is neither PET-MAD nor PET-OMat, and returned the frequencies in the last column.

| Place | DFT (cm⁻¹) | Potential (cm⁻¹) |
| --- | --- | --- |
| 1 | 34 | 40 |
| 2 | 40 | 42 |
| 3 | 48 | 49 |
| 4 | 52 | 51 |
| 5 | 54 | 56 |
| 6 | 54 | 57 |
| 7 | 57 | 58 |
| 8 | 58 | 60 |
| 9 | 59 | 62 |
| 10 | 61 | 63 |
| 11 | 63 | 65 |
| 12 | 64 | 66 |
| 13 | 64 | 68 |
| 14 | 66 | 69 |
| 15 | 70 | 72 |
| 16 | 72 | 74 |
| 17 | 74 | 76 |
| 18 | 75 | 76 |
| 19 | 77 | 78 |
| 20 | 78 | 78 |
| 21 | 79 | 80 |
| 22 | 81 | 81 |
| 23 | 82 | 82 |
| 24 | 84 | 85 |
| 25 | 85 | 85 |
| 26 | 86 | 87 |
| 27 | 88 | 89 |
| 28 | 89 | 90 |
| 29 | 90 | 92 |
| 30 | 91 | 93 |
| 31 | 92 | 94 |
| 32 | 92 | 94 |
| 33 | 94 | 95 |
| 34 | 95 | 97 |
| 35 | 99 | 98 |
| 36 | 99 | 101 |
| 37 | 100 | 102 |
| 38 | 101 | 103 |
| 39 | 102 | 105 |
| 40 | 103 | 105 |
| 41 | 105 | 107 |
| 42 | 106 | 107 |
| 43 | 107 | 108 |
| 44 | 110 | 110 |
| 45 | 110 | 113 |
| 46 | 111 | 114 |
| 47 | 113 | 114 |
| 48 | 115 | 115 |
| 49 | 115 | 116 |
| 50 | 115 | 117 |
| 51 | 115 | 118 |
| 52 | 116 | 119 |
| 53 | 118 | 120 |
| 54 | 119 | 121 |
| 55 | 120 | 123 |
| 56 | 120 | 123 |
| 57 | 124 | 126 |
| 58 | 124 | 127 |
| 59 | 126 | 128 |
| 60 | 127 | 129 |
| 61 | 128 | 131 |
| 62 | 130 | 132 |
| 63 | 130 | 134 |
| 64 | 133 | 136 |
| 65 | 134 | 137 |
| 66 | 134 | 137 |
| 67 | 135 | 138 |
| 68 | 137 | 139 |
| 69 | 138 | 141 |
| 70 | 140 | 142 |
| 71 | 140 | 143 |
| 72 | 143 | 146 |
| 73 | 144 | 147 |
| 74 | 144 | 148 |
| 75 | 146 | 150 |
| 76 | 147 | 150 |
| 77 | 147 | 150 |
| 78 | 148 | 150 |
| 79 | 150 | 154 |
| 80 | 152 | 154 |
| 81 | 152 | 155 |
| 82 | 153 | 156 |
| 83 | 153 | 156 |
| 84 | 156 | 159 |
| 85 | 156 | 159 |
| 86 | 156 | 161 |
| 87 | 159 | 162 |
| 88 | 160 | 164 |
| 89 | 162 | 165 |
| 90 | 166 | 170 |
| 91 | 168 | 173 |
| 92 | 171 | 175 |
| 93 | 172 | 176 |
| 94 | 175 | 180 |
| 95 | 178 | 182 |
| 96 | 180 | 186 |
| 97 | 188 | 195 |
| 98 | 189 | 196 |
| 99 | 192 | 198 |

Paired in order of frequency, the learned potential's 99 optical modes differ from DFT's by 3 cm⁻¹ in root mean square, and by 7 at most. Above 100 cm⁻¹ the potential is 2.2% higher at the median. Its lowest is 40 cm⁻¹ and its highest 198. Each method is on its own relaxed cell.

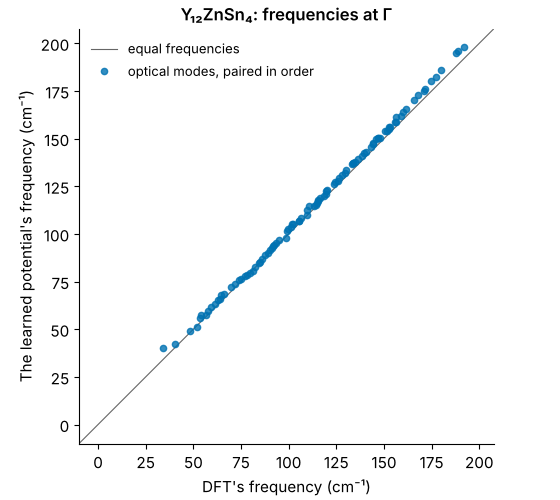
The optical frequencies at Γ of polymorph F3 of Y12ZnSn4, in the learned potential against DFT, paired in order of frequency and not by symmetry. An imaginary frequency is drawn as negative.


```
Our DFT code, r²SCAN+rVV10, a relaxation of the cell and the atoms: 34 atoms (P-1 at rest), 5×4×4 k-points, 500 eV, 12 s on one NVIDIA H100 GPU
Our DFT code, r²SCAN+rVV10, the forces and stress at rest: 34 atoms (P-1 at rest), 5×4×4 k-points, 500 eV, 5 s on one NVIDIA H100 GPU
Our DFT code, r²SCAN+rVV10, the forces of a displaced cell: 34 atoms (P-1 at rest), 5×4×4 k-points, 500 eV, 7 s (median of 102 runs) on one NVIDIA H100 GPU
Our DFT code, r²SCAN+rVV10, the forces of a frozen mode: 34 atoms (P-1 at rest), 5×4×4 k-points, 500 eV, 5 s (median of 4 runs) on one NVIDIA H100 GPU
Our DFT code, r²SCAN+rVV10, the forces of a frozen mode: 34 atoms (P-1 at rest), 7×5×5 k-points, 500 eV, 7 s (median of 4 runs) on one NVIDIA H100 GPU
Our DFT code, r²SCAN+rVV10, the forces of a frozen mode: 34 atoms (P-1 at rest), 5×4×4 k-points, 650 eV, 6 s (median of 4 runs) on one NVIDIA H100 GPU
```

### Limits

Only Γ was calculated, so these modes say nothing of distortions that enlarge the cell. They are harmonic, at 0 K.

## Isotope shifts of the vibrations: polymorph F3 of Y12ZnSn4

The state of this polymorph that was run is F3-1.

The modes are from r²SCAN+rVV10, in our DFT code. The log of the vibrations tells of the occupations.

Changing an isotope changes the masses and leaves the force constants alone, so the shifts show which atoms each line belongs to. The dynamical matrix was built again from the force constants that were calculated for the vibrations at Γ, with each of the elements below in turn given another mass, and modes were paired by the overlap of their eigenvectors. A star marks a pair whose squared overlap is under 0.7, where the new mass mixes neighbouring modes and the shift means little. The masses are physical constants.

| Element | Usual mass (amu) | Substituted mass (amu) |
| --- | --- | --- |
| Zn | 65.380 | 67.925 |
| Sn | 118.710 | 123.905 |

| cm⁻¹ | Symmetry | Zn's share (%), and shift with ⁶⁸Zn (cm⁻¹) | Sn's share (%), and shift with ¹²⁴Sn (cm⁻¹) |
| --- | --- | --- | --- |
| 34.2 | Ag | 6, -0.04 | 9, -0.07 |
| 40.2 | Au | 10, -0.08 | 11, -0.10 |
| 48.2 | Ag | 10, -0.09 | 17, -0.18 |
| 51.8 | Au | 6, -0.06 | 27, -0.31 |
| 53.7 | Au | 6, -0.06 | 15, -0.18 |
| 53.8 | Ag | 5, -0.05 | 16, -0.19 |
| 56.8 | Ag | 19, -0.24 | 34, -0.43 |
| 57.8 | Au | 40, -0.46 | 9, -0.12 |
| 59.5 | Ag | 29, -0.30 | 14, -0.18 |
| 61.3 | Au | 7, -0.08 | 30, -0.39 |
| 62.9 | Au | 2, -0.02 | 22, -0.30 |
| 64.0 | Au | 10, -0.11 | 14, -0.19 |
| 64.4 | Ag | 3, -0.04 | 19, -0.27 |
| 65.9 | Ag | 22, -0.28 | 17, -0.24 |
| 69.5 | Ag | 2, -0.02 | 23, -0.35 |
| 71.8 | Ag | 9, -0.11 | 39, -0.61 |
| 74.2 | Ag | 1, -0.02 | 23, -0.37 |
| 75.1 | Au | 2, -0.03 | 33, -0.54 |
| 76.8 | Ag | 5, -0.06 | 40, -0.67 |
| 77.9 | Au | 6, -0.09 | 26, -0.45 |
| 79.5 | Ag | 3, -0.05 | 33, -0.57 |
| 81.3 | Au | 11, -0.17 | 34, -0.61 |
| 82.1 | Ag | 1, -0.02 | 29, -0.54 |
| 84.4 | Au | 7, -0.11 | 21, -0.40 |
| 85.1 | Ag | 5, -0.07 | 38, -0.70 |
| 86.1 | Ag | 4, -0.06 | 41, -0.77 |
| 87.8 | Au | 1, -0.01 | 34, -0.65 |
| 89.0 | Ag | 1, -0.01 | 36, -0.69 |
| 90.2 | Au | 3, -0.05 | 31, -0.61 |
| 91.1 | Au | 2, -0.03 | 22, -0.48 |
| 91.7 | Ag | 1, -0.02 | 23, -0.46 |
| 92.3 | Au | 0, 0.00 | 24, -0.41 |
| 93.6 | Ag | 2, -0.03 | 29, -0.60 |
| 94.8 | Ag | 2, -0.04 | 35, -0.71 |
| 98.6 | Au | 3, -0.05 | 25, -0.54 |
| 99.1 | Au | 4, -0.08 | 15, -0.49* |
| 99.7 | Au | 2, -0.03 | 39, -0.65* |
| 101.4 | Ag | 2, -0.04 | 36, -0.79 |
| 101.9 | Ag | 1, -0.02 | 18, -0.40 |
| 102.5 | Au | 2, -0.03 | 15, -0.34 |
| 105.3 | Ag | 6, -0.12 | 10, -0.23 |
| 105.5 | Au | 5, -0.11 | 22, -0.50 |
| 106.7 | Au | 6, -0.11 | 29, -0.66 |
| 109.7 | Ag | 4, -0.07 | 11, -0.26 |
| 109.7 | Au | 1, -0.02 | 24, -0.57 |
| 110.6 | Ag | 2, -0.04 | 4, -0.09 |
| 113.5 | Au | 1, -0.03 | 17, -0.39 |
| 114.6 | Ag | 5, -0.13 | 11, -0.23 |
| 114.8 | Ag | 3, -0.04 | 15, -0.61* |
| 115.2 | Ag | 2, -0.04 | 22, -0.36* |
| 115.5 | Au | 8, -0.18 | 20, -0.53 |
| 116.5 | Au | 5, -0.10 | 9, -0.24 |
| 118.4 | Ag | 1, -0.02 | 36, -0.98 |
| 119.3 | Ag | 1, -0.05 | 23, -0.56 |
| 119.6 | Ag | 7, -0.13 | 19, -0.47 |
| 120.2 | Au | 1, -0.02 | 28, -0.71 |
| 124.0 | Ag | 3, -0.07 | 14, -0.34 |
| 124.3 | Au | 2, -0.05 | 15, -0.41 |
| 126.1 | Au | 4, -0.09 | 15, -0.41 |
| 126.6 | Ag | 5, -0.12 | 20, -0.54 |
| 128.0 | Au | 1, -0.02 | 24, -0.66 |
| 129.7 | Au | 4, -0.09 | 17, -0.49 |
| 130.2 | Ag | 2, -0.05 | 11, -0.32 |
| 133.4 | Au | 4, -0.12 | 17, -0.44* |
| 133.8 | Au | 0, 0.00 | 30, -0.89* |
| 134.0 | Ag | 3, -0.09 | 30, -0.81 |
| 134.8 | Ag | 2, -0.05 | 32, -0.92 |
| 136.5 | Au | 6, -0.16 | 25, -0.70 |
| 138.3 | Ag | 2, -0.07 | 26, -0.77 |
| 139.6 | Ag | 9, -0.23 | 14, -0.43 |
| 140.4 | Au | 2, -0.05 | 25, -0.72 |
| 143.2 | Ag | 2, -0.05 | 24, -0.70 |
| 144.2 | Ag | 1, -0.02 | 26, -0.79 |
| 144.2 | Au | 1, -0.02 | 28, -0.89 |
| 145.6 | Au | 0, 0.00 | 31, -0.97 |
| 146.9 | Au | 0, -0.01 | 27, -0.86 |
| 147.0 | Ag | 1, -0.04 | 27, -0.83 |
| 147.7 | Au | 3, -0.08 | 21, -0.61 |
| 150.4 | Au | 0, -0.01 | 27, -0.85 |
| 151.5 | Ag | 5, -0.16 | 22, -0.70 |
| 152.4 | Ag | 1, -0.03 | 35, -1.13 |
| 152.8 | Au | 1, -0.03 | 44, -1.43 |
| 153.0 | Au | 3, -0.10 | 27, -0.74 |
| 155.6 | Ag | 7, -0.26 | 25, -0.82 |
| 156.2 | Au | 1, -0.02 | 23, -0.70 |
| 156.5 | Ag | 3, -0.07 | 38, -1.20 |
| 159.2 | Au | 10, -0.34 | 29, -0.92 |
| 160.1 | Ag | 16, -0.54 | 12, -0.43 |
| 161.6 | Ag | 11, -0.24 | 25, -0.72 |
| 165.7 | Au | 10, -0.44 | 9, -0.32 |
| 167.8 | Au | 25, -0.64 | 11, -0.39 |
| 171.1 | Ag | 2, -0.08 | 15, -0.50 |
| 171.7 | Ag | 3, -0.11 | 37, -1.35 |
| 174.9 | Au | 6, -0.18 | 30, -1.07 |
| 177.5 | Ag | 18, -0.56 | 5, -0.16 |
| 180.0 | Au | 9, -0.37 | 37, -1.40 |
| 187.6 | Au | 47, -1.55 | 5, -0.18 |
| 188.7 | Ag | 39, -1.39 | 5, -0.30 |
| 192.2 | Ag | 5, -0.12 | 36, -1.34 |

For a small change of mass, or a mode that the element dominates, and unless the mode mixes with a near one of its own symmetry, a shift is close to ω[√(1 − s(1 − m/m′)) − 1], where m and m′ are the two masses and s is the element's share of the kinetic energy. That is exact for a diatomic molecule, and for any mode to first order in the change of mass. For the mode at 188 cm⁻¹ (Au) with ⁶⁸Zn that is 187.6 × [√(1 − 0.465 × 0.0375) − 1] = -1.64 cm⁻¹, against -1.55 from the whole matrix. The shifts are harmonic, and leave out the change of volume and the disorder of a mixture of isotopes.

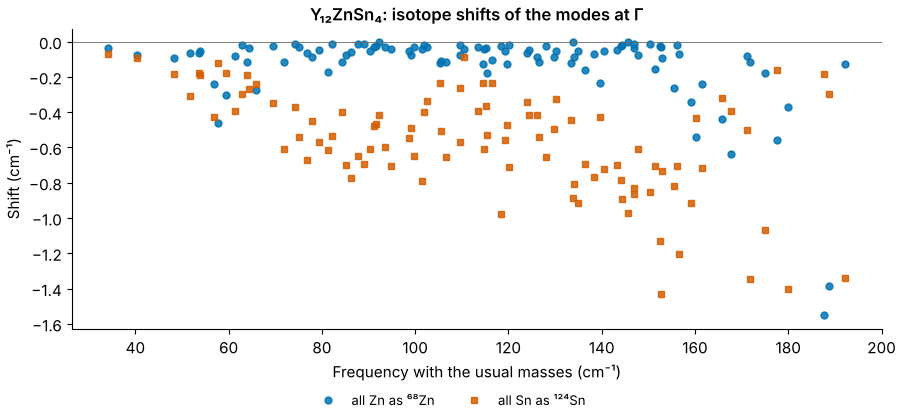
How far each real mode at Γ of polymorph F3 of Y12ZnSn4 moves when all atoms of one element are given another isotope's mass.

## The vibrations under pressure: polymorph F3 of Y12ZnSn4

The state of this polymorph that was run is F3-1.

The modes are from r²SCAN+rVV10, in our DFT code. The log of the vibrations tells of the occupations.

Pressure shortens bonds and usually raises their frequencies, and a mode that falls instead may point to a coming distortion. The elastic constants and the atoms' shifts under strain, from strained cells, gave the cell and the atoms for a small pressure of each sign. Each of those cells then had its force constants calculated as the relaxed one had, by displacements of 0.015 Å in r²SCAN+rVV10, in our DFT code.

The relaxed cell was strained in each of the six ways, in both senses, with the atoms held at their fractional places. The stress in GPa, positive in tension, and the forces in eV/Å are from r²SCAN+rVV10 on a mesh of 5×4×4 k-points. Shears are engineering strains, and tensors are listed as xx, yy, zz, yz, xz and xy. Our DFT code returned:

```
strain xx +1%
stress 0.9333 0.3826 0.3689 0.0231 -0.0097 -0.0073
Zn1 0.00591 0.05128 0.01087
Zn2 -0.00591 -0.05128 -0.01087
Y1 -0.00194 -0.00207 0.00384
Y2 0.00194 0.00207 -0.00384
Y3 -0.00597 -0.01237 -0.01130
Y4 -0.00325 -0.02491 0.00107
Y5 0.00325 0.02491 -0.00107
Y6 0.01187 0.02724 0.01180
Y7 0.00420 -0.02114 0.00415
Y8 -0.00524 -0.01085 0.01844
Y9 -0.00420 0.02114 -0.00415
Y10 -0.01741 0.01757 -0.00438
Y11 0.00036 0.00415 -0.00023
Y12 -0.00036 -0.00415 0.00023
Y13 -0.01187 -0.02724 -0.01180
Y14 -0.01814 -0.04375 -0.01089
Y15 0.00374 -0.00006 0.01406
Y16 0.00597 0.01237 0.01130
Y17 -0.01245 0.04790 0.01568
Y18 -0.01915 -0.01648 -0.00212
Y19 0.01915 0.01648 0.00212
Y20 -0.00374 0.00006 -0.01406
Y21 0.01814 0.04375 0.01089
Y22 0.01741 -0.01757 0.00438
Y23 0.00524 0.01085 -0.01844
Y24 0.01245 -0.04790 -0.01568
Sn1 0.00438 0.00894 0.02473
Sn2 -0.00197 -0.01411 0.00890
Sn3 0.00197 0.01411 -0.00890
Sn4 0.00618 -0.00992 -0.02037
Sn5 -0.00438 -0.00894 -0.02473
Sn6 0.00688 -0.00769 0.00910
Sn7 -0.00688 0.00769 -0.00910
Sn8 -0.00618 0.00992 0.02037

strain xx -1%
stress -0.9747 -0.4045 -0.3961 -0.0293 0.0160 0.0057
Zn1 -0.00323 -0.05581 -0.01038
Zn2 0.00323 0.05581 0.01038
Y1 -0.00310 0.00376 -0.00561
Y2 0.00310 -0.00376 0.00561
Y3 0.00664 0.01159 0.01255
Y4 0.00445 0.02529 -0.00034
Y5 -0.00445 -0.02529 0.00034
Y6 -0.01389 -0.02492 -0.01272
Y7 -0.00499 0.01962 -0.00588
Y8 0.00483 0.00787 -0.01857
Y9 0.00499 -0.01962 0.00588
Y10 0.01399 -0.02126 0.00151
Y11 -0.00345 -0.00066 0.00163
Y12 0.00345 0.00066 -0.00163
Y13 0.01389 0.02492 0.01272
Y14 0.02092 0.04545 0.01325
Y15 0.00138 0.00004 -0.01452
Y16 -0.00664 -0.01159 -0.01255
Y17 0.01253 -0.05244 -0.01803
Y18 0.01840 0.01928 0.00509
Y19 -0.01840 -0.01928 -0.00509
Y20 -0.00138 -0.00004 0.01452
Y21 -0.02092 -0.04545 -0.01325
Y22 -0.01399 0.02126 -0.00151
Y23 -0.00483 -0.00787 0.01857
Y24 -0.01253 0.05244 0.01803
Sn1 -0.00624 -0.00840 -0.02758
Sn2 -0.00226 0.01639 -0.00863
Sn3 0.00226 -0.01639 0.00863
Sn4 -0.00796 0.01439 0.02318
Sn5 0.00624 0.00840 0.02758
Sn6 -0.00738 0.00844 -0.01713
Sn7 0.00738 -0.00844 0.01713
Sn8 0.00796 -0.01439 -0.02318

strain yy +1%
stress 0.3864 0.9488 0.3572 -0.0425 -0.0006 -0.0012
Zn1 -0.00840 -0.04727 -0.00287
Zn2 0.00840 0.04727 0.00287
Y1 -0.00103 0.02504 -0.00165
Y2 0.00103 -0.02504 0.00165
Y3 -0.01239 -0.00145 0.01509
Y4 0.00534 -0.01654 -0.00304
Y5 -0.00534 0.01654 0.00304
Y6 -0.00680 0.00761 -0.00628
Y7 -0.00048 -0.02609 -0.00454
Y8 -0.00167 -0.00311 0.00918
Y9 0.00048 0.02609 0.00454
Y10 -0.01206 0.01346 -0.00111
Y11 -0.00204 -0.02783 -0.00046
Y12 0.00204 0.02783 0.00046
Y13 0.00680 -0.00761 0.00628
Y14 -0.00832 -0.02015 -0.01223
Y15 -0.00501 -0.06030 -0.00531
Y16 0.01239 0.00145 -0.01509
Y17 -0.01235 0.00494 0.02318
Y18 -0.00638 -0.00731 -0.00338
Y19 0.00638 0.00731 0.00338
Y20 0.00501 0.06030 0.00531
Y21 0.00832 0.02015 0.01223
Y22 0.01206 -0.01346 0.00111
Y23 0.00167 0.00311 -0.00918
Y24 0.01235 -0.00494 -0.02318
Sn1 -0.00497 0.01175 -0.01191
Sn2 -0.00255 0.01590 -0.00041
Sn3 0.00255 -0.01590 0.00041
Sn4 -0.00576 0.02043 0.00402
Sn5 0.00497 -0.01175 0.01191
Sn6 0.00264 0.00429 -0.00777
Sn7 -0.00264 -0.00429 0.00777
Sn8 0.00576 -0.02043 -0.00402

strain yy -1%
stress -0.4008 -1.0037 -0.3851 0.0435 0.0072 -0.0012
Zn1 0.01323 0.04957 0.00414
Zn2 -0.01323 -0.04957 -0.00414
Y1 -0.00117 -0.02608 0.00085
Y2 0.00117 0.02608 -0.00085
Y3 0.01291 -0.00100 -0.01405
Y4 -0.00406 0.01651 0.00184
Y5 0.00406 -0.01651 -0.00184
Y6 0.00842 -0.00744 0.00385
Y7 0.00022 0.02500 0.00369
Y8 0.00081 -0.00064 -0.00601
Y9 -0.00022 -0.02500 -0.00369
Y10 0.00661 -0.01941 -0.00110
Y11 -0.00063 0.02703 -0.00036
Y12 0.00063 -0.02703 0.00036
Y13 -0.00842 0.00744 -0.00385
Y14 0.01080 0.02020 0.01473
Y15 0.01361 0.06628 0.00650
Y16 -0.01291 0.00100 0.01405
Y17 0.01194 -0.00858 -0.02643
Y18 0.00357 0.01259 0.00542
Y19 -0.00357 -0.01259 -0.00542
Y20 -0.01361 -0.06628 -0.00650
Y21 -0.01080 -0.02020 -0.01473
Y22 -0.00661 0.01941 0.00110
Y23 -0.00081 0.00064 0.00601
Y24 -0.01194 0.00858 0.02643
Sn1 0.00338 -0.01030 0.00950
Sn2 -0.00109 -0.02066 -0.00117
Sn3 0.00109 0.02066 0.00117
Sn4 0.00408 -0.01993 -0.00156
Sn5 -0.00338 0.01030 -0.00950
Sn6 -0.00234 0.00017 0.00304
Sn7 0.00234 -0.00017 -0.00304
Sn8 -0.00408 0.01993 0.00156

strain zz +1%
stress 0.3763 0.3603 0.9897 -0.0422 -0.0148 -0.0064
Zn1 0.00445 0.01500 -0.03108
Zn2 -0.00445 -0.01500 0.03108
Y1 -0.01624 -0.00449 0.00298
Y2 0.01624 0.00449 -0.00298
Y3 -0.00418 -0.00333 -0.03930
Y4 0.01165 -0.00572 -0.01007
Y5 -0.01165 0.00572 0.01007
Y6 0.01681 -0.00902 -0.02869
Y7 0.00090 0.00873 -0.00637
Y8 0.00181 -0.00540 -0.03065
Y9 -0.00090 -0.00873 0.00637
Y10 -0.00791 0.00432 0.00083
Y11 -0.00613 0.01927 -0.00644
Y12 0.00613 -0.01927 0.00644
Y13 -0.01681 0.00902 0.02869
Y14 0.01222 0.01572 -0.01694
Y15 0.02154 0.00112 0.02737
Y16 0.00418 0.00333 0.03930
Y17 0.00802 -0.01099 -0.00624
Y18 -0.00932 0.00278 0.00208
Y19 0.00932 -0.00278 -0.00208
Y20 -0.02154 -0.00112 -0.02737
Y21 -0.01222 -0.01572 0.01694
Y22 0.00791 -0.00432 -0.00083
Y23 -0.00181 0.00540 0.03065
Y24 -0.00802 0.01099 0.00624
Sn1 0.00356 -0.01015 -0.01147
Sn2 -0.00057 -0.00815 -0.01774
Sn3 0.00057 0.00815 0.01774
Sn4 0.00564 0.00009 0.02058
Sn5 -0.00356 0.01015 0.01147
Sn6 0.00076 0.00547 -0.01651
Sn7 -0.00076 -0.00547 0.01651
Sn8 -0.00564 -0.00009 -0.02058

strain zz -1%
stress -0.3886 -0.3820 -1.0566 0.0387 0.0209 0.0045
Zn1 -0.00155 -0.01766 0.03406
Zn2 0.00155 0.01766 -0.03406
Y1 0.01488 0.00591 -0.00474
Y2 -0.01488 -0.00591 0.00474
Y3 0.00405 0.00144 0.04081
Y4 -0.00954 0.00268 0.00804
Y5 0.00954 -0.00268 -0.00804
Y6 -0.01564 0.01316 0.02875
Y7 -0.00131 -0.01213 0.00512
Y8 -0.00268 0.00022 0.03376
Y9 0.00131 0.01213 -0.00512
Y10 0.00191 -0.00958 -0.00745
Y11 0.00292 -0.01842 0.00800
Y12 -0.00292 0.01842 -0.00800
Y13 0.01564 -0.01316 -0.02875
Y14 -0.01060 -0.01894 0.01878
Y15 -0.01545 -0.00431 -0.03494
Y16 -0.00405 -0.00144 -0.04081
Y17 -0.00875 0.01119 0.00647
Y18 0.00649 0.00160 0.00567
Y19 -0.00649 -0.00160 -0.00567
Y20 0.01545 0.00431 0.03494
Y21 0.01060 0.01894 -0.01878
Y22 -0.00191 0.00958 0.00745
Y23 0.00268 -0.00022 -0.03376
Y24 0.00875 -0.01119 -0.00647
Sn1 -0.00488 0.00852 0.01498
Sn2 -0.00320 0.01144 0.02327
Sn3 0.00320 -0.01144 -0.02327
Sn4 -0.00695 0.00554 -0.02508
Sn5 0.00488 -0.00852 -0.01498
Sn6 -0.00134 -0.00653 0.00774
Sn7 0.00134 0.00653 -0.00774
Sn8 0.00695 -0.00554 0.02508

strain yz +2%
stress 0.0494 -0.1028 -0.0999 0.7736 -0.0060 -0.0155
Zn1 0.00679 -0.02301 0.03625
Zn2 -0.00679 0.02301 -0.03625
Y1 -0.00359 -0.00145 -0.01762
Y2 0.00359 0.00145 0.01762
Y3 0.02590 0.04077 -0.00748
Y4 -0.01397 -0.02640 -0.04201
Y5 0.01397 0.02640 0.04201
Y6 0.03465 0.00960 -0.00620
Y7 0.01326 0.00387 -0.00862
Y8 -0.00426 -0.00477 0.00580
Y9 -0.01326 -0.00387 0.00862
Y10 -0.02171 0.00449 -0.01017
Y11 0.00456 0.00639 0.00037
Y12 -0.00456 -0.00639 -0.00037
Y13 -0.03465 -0.00960 0.00620
Y14 0.01654 -0.03478 0.05096
Y15 0.03396 -0.02919 -0.02217
Y16 -0.02590 -0.04077 0.00748
Y17 0.01594 0.00834 -0.01687
Y18 -0.00962 -0.01899 0.02208
Y19 0.00962 0.01899 -0.02208
Y20 -0.03396 0.02919 0.02217
Y21 -0.01654 0.03478 -0.05096
Y22 0.02171 -0.00449 0.01017
Y23 0.00426 0.00477 -0.00580
Y24 -0.01594 -0.00834 0.01687
Sn1 0.00625 -0.02859 -0.00435
Sn2 0.00005 0.00264 -0.01076
Sn3 -0.00005 -0.00264 0.01076
Sn4 -0.00302 0.01432 -0.00716
Sn5 -0.00625 0.02859 0.00435
Sn6 -0.00781 0.01176 -0.00627
Sn7 0.00781 -0.01176 0.00627
Sn8 0.00302 -0.01432 0.00716

strain yz -2%
stress -0.0555 0.0692 0.0621 -0.7674 0.0118 0.0135
Zn1 -0.00350 0.01599 -0.03141
Zn2 0.00350 -0.01599 0.03141
Y1 -0.00004 0.00178 0.01768
Y2 0.00004 -0.00178 -0.01768
Y3 -0.02496 -0.04473 0.00737
Y4 0.01467 0.02413 0.04176
Y5 -0.01467 -0.02413 -0.04176
Y6 -0.03384 -0.00521 0.00430
Y7 -0.01342 -0.00562 0.00994
Y8 0.00406 -0.00012 0.00164
Y9 0.01342 0.00562 -0.00994
Y10 0.01985 -0.01258 0.00942
Y11 -0.00812 -0.00442 0.00151
Y12 0.00812 0.00442 -0.00151
Y13 0.03384 0.00521 -0.00430
Y14 -0.01553 0.03124 -0.04868
Y15 -0.02752 0.02569 0.02451
Y16 0.02496 0.04473 -0.00737
Y17 -0.01666 -0.00803 0.01555
Y18 0.00969 0.02415 -0.01717
Y19 -0.00969 -0.02415 0.01717
Y20 0.02752 -0.02569 -0.02451
Y21 0.01553 -0.03124 0.04868
Y22 -0.01985 0.01258 -0.00942
Y23 -0.00406 0.00012 -0.00164
Y24 0.01666 0.00803 -0.01555
Sn1 -0.00636 0.02912 -0.00042
Sn2 -0.00324 0.00133 0.00488
Sn3 0.00324 -0.00133 -0.00488
Sn4 0.00247 -0.01217 0.01227
Sn5 0.00636 -0.02912 0.00042
Sn6 0.00661 -0.01544 0.00535
Sn7 -0.00661 0.01544 -0.00535
Sn8 -0.00247 0.01217 -0.01227

strain xz +2%
stress -0.0467 -0.0197 -0.0617 -0.0096 0.8925 0.0281
Zn1 0.03230 0.00557 0.01341
Zn2 -0.03230 -0.00557 -0.01341
Y1 -0.00330 -0.00419 0.00499
Y2 0.00330 0.00419 -0.00499
Y3 -0.04593 0.02543 -0.00945
Y4 -0.01163 -0.01259 0.02243
Y5 0.01163 0.01259 -0.02243
Y6 -0.00973 0.01773 0.01528
Y7 0.01395 0.00859 0.00024
Y8 0.03816 -0.00820 -0.00231
Y9 -0.01395 -0.00859 -0.00024
Y10 -0.00799 -0.01348 0.02704
Y11 -0.01568 0.00748 -0.00668
Y12 0.01568 -0.00748 0.00668
Y13 0.00973 -0.01773 -0.01528
Y14 -0.03147 0.00502 -0.00445
Y15 0.05170 0.02140 0.02069
Y16 0.04593 -0.02543 0.00945
Y17 0.03329 0.00509 0.00830
Y18 0.00042 0.00075 0.01187
Y19 -0.00042 -0.00075 -0.01187
Y20 -0.05170 -0.02140 -0.02069
Y21 0.03147 -0.00502 0.00445
Y22 0.00799 0.01348 -0.02704
Y23 -0.03816 0.00820 0.00231
Y24 -0.03329 -0.00509 -0.00830
Sn1 0.04614 0.01910 0.00898
Sn2 0.00287 -0.00292 0.00073
Sn3 -0.00287 0.00292 -0.00073
Sn4 -0.04893 0.00757 0.02813
Sn5 -0.04614 -0.01910 -0.00898
Sn6 0.03159 -0.01277 -0.00094
Sn7 -0.03159 0.01277 0.00094
Sn8 0.04893 -0.00757 -0.02813

strain xz -2%
stress 0.0045 -0.0039 0.0093 0.0080 -0.8835 -0.0303
Zn1 -0.03088 -0.00658 -0.01102
Zn2 0.03088 0.00658 0.01102
Y1 0.00318 0.00639 -0.00624
Y2 -0.00318 -0.00639 0.00624
Y3 0.04548 -0.03039 0.01340
Y4 0.01482 0.00942 -0.02097
Y5 -0.01482 -0.00942 0.02097
Y6 0.00877 -0.01444 -0.01729
Y7 -0.01431 -0.00917 -0.00605
Y8 -0.03802 0.00509 -0.00320
Y9 0.01431 0.00917 0.00605
Y10 0.00408 0.00620 -0.03021
Y11 0.01227 0.00148 0.01143
Y12 -0.01227 -0.00148 -0.01143
Y13 -0.00877 0.01444 0.01729
Y14 0.03389 -0.00497 0.00542
Y15 -0.04595 -0.02158 -0.01955
Y16 -0.04548 0.03039 -0.01340
Y17 -0.03386 -0.01008 -0.00708
Y18 -0.00251 0.00579 -0.00796
Y19 0.00251 -0.00579 0.00796
Y20 0.04595 0.02158 0.01955
Y21 -0.03389 0.00497 -0.00542
Y22 -0.00408 -0.00620 0.03021
Y23 0.03802 -0.00509 0.00320
Y24 0.03386 0.01008 0.00708
Sn1 -0.05075 -0.01286 -0.02183
Sn2 -0.00488 0.00240 -0.00783
Sn3 0.00488 -0.00240 0.00783
Sn4 0.04345 -0.00988 -0.01762
Sn5 0.05075 0.01286 0.02183
Sn6 -0.03259 0.01850 -0.00066
Sn7 0.03259 -0.01850 0.00066
Sn8 -0.04345 0.00988 0.01762

strain xy +2%
stress -0.0328 -0.0246 -0.0251 -0.0194 0.0325 0.8763
Zn1 0.10087 -0.02803 0.01140
Zn2 -0.10087 0.02803 -0.01140
Y1 0.00379 0.01316 -0.01790
Y2 -0.00379 -0.01316 0.01790
Y3 -0.03725 -0.01127 0.02345
Y4 -0.04474 0.00299 -0.01142
Y5 0.04474 -0.00299 0.01142
Y6 0.04252 0.00836 0.01157
Y7 -0.03305 0.00772 0.01243
Y8 -0.01766 -0.00294 -0.00206
Y9 0.03305 -0.00772 -0.01243
Y10 0.05097 0.01789 -0.01608
Y11 -0.00267 0.00830 0.01444
Y12 0.00267 -0.00830 -0.01444
Y13 -0.04252 -0.00836 -0.01157
Y14 -0.06848 -0.01824 0.00032
Y15 0.01201 -0.01237 0.00747
Y16 0.03725 0.01127 -0.02345
Y17 0.08488 -0.02597 -0.00874
Y18 -0.04926 0.01647 0.00182
Y19 0.04926 -0.01647 -0.00182
Y20 -0.01201 0.01237 -0.00747
Y21 0.06848 0.01824 -0.00032
Y22 -0.05097 -0.01789 0.01608
Y23 0.01766 0.00294 0.00206
Y24 -0.08488 0.02597 0.00874
Sn1 0.00558 -0.01309 0.00523
Sn2 -0.01825 0.00741 0.00287
Sn3 0.01825 -0.00741 -0.00287
Sn4 -0.00954 -0.00982 -0.00052
Sn5 -0.00558 0.01309 -0.00523
Sn6 -0.02463 0.01100 -0.01857
Sn7 0.02463 -0.01100 0.01857
Sn8 0.00954 0.00982 0.00052

strain xy -2%
stress -0.0068 -0.0248 -0.0033 0.0096 -0.0259 -0.8814
Zn1 -0.09739 0.02604 -0.00987
Zn2 0.09739 -0.02604 0.00987
Y1 -0.00554 -0.01115 0.01590
Y2 0.00554 0.01115 -0.01590
Y3 0.03592 0.01400 -0.02131
Y4 0.04819 0.00665 0.01146
Y5 -0.04819 -0.00665 -0.01146
Y6 -0.04096 -0.00682 -0.01262
Y7 0.03172 -0.00496 -0.00825
Y8 0.01701 0.00359 0.00580
Y9 -0.03172 0.00496 0.00825
Y10 -0.05450 -0.02426 0.01270
Y11 -0.00049 -0.00244 -0.01403
Y12 0.00049 0.00244 0.01403
Y13 0.04096 0.00682 0.01262
Y14 0.07203 0.02609 0.00584
Y15 -0.00360 0.01217 -0.01084
Y16 -0.03592 -0.01400 0.02131
Y17 -0.08512 0.01579 0.00287
Y18 0.04832 -0.00958 0.00195
Y19 -0.04832 0.00958 -0.00195
Y20 0.00360 -0.01217 0.01084
Y21 -0.07203 -0.02609 -0.00584
Y22 0.05450 0.02426 -0.01270
Y23 -0.01701 -0.00359 -0.00580
Y24 0.08512 -0.01579 -0.00287
Sn1 -0.00767 0.00461 -0.00056
Sn2 0.01389 0.00060 0.00314
Sn3 -0.01389 -0.00060 -0.00314
Sn4 0.00926 0.01916 -0.00372
Sn5 0.00767 -0.00461 0.00056
Sn6 0.02375 -0.01506 0.00469
Sn7 -0.02375 0.01506 -0.00469
Sn8 -0.00926 -0.01916 0.00372
```

### The squeezed cell

Its vectors, as rows in Å, are:

```
 8.9449  -0.0061   0.0004
-2.0922  10.8112  -0.0101
-4.4318  -2.3274  10.0956
```

It returned this stress in GPa, positive in tension:

```
-0.6736  -0.0013   0.0027
-0.0013  -0.6803  -0.0019
 0.0027  -0.0019  -0.6842
```

So its pressure is +0.6793 GPa from the relaxed cell's 0.0001, at a volume -1.20% from it. The largest force left on an atom is 3.9 meV/Å. Its displaced cells returned these forces in eV/Å, with the shifts in Å:

```
at rest
Zn1 0.00170 -0.00057 0.00010
Zn2 -0.00170 0.00057 -0.00010
Y1 -0.00162 0.00092 -0.00050
Y2 0.00162 -0.00092 0.00050
Y3 -0.00031 -0.00026 0.00001
Y4 0.00115 -0.00117 -0.00051
Y5 -0.00115 0.00117 0.00051
Y6 0.00086 0.00143 -0.00154
Y7 -0.00021 -0.00133 -0.00090
Y8 -0.00037 -0.00161 0.00114
Y9 0.00021 0.00133 0.00090
Y10 -0.00226 -0.00140 -0.00129
Y11 -0.00168 0.00058 0.00021
Y12 0.00168 -0.00058 -0.00021
Y13 -0.00086 -0.00143 0.00154
Y14 0.00102 -0.00090 0.00020
Y15 0.00389 -0.00021 0.00044
Y16 0.00031 0.00026 -0.00001
Y17 -0.00023 -0.00066 -0.00039
Y18 -0.00136 0.00153 0.00171
Y19 0.00136 -0.00153 -0.00171
Y20 -0.00389 0.00021 -0.00044
Y21 -0.00102 0.00090 -0.00020
Y22 0.00226 0.00140 0.00129
Y23 0.00037 0.00161 -0.00114
Y24 0.00023 0.00066 0.00039
Sn1 -0.00071 0.00035 -0.00111
Sn2 -0.00186 0.00048 0.00012
Sn3 0.00186 -0.00048 -0.00012
Sn4 -0.00079 0.00172 0.00103
Sn5 0.00071 -0.00035 0.00111
Sn6 0.00013 0.00037 -0.00369
Sn7 -0.00013 -0.00037 0.00369
Sn8 0.00079 -0.00172 -0.00103

Zn1 moved by 0.01500 -0.00001 0.00000
Zn1 -0.06814 -0.00649 -0.00080
Zn2 -0.00201 0.00085 0.00009
Y1 -0.00166 0.00146 -0.00185
Y2 0.00144 -0.00159 0.00257
Y3 0.00000 -0.00029 -0.00007
Y4 0.00171 -0.00235 -0.00082
Y5 -0.00018 0.00144 0.00059
Y6 0.00406 0.00147 -0.00179
Y7 0.00038 -0.00124 -0.00107
Y8 -0.00095 -0.00187 0.00121
Y9 0.00159 0.00126 0.00075
Y10 0.02657 0.01259 0.00394
Y11 -0.00260 0.00064 0.00000
Y12 0.00269 -0.00029 0.00037
Y13 -0.00064 -0.00152 0.00323
Y14 0.00190 -0.00017 -0.00201
Y15 0.00544 -0.00094 0.00016
Y16 0.00195 0.00013 -0.00037
Y17 -0.00071 -0.00059 -0.00054
Y18 -0.00093 0.00137 0.00091
Y19 0.03012 -0.01621 -0.00476
Y20 -0.00488 0.00859 0.00077
Y21 -0.00141 0.00063 -0.00023
Y22 0.00250 0.00173 0.00140
Y23 0.00278 0.00094 -0.00113
Y24 -0.00112 -0.00010 -0.00018
Sn1 -0.00018 0.00233 -0.00223
Sn2 -0.00231 0.00066 0.00011
Sn3 0.00189 -0.00096 0.00030
Sn4 -0.00001 0.00117 -0.00035
Sn5 0.00164 0.00019 0.00244
Sn6 0.00053 0.00054 -0.00370
Sn7 -0.00050 -0.00028 0.00326
Sn8 0.00105 -0.00311 -0.00022

Zn1 moved by -0.01500 0.00001 0.00000
Zn1 0.07138 0.00435 0.00051
Zn2 -0.00140 0.00030 -0.00030
Y1 -0.00158 0.00038 0.00084
Y2 0.00180 -0.00026 -0.00157
Y3 -0.00062 -0.00024 0.00010
Y4 0.00057 0.00001 -0.00019
Y5 -0.00211 0.00089 0.00042
Y6 -0.00234 0.00142 -0.00130
Y7 -0.00081 -0.00143 -0.00077
Y8 0.00020 -0.00135 0.00107
Y9 -0.00115 0.00138 0.00107
Y10 -0.02948 -0.01478 -0.00622
Y11 -0.00076 0.00048 0.00042
Y12 0.00068 -0.00094 -0.00082
Y13 -0.00100 -0.00141 -0.00002
Y14 0.00025 -0.00169 0.00222
Y15 0.00228 0.00045 0.00085
Y16 -0.00133 0.00040 0.00034
Y17 0.00024 -0.00072 -0.00022
Y18 -0.00178 0.00168 0.00250
Y19 -0.02899 0.01380 0.00154
Y20 -0.00284 -0.00803 -0.00164
Y21 -0.00063 0.00118 -0.00016
Y22 0.00202 0.00106 0.00119
Y23 -0.00203 0.00222 -0.00112
Y24 0.00156 0.00141 0.00088
Sn1 -0.00126 -0.00164 0.00002
Sn2 -0.00140 0.00032 0.00012
Sn3 0.00182 -0.00001 -0.00054
Sn4 -0.00157 0.00226 0.00240
Sn5 -0.00023 -0.00089 -0.00022
Sn6 -0.00027 0.00018 -0.00368
Sn7 0.00024 -0.00044 0.00411
Sn8 0.00055 -0.00033 -0.00184

Zn1 moved by -0.00285 0.01473 -0.00001
Zn1 0.00996 -0.08473 -0.00632
Zn2 -0.00138 0.00059 -0.00090
Y1 -0.00193 0.00063 0.00027
Y2 0.00185 -0.00105 0.00053
Y3 -0.00116 -0.00029 -0.00108
Y4 0.00030 0.00078 0.00019
Y5 -0.00105 0.00101 0.00144
Y6 -0.00003 0.00056 -0.00109
Y7 -0.00077 -0.00133 -0.00018
Y8 0.00014 -0.00148 0.00182
Y9 0.00009 0.00239 -0.00007
Y10 0.00237 -0.00071 -0.00023
Y11 -0.00140 0.00016 -0.00001
Y12 0.00112 0.01211 0.00388
Y13 0.00147 -0.00053 0.00173
Y14 0.00155 -0.00012 0.00147
Y15 0.00247 0.00151 0.00162
Y16 -0.00004 0.00065 -0.00136
Y17 -0.00014 -0.00007 -0.00083
Y18 -0.00204 0.00228 0.00212
Y19 -0.01533 0.00565 -0.00025
Y20 0.00276 0.04305 0.00213
Y21 -0.00090 0.00119 -0.00093
Y22 0.00327 0.00147 0.00167
Y23 -0.00060 0.00850 -0.00663
Y24 -0.00036 0.00148 0.00046
Sn1 0.00059 0.00164 -0.00161
Sn2 -0.00123 0.00071 -0.00028
Sn3 0.00203 0.00033 0.00087
Sn4 -0.00189 0.00228 0.00204
Sn5 0.00104 0.00011 0.00161
Sn6 0.00039 0.00047 -0.00378
Sn7 -0.00056 -0.00010 0.00342
Sn8 -0.00058 0.00086 -0.00171

Zn1 moved by 0.00285 -0.01473 0.00001
Zn1 -0.00578 0.08459 0.00660
Zn2 -0.00203 0.00056 0.00072
Y1 -0.00131 0.00121 -0.00127
Y2 0.00140 -0.00081 0.00048
Y3 0.00058 -0.00021 0.00112
Y4 0.00197 -0.00308 -0.00120
Y5 -0.00123 0.00132 -0.00044
Y6 0.00172 0.00231 -0.00198
Y7 0.00034 -0.00134 -0.00162
Y8 -0.00089 -0.00175 0.00047
Y9 0.00034 0.00027 0.00188
Y10 -0.00688 -0.00220 -0.00234
Y11 -0.00195 0.00099 0.00043
Y12 0.00226 -0.01236 -0.00394
Y13 -0.00313 -0.00240 0.00142
Y14 0.00053 -0.00166 -0.00114
Y15 0.00530 -0.00194 -0.00071
Y16 0.00066 -0.00010 0.00134
Y17 -0.00033 -0.00126 0.00005
Y18 -0.00068 0.00076 0.00128
Y19 0.01763 -0.00873 -0.00312
Y20 -0.01104 -0.04457 -0.00323
Y21 -0.00115 0.00062 0.00054
Y22 0.00126 0.00129 0.00090
Y23 0.00135 -0.00507 0.00399
Y24 0.00084 -0.00014 0.00032
Sn1 -0.00201 -0.00092 -0.00062
Sn2 -0.00248 0.00025 0.00051
Sn3 0.00168 -0.00130 -0.00112
Sn4 0.00029 0.00116 0.00003
Sn5 0.00039 -0.00082 0.00062
Sn6 -0.00012 0.00027 -0.00359
Sn7 0.00030 -0.00063 0.00397
Sn8 0.00217 -0.00429 -0.00035

Zn1 moved by -0.00590 -0.00310 0.01344
Zn1 0.02973 0.01341 -0.01933
Zn2 -0.00146 -0.00025 0.00002
Y1 -0.00105 0.00119 -0.00075
Y2 0.00104 0.00017 -0.00152
Y3 -0.00029 -0.00025 0.00051
Y4 0.00139 -0.00064 -0.00132
Y5 -0.00159 0.00213 0.00140
Y6 -0.00013 0.00137 -0.00284
Y7 -0.00049 -0.00150 -0.00104
Y8 -0.00024 -0.00108 0.00090
Y9 -0.00004 0.00000 0.00173
Y10 -0.00905 -0.00460 -0.00245
Y11 -0.00107 0.00063 0.00127
Y12 0.00162 0.00320 0.00217
Y13 -0.00183 -0.00248 0.00169
Y14 -0.00054 0.00020 0.00366
Y15 0.00398 -0.00026 0.00016
Y16 -0.00055 0.00094 -0.00298
Y17 -0.00037 -0.00138 0.00054
Y18 -0.00195 0.00078 0.00235
Y19 -0.01185 0.00415 -0.00009
Y20 -0.00395 -0.01019 -0.00110
Y21 -0.00066 0.00130 0.00195
Y22 0.00187 0.00118 0.00098
Y23 -0.00020 -0.00866 0.00929
Y24 -0.00119 0.00086 -0.00055
Sn1 -0.00163 -0.00130 -0.00043
Sn2 -0.00219 0.00005 0.00150
Sn3 0.00210 0.00054 0.00069
Sn4 -0.00165 0.00237 0.00229
Sn5 0.00082 -0.00007 0.00112
Sn6 -0.00023 0.00062 -0.00311
Sn7 0.00035 -0.00025 0.00461
Sn8 0.00134 -0.00219 -0.00134

Zn1 moved by 0.00590 0.00310 -0.01344
Zn1 -0.02622 -0.01491 0.02023
Zn2 -0.00193 0.00140 -0.00022
Y1 -0.00218 0.00065 -0.00026
Y2 0.00219 -0.00203 0.00253
Y3 -0.00031 -0.00027 -0.00049
Y4 0.00089 -0.00168 0.00032
Y5 -0.00071 0.00021 -0.00038
Y6 0.00183 0.00149 -0.00024
Y7 0.00006 -0.00117 -0.00080
Y8 -0.00051 -0.00215 0.00139
Y9 0.00047 0.00265 0.00010
Y10 0.00452 0.00174 -0.00010
Y11 -0.00229 0.00051 -0.00084
Y12 0.00175 -0.00443 -0.00262
Y13 0.00016 -0.00047 0.00146
Y14 0.00279 -0.00210 -0.00349
Y15 0.00369 -0.00027 0.00091
Y16 0.00115 -0.00040 0.00294
Y17 -0.00009 0.00005 -0.00129
Y18 -0.00077 0.00225 0.00109
Y19 0.01442 -0.00716 -0.00342
Y20 -0.00379 0.01078 0.00018
Y21 -0.00139 0.00051 -0.00235
Y22 0.00265 0.00161 0.00161
Y23 0.00089 0.01246 -0.01219
Y24 0.00164 0.00048 0.00128
Sn1 0.00021 0.00201 -0.00178
Sn2 -0.00151 0.00093 -0.00129
Sn3 0.00161 -0.00153 -0.00093
Sn4 0.00006 0.00108 -0.00022
Sn5 0.00059 -0.00063 0.00110
Sn6 0.00051 0.00011 -0.00427
Sn7 -0.00062 -0.00048 0.00275
Sn8 0.00025 -0.00124 -0.00072

Y1 moved by 0.01500 -0.00001 0.00000
Zn1 0.00167 -0.00090 0.00064
Zn2 -0.00188 0.00077 -0.00078
Y1 -0.05376 0.00098 -0.00069
Y2 -0.00775 -0.00048 0.00071
Y3 0.00759 -0.00470 -0.00731
Y4 0.00735 0.00270 0.00402
Y5 0.00265 -0.00298 -0.00472
Y6 0.00090 0.00070 -0.00168
Y7 0.00717 -0.00817 0.00293
Y8 0.00456 0.00362 -0.00054
Y9 0.00656 0.00826 -0.00294
Y10 -0.00144 -0.00174 -0.00099
Y11 -0.00016 0.00074 -0.00131
Y12 0.00317 -0.00040 0.00132
Y13 -0.00071 -0.00093 0.00151
Y14 0.00103 -0.00016 0.00003
Y15 0.00383 -0.00033 0.00075
Y16 0.00730 0.00552 0.00777
Y17 0.00063 0.00038 0.00013
Y18 -0.00084 0.00155 0.00145
Y19 0.00087 -0.00098 -0.00126
Y20 -0.00385 0.00034 -0.00028
Y21 -0.00089 0.00026 -0.00036
Y22 0.00158 0.00117 0.00126
Y23 0.00517 -0.00453 0.00125
Y24 0.00099 -0.00045 -0.00040
Sn1 0.00161 0.00013 -0.00039
Sn2 -0.00004 -0.00012 -0.00007
Sn3 0.00301 -0.00026 -0.00038
Sn4 0.00169 0.00184 0.00030
Sn5 -0.00109 -0.00112 0.00236
Sn6 0.00253 0.00069 -0.00401
Sn7 0.00133 -0.00021 0.00407
Sn8 -0.00077 -0.00119 -0.00239

Y1 moved by -0.01500 0.00001 0.00000
Zn1 0.00175 -0.00026 -0.00044
Zn2 -0.00153 0.00038 0.00057
Y1 0.05053 0.00085 -0.00034
Y2 0.01132 -0.00133 0.00031
Y3 -0.00823 0.00426 0.00742
Y4 -0.00512 -0.00496 -0.00498
Y5 -0.00499 0.00524 0.00571
Y6 0.00080 0.00215 -0.00141
Y7 -0.00764 0.00561 -0.00478
Y8 -0.00535 -0.00675 0.00281
Y9 -0.00617 -0.00571 0.00480
Y10 -0.00309 -0.00104 -0.00158
Y11 -0.00321 0.00045 0.00175
Y12 0.00018 -0.00077 -0.00174
Y13 -0.00099 -0.00191 0.00158
Y14 0.00103 -0.00164 0.00036
Y15 0.00393 -0.00007 0.00017
Y16 -0.00672 -0.00508 -0.00789
Y17 -0.00107 -0.00172 -0.00089
Y18 -0.00188 0.00149 0.00198
Y19 0.00184 -0.00209 -0.00217
Y20 -0.00392 0.00008 -0.00062
Y21 -0.00118 0.00154 -0.00004
Y22 0.00294 0.00163 0.00133
Y23 -0.00448 0.00767 -0.00352
Y24 -0.00052 0.00177 0.00114
Sn1 -0.00304 0.00055 -0.00180
Sn2 -0.00368 0.00104 0.00030
Sn3 0.00072 -0.00076 0.00014
Sn4 -0.00330 0.00163 0.00172
Sn5 0.00254 0.00037 0.00002
Sn6 -0.00229 0.00007 -0.00336
Sn7 -0.00157 -0.00048 0.00331
Sn8 0.00239 -0.00222 0.00014

Y1 moved by -0.00285 0.01473 -0.00001
Zn1 0.00224 -0.00069 0.00049
Zn2 -0.00232 0.00028 0.00090
Y1 0.00829 -0.07044 0.00323
Y2 0.00389 0.00086 0.00125
Y3 -0.00774 0.00110 0.00521
Y4 0.00653 0.00009 0.00345
Y5 -0.00774 0.00326 0.00769
Y6 0.00092 0.00120 -0.00214
Y7 -0.00961 0.00484 -0.00487
Y8 0.00724 0.00277 -0.00328
Y9 0.00754 0.00516 -0.00175
Y10 -0.00297 -0.00114 0.00000
Y11 -0.00130 0.00082 -0.00130
Y12 0.00112 -0.00101 -0.00184
Y13 -0.00036 -0.00079 0.00197
Y14 0.00189 -0.00149 0.00111
Y15 0.00427 -0.00024 -0.00115
Y16 0.00511 -0.00003 0.00414
Y17 -0.00126 -0.00147 -0.00017
Y18 -0.00143 0.00149 0.00294
Y19 0.00147 -0.00241 -0.00203
Y20 -0.00465 -0.00055 0.00031
Y21 -0.00063 0.00475 -0.00070
Y22 0.00252 0.00172 0.00056
Y23 -0.01039 0.01009 -0.00666
Y24 -0.00011 0.00380 0.00074
Sn1 -0.00088 -0.00027 -0.00203
Sn2 -0.00247 0.00260 0.00041
Sn3 0.00066 0.02501 0.00451
Sn4 -0.00161 0.00121 0.00080
Sn5 0.00046 -0.00009 -0.00663
Sn6 -0.00079 0.00185 -0.00333
Sn7 0.00079 0.01086 0.00691
Sn8 0.00131 -0.00318 -0.00872

Y1 moved by 0.00285 -0.01473 0.00001
Zn1 0.00115 -0.00044 -0.00029
Zn2 -0.00108 0.00085 -0.00108
Y1 -0.01155 0.07150 -0.00429
Y2 -0.00057 -0.00271 -0.00024
Y3 0.00716 -0.00167 -0.00515
Y4 -0.00433 -0.00251 -0.00447
Y5 0.00545 -0.00086 -0.00676
Y6 0.00079 0.00165 -0.00096
Y7 0.00899 -0.00748 0.00293
Y8 -0.00794 -0.00601 0.00548
Y9 -0.00716 -0.00244 0.00361
Y10 -0.00155 -0.00165 -0.00256
Y11 -0.00206 0.00034 0.00172
Y12 0.00224 -0.00013 0.00143
Y13 -0.00136 -0.00207 0.00111
Y14 0.00017 -0.00027 -0.00073
Y15 0.00351 -0.00018 0.00207
Y16 -0.00444 0.00069 -0.00411
Y17 0.00079 0.00011 -0.00062
Y18 -0.00129 0.00158 0.00045
Y19 0.00127 -0.00060 -0.00140
Y20 -0.00313 0.00096 -0.00120
Y21 -0.00141 -0.00297 0.00032
Y22 0.00202 0.00103 0.00204
Y23 0.01132 -0.00698 0.00457
Y24 0.00057 -0.00246 0.00003
Sn1 -0.00052 0.00097 -0.00021
Sn2 -0.00125 -0.00162 -0.00017
Sn3 0.00305 -0.02438 -0.00440
Sn4 0.00003 0.00223 0.00127
Sn5 0.00095 -0.00067 0.00888
Sn6 0.00104 -0.00112 -0.00403
Sn7 -0.00112 -0.01253 0.00020
Sn8 0.00026 -0.00016 0.00654

Y1 moved by -0.00590 -0.00310 0.01344
Zn1 0.00039 0.00006 -0.00087
Zn2 0.00035 0.00092 -0.00114
Y1 0.01880 0.01919 -0.10558
Y2 0.00552 -0.00077 0.00227
Y3 -0.01057 0.00478 0.00590
Y4 0.00564 0.00010 0.00330
Y5 -0.00791 0.00732 0.00898
Y6 0.00052 0.00238 -0.00141
Y7 0.00302 -0.00379 -0.00038
Y8 -0.00964 -0.00957 0.00414
Y9 -0.00769 -0.00631 0.00420
Y10 -0.00102 -0.00055 -0.00130
Y11 -0.00424 -0.00008 0.00633
Y12 0.00228 -0.00074 0.00403
Y13 -0.00074 -0.00088 0.00215
Y14 0.00158 -0.00069 0.00001
Y15 0.00322 -0.00017 0.00063
Y16 0.00308 0.00321 0.00020
Y17 0.00000 -0.00035 -0.00033
Y18 -0.00361 0.00204 0.00207
Y19 0.00275 -0.00214 -0.00265
Y20 -0.00346 0.00054 -0.00179
Y21 -0.00113 0.00073 -0.00035
Y22 0.00127 0.00049 0.00065
Y23 0.00533 -0.00240 -0.00017
Y24 -0.00059 0.00052 0.00053
Sn1 -0.00156 0.00040 -0.00036
Sn2 -0.00259 0.00066 -0.00029
Sn3 0.00168 -0.00156 -0.00187
Sn4 -0.00202 0.00164 0.00284
Sn5 0.00262 -0.00589 0.03151
Sn6 -0.00067 0.00023 -0.00420
Sn7 -0.00063 -0.00114 0.00331
Sn8 0.00002 -0.00817 0.03966

Y1 moved by 0.00590 0.00310 -0.01344
Zn1 0.00300 -0.00120 0.00108
Zn2 -0.00377 0.00021 0.00094
Y1 -0.02191 -0.01728 0.10403
Y2 -0.00216 -0.00108 -0.00126
Y3 0.00987 -0.00514 -0.00584
Y4 -0.00349 -0.00246 -0.00442
Y5 0.00566 -0.00514 -0.00806
Y6 0.00120 0.00047 -0.00168
Y7 -0.00335 0.00104 -0.00135
Y8 0.00899 0.00655 -0.00189
Y9 0.00801 0.00882 -0.00234
Y10 -0.00347 -0.00223 -0.00134
Y11 0.00090 0.00123 -0.00591
Y12 0.00108 -0.00043 -0.00444
Y13 -0.00097 -0.00195 0.00095
Y14 0.00049 -0.00113 0.00040
Y15 0.00455 -0.00024 0.00026
Y16 -0.00233 -0.00264 -0.00007
Y17 -0.00047 -0.00095 -0.00046
Y18 0.00091 0.00100 0.00141
Y19 -0.00006 -0.00089 -0.00080
Y20 -0.00433 -0.00011 0.00089
Y21 -0.00092 0.00106 -0.00004
Y22 0.00323 0.00229 0.00195
Y23 -0.00470 0.00567 -0.00223
Y24 0.00105 0.00081 0.00024
Sn1 0.00011 0.00032 -0.00188
Sn2 -0.00111 0.00031 0.00054
Sn3 0.00202 0.00051 0.00170
Sn4 0.00045 0.00178 -0.00075
Sn5 -0.00144 0.00554 -0.03105
Sn6 0.00094 0.00050 -0.00318
Sn7 0.00037 0.00039 0.00407
Sn8 0.00166 0.00438 -0.03948

Y3 moved by 0.01500 -0.00001 0.00000
Zn1 0.00201 -0.00142 0.00005
Zn2 -0.00006 0.00054 -0.00033
Y1 0.00631 -0.00522 -0.00990
Y2 0.00862 0.00528 0.00804
Y3 -0.07939 -0.00401 -0.01193
Y4 -0.00266 -0.00125 -0.00271
Y5 -0.00187 0.00092 -0.00011
Y6 0.00350 -0.00196 -0.00737
Y7 -0.00128 -0.00165 -0.00024
Y8 0.00044 -0.00177 0.00135
Y9 -0.00163 0.00270 0.00081
Y10 -0.00100 -0.00115 -0.00035
Y11 -0.00503 -0.00016 0.00109
Y12 0.00316 -0.00042 -0.00036
Y13 -0.00140 -0.00163 0.00068
Y14 0.00302 -0.00118 0.00075
Y15 0.00396 -0.00010 0.00002
Y16 0.00096 0.00084 0.00025
Y17 0.00049 -0.00019 0.00008
Y18 -0.00195 0.00211 -0.00048
Y19 0.00126 -0.00155 -0.00169
Y20 0.00429 0.01239 0.01001
Y21 -0.00092 0.00004 0.00019
Y22 0.00239 0.00036 0.00539
Y23 0.00204 0.00147 -0.00164
Y24 -0.00082 0.00146 0.00091
Sn1 0.01657 0.01563 -0.00604
Sn2 -0.00118 0.00124 0.00033
Sn3 0.00813 0.00332 -0.00434
Sn4 -0.00040 0.00145 0.00054
Sn5 0.00097 -0.00008 0.00161
Sn6 0.01485 -0.01092 0.00731
Sn7 0.00036 -0.00074 0.00318
Sn8 0.01625 -0.01435 0.00488

Y3 moved by -0.01500 0.00001 0.00000
Zn1 0.00139 0.00024 0.00015
Zn2 -0.00334 0.00061 0.00015
Y1 -0.00951 0.00692 0.00878
Y2 -0.00541 -0.00717 -0.00703
Y3 0.07902 0.00409 0.01232
Y4 0.00476 -0.00111 0.00173
Y5 -0.00044 0.00142 0.00114
Y6 -0.00181 0.00486 0.00438
Y7 0.00085 -0.00102 -0.00153
Y8 -0.00117 -0.00145 0.00088
Y9 0.00205 -0.00009 0.00099
Y10 -0.00352 -0.00166 -0.00226
Y11 0.00165 0.00140 -0.00077
Y12 0.00020 -0.00081 -0.00002
Y13 -0.00034 -0.00121 0.00241
Y14 -0.00094 -0.00059 -0.00035
Y15 0.00383 -0.00035 0.00083
Y16 -0.00035 -0.00033 -0.00029
Y17 -0.00094 -0.00113 -0.00088
Y18 -0.00076 0.00096 0.00381
Y19 0.00145 -0.00150 -0.00177
Y20 -0.01205 -0.01190 -0.01076
Y21 -0.00116 0.00175 -0.00058
Y22 0.00213 0.00246 -0.00281
Y23 -0.00129 0.00169 -0.00063
Y24 0.00129 -0.00014 -0.00018
Sn1 -0.01851 -0.01557 0.00402
Sn2 -0.00252 -0.00029 -0.00009
Sn3 -0.00410 -0.00399 0.00385
Sn4 -0.00117 0.00200 0.00153
Sn5 0.00045 -0.00060 0.00063
Sn6 -0.01509 0.01218 -0.01517
Sn7 -0.00062 0.00003 0.00420
Sn8 -0.01405 0.01030 -0.00667

Y3 moved by -0.00285 0.01473 -0.00001
Zn1 0.00162 -0.00046 0.00010
Zn2 -0.00215 0.00094 0.00071
Y1 -0.00749 0.00261 0.00485
Y2 0.00553 -0.00143 0.00474
Y3 0.01075 -0.08074 0.00968
Y4 0.00280 -0.00284 0.00082
Y5 -0.00132 0.00221 0.00102
Y6 -0.00257 0.00938 0.00411
Y7 0.00000 -0.00278 -0.00371
Y8 -0.00002 -0.00060 0.00098
Y9 0.00020 0.00739 0.00219
Y10 -0.00110 -0.00091 -0.00219
Y11 -0.00108 0.00544 -0.00862
Y12 0.00185 -0.00004 0.00049
Y13 -0.00144 -0.00130 0.00141
Y14 0.00005 0.00074 -0.00023
Y15 0.00442 -0.00085 -0.00028
Y16 0.00076 -0.00111 -0.00181
Y17 -0.00041 -0.00001 -0.00126
Y18 -0.00174 0.00090 0.00281
Y19 0.00007 0.00102 -0.00146
Y20 0.00373 0.01095 0.00547
Y21 -0.00121 0.00166 -0.00047
Y22 0.00290 0.00211 -0.00054
Y23 0.00041 0.00366 -0.00171
Y24 0.00103 0.00496 0.00277
Sn1 0.00965 0.01113 -0.00512
Sn2 -0.00140 0.00067 0.00049
Sn3 0.00461 0.00339 -0.00241
Sn4 -0.00094 0.00171 0.00180
Sn5 0.00087 -0.00047 0.00230
Sn6 -0.01543 0.01300 -0.01501
Sn7 -0.00061 0.00017 0.00338
Sn8 -0.01235 0.00950 -0.00529

Y3 moved by 0.00285 -0.01473 0.00001
Zn1 0.00179 -0.00069 0.00011
Zn2 -0.00126 0.00022 -0.00090
Y1 0.00429 -0.00077 -0.00595
Y2 -0.00220 -0.00036 -0.00366
Y3 -0.01131 0.08022 -0.00988
Y4 -0.00053 0.00045 -0.00185
Y5 -0.00097 0.00014 0.00001
Y6 0.00410 -0.00627 -0.00696
Y7 -0.00041 0.00015 0.00192
Y8 -0.00072 -0.00262 0.00129
Y9 0.00023 -0.00508 -0.00046
Y10 -0.00343 -0.00191 -0.00041
Y11 -0.00232 -0.00430 0.00919
Y12 0.00152 -0.00116 -0.00091
Y13 -0.00026 -0.00157 0.00167
Y14 0.00201 -0.00249 0.00066
Y15 0.00335 0.00038 0.00115
Y16 -0.00014 0.00168 0.00184
Y17 -0.00005 -0.00129 0.00047
Y18 -0.00095 0.00215 0.00062
Y19 0.00266 -0.00409 -0.00199
Y20 -0.01140 -0.01054 -0.00633
Y21 -0.00086 0.00014 0.00007
Y22 0.00164 0.00070 0.00315
Y23 0.00034 -0.00045 -0.00056
Y24 -0.00052 -0.00319 -0.00208
Sn1 -0.01142 -0.01066 0.00303
Sn2 -0.00233 0.00028 -0.00027
Sn3 -0.00087 -0.00431 0.00216
Sn4 -0.00064 0.00174 0.00026
Sn5 0.00054 -0.00023 -0.00008
Sn6 0.01515 -0.01194 0.00722
Sn7 0.00037 -0.00092 0.00398
Sn8 0.01463 -0.01342 0.00350

Y3 moved by -0.00590 -0.00310 0.01344
Zn1 0.00151 -0.00125 0.00035
Zn2 -0.00264 -0.00078 -0.00360
Y1 -0.01033 0.00656 0.00616
Y2 0.00478 0.00165 0.00079
Y3 0.02090 0.02544 -0.04564
Y4 0.00439 0.00032 0.00099
Y5 -0.00065 0.00113 0.00090
Y6 -0.00389 0.00726 0.00242
Y7 -0.00022 -0.00247 0.00934
Y8 -0.00077 -0.00280 0.00335
Y9 0.00122 0.00286 0.00090
Y10 -0.00293 -0.00158 -0.00123
Y11 -0.00036 -0.00660 0.00945
Y12 0.00095 -0.00117 -0.00002
Y13 -0.00073 -0.00128 0.00188
Y14 0.00056 -0.00123 0.00105
Y15 0.00330 -0.00003 0.00062
Y16 0.00017 -0.00129 -0.00110
Y17 0.00014 -0.00163 0.00026
Y18 -0.00060 0.00115 0.00002
Y19 0.00136 -0.00185 -0.00109
Y20 -0.00021 0.00168 -0.00218
Y21 -0.00116 0.00090 -0.00020
Y22 0.00078 0.00150 -0.00267
Y23 -0.00040 0.00234 -0.00016
Y24 -0.00046 -0.00387 -0.00073
Sn1 -0.01578 -0.01521 0.00467
Sn2 -0.00198 0.00023 0.00014
Sn3 -0.00474 -0.00512 0.00622
Sn4 -0.00043 0.00257 0.00245
Sn5 0.00020 -0.00016 0.00200
Sn6 0.00660 -0.00438 0.00121
Sn7 -0.00027 0.00021 0.00384
Sn8 0.00171 -0.00312 -0.00039

Y3 moved by 0.00590 0.00310 -0.01344
Zn1 0.00190 0.00011 -0.00015
Zn2 -0.00077 0.00193 0.00333
Y1 0.00724 -0.00489 -0.00720
Y2 -0.00155 -0.00344 0.00030
Y3 -0.02140 -0.02553 0.04626
Y4 -0.00211 -0.00266 -0.00201
Y5 -0.00165 0.00122 0.00014
Y6 0.00548 -0.00429 -0.00547
Y7 -0.00022 -0.00008 -0.01152
Y8 0.00004 -0.00043 -0.00103
Y9 -0.00076 -0.00030 0.00088
Y10 -0.00159 -0.00122 -0.00137
Y11 -0.00295 0.00752 -0.00889
Y12 0.00240 -0.00003 -0.00040
Y13 -0.00097 -0.00158 0.00122
Y14 0.00150 -0.00056 -0.00069
Y15 0.00446 -0.00042 0.00023
Y16 0.00044 0.00187 0.00109
Y17 -0.00059 0.00028 -0.00104
Y18 -0.00211 0.00194 0.00340
Y19 0.00135 -0.00123 -0.00232
Y20 -0.00760 -0.00142 0.00117
Y21 -0.00089 0.00086 -0.00017
Y22 0.00369 0.00130 0.00532
Y23 0.00113 0.00087 -0.00213
Y24 0.00092 0.00527 0.00145
Sn1 0.01388 0.01539 -0.00687
Sn2 -0.00171 0.00073 0.00011
Sn3 0.00892 0.00458 -0.00678
Sn4 -0.00115 0.00086 -0.00038
Sn5 0.00124 -0.00057 0.00021
Sn6 -0.00636 0.00512 -0.00855
Sn7 -0.00001 -0.00095 0.00354
Sn8 -0.00021 -0.00024 -0.00171

Y4 moved by 0.01500 -0.00001 0.00000
Zn1 0.00228 -0.00132 0.00046
Zn2 -0.00074 0.00085 -0.00009
Y1 0.00466 0.00763 0.00883
Y2 0.00540 -0.00692 -0.00678
Y3 -0.00389 0.00074 0.00225
Y4 -0.07831 0.00384 0.00562
Y5 0.00053 0.00106 0.00034
Y6 0.00527 0.00325 0.00160
Y7 0.00156 -0.00106 -0.00132
Y8 -0.00165 -0.00136 0.00058
Y9 0.00227 0.00009 0.00054
Y10 -0.00226 -0.00089 -0.00258
Y11 0.00035 0.00132 0.00062
Y12 0.00019 -0.00007 -0.00145
Y13 -0.00090 -0.00041 0.00212
Y14 -0.00073 -0.00089 0.00006
Y15 0.00385 -0.00044 0.00015
Y16 -0.00041 -0.00005 0.00017
Y17 -0.00001 -0.00105 -0.00075
Y18 -0.00119 -0.00065 -0.00069
Y19 0.00251 -0.00272 -0.00135
Y20 0.00591 -0.00883 -0.00464
Y21 0.00038 0.00121 -0.00049
Y22 0.00414 0.00453 0.00436
Y23 -0.00289 0.00176 -0.00130
Y24 0.00208 0.00046 -0.00134
Sn1 0.01587 -0.02047 0.00145
Sn2 -0.00130 0.00038 0.00060
Sn3 0.00752 -0.00415 0.00197
Sn4 -0.00080 0.00206 0.00124
Sn5 0.00107 -0.00062 0.00058
Sn6 0.01131 0.00854 -0.01091
Sn7 0.00035 -0.00030 0.00401
Sn8 0.01756 0.01448 -0.00388

Y4 moved by -0.01500 0.00001 0.00000
Zn1 0.00114 0.00016 -0.00026
Zn2 -0.00267 0.00029 -0.00008
Y1 -0.00781 -0.00586 -0.00995
Y2 -0.00224 0.00506 0.00778
Y3 0.00352 -0.00122 -0.00220
Y4 0.08048 -0.00528 -0.00644
Y5 -0.00285 0.00128 0.00066
Y6 -0.00348 -0.00031 -0.00461
Y7 -0.00202 -0.00158 -0.00055
Y8 0.00090 -0.00185 0.00163
Y9 -0.00186 0.00249 0.00123
Y10 -0.00227 -0.00194 -0.00002
Y11 -0.00374 -0.00018 -0.00016
Y12 0.00318 -0.00106 0.00095
Y13 -0.00081 -0.00241 0.00099
Y14 0.00278 -0.00099 0.00038
Y15 0.00396 0.00001 0.00072
Y16 0.00102 0.00058 -0.00018
Y17 -0.00044 -0.00030 -0.00004
Y18 -0.00155 0.00375 0.00413
Y19 0.00018 -0.00034 -0.00208
Y20 -0.01383 0.00946 0.00387
Y21 -0.00245 0.00057 0.00008
Y22 0.00043 -0.00175 -0.00177
Y23 0.00368 0.00143 -0.00101
Y24 -0.00163 0.00091 0.00209
Sn1 -0.01682 0.02038 -0.00348
Sn2 -0.00242 0.00058 -0.00034
Sn3 -0.00409 0.00341 -0.00237
Sn4 -0.00079 0.00138 0.00082
Sn5 0.00035 -0.00007 0.00164
Sn6 -0.01069 -0.00750 0.00317
Sn7 -0.00063 -0.00043 0.00337
Sn8 -0.01655 -0.01869 0.00202

Y4 moved by -0.00285 0.01473 -0.00001
Zn1 0.00043 0.00127 0.00049
Zn2 -0.00162 0.00041 0.00105
Y1 0.00095 0.00169 0.00122
Y2 -0.00309 0.00151 0.00718
Y3 0.00035 -0.00213 0.00079
Y4 0.02036 -0.07754 0.00958
Y5 -0.00158 0.00141 0.00091
Y6 0.00274 0.00294 -0.00072
Y7 -0.00078 -0.00058 -0.00129
Y8 0.00025 -0.00169 -0.00047
Y9 -0.00045 0.00372 -0.00067
Y10 -0.00415 -0.00159 -0.00149
Y11 -0.00188 0.00217 -0.00040
Y12 0.00214 0.00164 -0.00316
Y13 -0.00024 -0.00461 -0.00120
Y14 0.00041 0.00832 -0.00147
Y15 0.00413 -0.00076 0.00000
Y16 0.00020 0.00132 0.00003
Y17 -0.00036 -0.00033 -0.00111
Y18 -0.00377 0.00290 0.00276
Y19 0.00188 -0.00051 -0.00178
Y20 -0.01082 0.00815 0.00319
Y21 -0.00203 0.00158 -0.00025
Y22 0.00336 0.00220 0.00024
Y23 0.00097 0.00257 0.00011
Y24 0.00007 0.00232 0.00025
Sn1 -0.02007 0.02261 -0.00606
Sn2 -0.00256 0.00086 -0.00059
Sn3 -0.00278 0.00419 -0.00302
Sn4 -0.00056 0.00142 0.00183
Sn5 0.00047 -0.00035 0.00259
Sn6 0.00594 0.00610 -0.00807
Sn7 0.00029 -0.00017 0.00396
Sn8 0.01177 0.00896 -0.00441

Y4 moved by 0.00285 -0.01473 0.00001
Zn1 0.00296 -0.00242 -0.00028
Zn2 -0.00179 0.00072 -0.00125
Y1 -0.00419 0.00020 -0.00224
Y2 0.00642 -0.00333 -0.00629
Y3 -0.00092 0.00157 -0.00080
Y4 -0.01866 0.07604 -0.01071
Y5 -0.00072 0.00093 0.00009
Y6 -0.00094 0.00001 -0.00230
Y7 0.00033 -0.00208 -0.00052
Y8 -0.00100 -0.00151 0.00274
Y9 0.00090 -0.00110 0.00245
Y10 -0.00036 -0.00128 -0.00111
Y11 -0.00146 -0.00102 0.00085
Y12 0.00121 -0.00292 0.00280
Y13 -0.00146 0.00174 0.00428
Y14 0.00162 -0.00972 0.00177
Y15 0.00365 0.00034 0.00088
Y16 0.00041 -0.00078 -0.00005
Y17 -0.00010 -0.00100 0.00034
Y18 0.00107 0.00016 0.00068
Y19 0.00084 -0.00256 -0.00163
Y20 0.00282 -0.00764 -0.00398
Y21 -0.00004 0.00023 -0.00013
Y22 0.00113 0.00060 0.00232
Y23 -0.00022 0.00056 -0.00241
Y24 0.00040 -0.00099 0.00054
Sn1 0.01970 -0.02295 0.00418
Sn2 -0.00113 0.00011 0.00083
Sn3 0.00623 -0.00501 0.00258
Sn4 -0.00103 0.00201 0.00024
Sn5 0.00095 -0.00035 -0.00036
Sn6 -0.00554 -0.00538 0.00062
Sn7 -0.00058 -0.00054 0.00341
Sn8 -0.01050 -0.01263 0.00247

Y4 moved by -0.00590 -0.00310 0.01344
Zn1 0.00144 -0.00007 -0.00096
Zn2 -0.00208 0.00138 0.00079
Y1 -0.00082 0.00225 0.00170
Y2 -0.00366 0.00678 0.00997
Y3 -0.00076 0.00053 -0.00031
Y4 0.03669 0.02335 -0.04803
Y5 -0.00194 0.00152 0.00021
Y6 0.00076 0.00154 -0.00289
Y7 -0.00086 -0.00235 0.00185
Y8 -0.00010 -0.00163 0.00273
Y9 0.00013 0.00306 0.00257
Y10 -0.00192 -0.00198 -0.00093
Y11 -0.00295 -0.00102 0.00055
Y12 0.00226 -0.00107 0.00219
Y13 -0.00104 -0.00546 -0.00069
Y14 0.00163 -0.00624 -0.00214
Y15 0.00382 0.00058 0.00051
Y16 0.00008 0.00054 0.00013
Y17 -0.00110 -0.00142 0.00126
Y18 -0.00125 0.00257 0.00408
Y19 0.00044 -0.00108 -0.00165
Y20 -0.01025 0.00607 0.00144
Y21 -0.00045 -0.00045 0.00115
Y22 0.00522 -0.00057 0.00820
Y23 0.00089 0.00082 -0.00172
Y24 -0.00011 0.00009 0.00179
Sn1 0.00007 -0.00129 -0.00048
Sn2 -0.00191 0.00116 0.00043
Sn3 0.00494 -0.00280 0.00350
Sn4 -0.00097 0.00128 0.00172
Sn5 0.00123 -0.00110 0.00176
Sn6 -0.01334 -0.00884 0.00608
Sn7 -0.00052 0.00042 0.00400
Sn8 -0.01362 -0.01657 0.00120

Y4 moved by 0.00590 0.00310 -0.01344
Zn1 0.00197 -0.00109 0.00114
Zn2 -0.00136 -0.00019 -0.00099
Y1 -0.00239 -0.00039 -0.00272
Y2 0.00699 -0.00878 -0.00906
Y3 0.00027 -0.00107 0.00032
Y4 -0.03472 -0.02558 0.04740
Y5 -0.00036 0.00085 0.00085
Y6 0.00091 0.00127 -0.00021
Y7 0.00042 -0.00030 -0.00369
Y8 -0.00065 -0.00161 -0.00056
Y9 0.00029 -0.00038 -0.00075
Y10 -0.00263 -0.00083 -0.00167
Y11 -0.00043 0.00215 -0.00011
Y12 0.00110 -0.00014 -0.00260
Y13 -0.00068 0.00257 0.00379
Y14 0.00042 0.00445 0.00260
Y15 0.00396 -0.00099 0.00038
Y16 0.00053 0.00000 -0.00014
Y17 0.00065 0.00011 -0.00206
Y18 -0.00159 0.00050 -0.00037
Y19 0.00227 -0.00198 -0.00177
Y20 0.00237 -0.00556 -0.00236
Y21 -0.00160 0.00224 -0.00154
Y22 -0.00053 0.00332 -0.00549
Y23 -0.00011 0.00235 -0.00057
Y24 0.00059 0.00121 -0.00104
Sn1 -0.00159 0.00211 -0.00176
Sn2 -0.00181 -0.00023 -0.00018
Sn3 -0.00133 0.00185 -0.00373
Sn4 -0.00060 0.00215 0.00032
Sn5 0.00019 0.00038 0.00046
Sn6 0.01437 0.01013 -0.01398
Sn7 0.00026 -0.00115 0.00338
Sn8 0.01482 0.01266 -0.00328

Y6 moved by 0.01500 -0.00001 0.00000
Zn1 0.00488 -0.00084 0.00036
Zn2 -0.00148 0.00296 -0.00060
Y1 -0.00157 0.00100 -0.00084
Y2 0.00176 -0.00038 0.00082
Y3 0.00235 -0.00316 -0.00472
Y4 0.00546 0.00147 0.00188
Y5 -0.00118 0.00180 0.00044
Y6 -0.05469 -0.00761 0.00420
Y7 0.00056 -0.00130 -0.00170
Y8 -0.00022 -0.00159 0.00200
Y9 -0.00063 0.00118 0.00155
Y10 -0.00083 -0.00623 -0.00177
Y11 -0.00169 0.00038 0.00020
Y12 0.00245 0.00026 -0.00051
Y13 0.01111 -0.00217 -0.00966
Y14 0.00644 -0.00456 0.00320
Y15 0.01753 0.00430 0.01404
Y16 -0.00022 -0.00046 -0.00029
Y17 -0.00083 -0.00006 -0.00024
Y18 -0.00267 0.00105 0.00247
Y19 0.00365 0.00323 -0.00128
Y20 -0.00468 0.00124 0.00157
Y21 -0.00058 0.00053 0.00275
Y22 0.00185 0.00570 -0.00243
Y23 0.00128 0.00202 -0.00177
Y24 0.00723 0.00328 -0.00674
Sn1 -0.00126 -0.00096 -0.00084
Sn2 -0.00231 0.00019 0.00135
Sn3 0.00424 -0.00052 -0.00238
Sn4 -0.00087 0.00131 0.00134
Sn5 0.00120 0.00007 0.00099
Sn6 0.00286 0.00011 -0.00431
Sn7 0.00007 -0.00071 0.00236
Sn8 0.00080 -0.00154 -0.00144

Y6 moved by -0.01500 0.00001 0.00000
Zn1 -0.00151 -0.00030 -0.00014
Zn2 -0.00185 -0.00180 0.00036
Y1 -0.00167 0.00085 -0.00015
Y2 0.00148 -0.00146 0.00019
Y3 -0.00297 0.00262 0.00474
Y4 -0.00329 -0.00396 -0.00305
Y5 -0.00109 0.00057 0.00060
Y6 0.05610 0.01013 -0.00733
Y7 -0.00098 -0.00135 -0.00011
Y8 -0.00054 -0.00163 0.00030
Y9 0.00105 0.00148 0.00027
Y10 -0.00372 0.00349 -0.00080
Y11 -0.00168 0.00074 0.00022
Y12 0.00090 -0.00143 0.00007
Y13 -0.01310 -0.00060 0.01306
Y14 -0.00449 0.00281 -0.00294
Y15 -0.00961 -0.00465 -0.01288
Y16 0.00085 0.00095 0.00023
Y17 0.00040 -0.00125 -0.00058
Y18 -0.00003 0.00208 0.00095
Y19 -0.00084 -0.00622 -0.00213
Y20 -0.00265 -0.00089 -0.00244
Y21 -0.00146 0.00125 -0.00306
Y22 0.00273 -0.00278 0.00495
Y23 -0.00053 0.00120 -0.00052
Y24 -0.00676 -0.00186 0.00722
Sn1 -0.00018 0.00164 -0.00137
Sn2 -0.00139 0.00075 -0.00113
Sn3 -0.00054 -0.00043 0.00212
Sn4 -0.00073 0.00213 0.00074
Sn5 0.00021 -0.00077 0.00120
Sn6 -0.00259 0.00062 -0.00300
Sn7 -0.00032 -0.00001 0.00503
Sn8 0.00080 -0.00191 -0.00062

Y6 moved by -0.00285 0.01473 -0.00001
Zn1 0.00113 -0.00140 -0.00020
Zn2 -0.00177 0.00098 -0.00089
Y1 -0.00234 0.00053 0.00021
Y2 0.00208 -0.00028 0.00142
Y3 -0.00406 0.00731 0.00730
Y4 0.00199 0.00006 0.00031
Y5 -0.00015 -0.00194 -0.00416
Y6 0.00272 -0.05375 0.00116
Y7 -0.00062 -0.00167 -0.00009
Y8 -0.00129 -0.00113 -0.00002
Y9 -0.00011 -0.00211 0.00198
Y10 -0.00955 0.01038 0.00059
Y11 -0.00174 0.00022 -0.00023
Y12 0.00015 -0.00097 -0.00020
Y13 -0.00392 -0.00118 0.00306
Y14 -0.00250 0.00103 -0.00215
Y15 0.00534 0.00138 0.00156
Y16 0.00020 0.00047 0.00014
Y17 -0.00085 0.00031 -0.00109
Y18 -0.00098 0.00213 0.00122
Y19 0.00839 0.01124 -0.00042
Y20 -0.00685 -0.00122 -0.00053
Y21 -0.00078 0.00111 0.00079
Y22 0.01033 0.01655 -0.00660
Y23 0.00129 0.00196 -0.00230
Y24 0.00463 0.00437 -0.00644
Sn1 -0.00071 0.00198 -0.00130
Sn2 -0.00220 0.00068 0.00083
Sn3 0.00132 -0.00097 0.00165
Sn4 -0.00021 0.00241 0.00206
Sn5 0.00026 0.00000 0.00112
Sn6 0.00067 0.00231 -0.00190
Sn7 -0.00028 0.00011 0.00442
Sn8 0.00039 -0.00090 -0.00130

Y6 moved by 0.00285 -0.01473 0.00001
Zn1 0.00230 0.00023 0.00040
Zn2 -0.00158 0.00004 0.00075
Y1 -0.00090 0.00128 -0.00122
Y2 0.00117 -0.00154 -0.00040
Y3 0.00363 -0.00815 -0.00753
Y4 0.00017 -0.00251 -0.00141
Y5 -0.00213 0.00427 0.00513
Y6 -0.00083 0.05660 -0.00409
Y7 0.00022 -0.00096 -0.00174
Y8 0.00053 -0.00210 0.00230
Y9 0.00055 0.00472 -0.00016
Y10 0.00465 -0.01274 -0.00311
Y11 -0.00160 0.00093 0.00068
Y12 0.00319 -0.00022 -0.00021
Y13 0.00220 -0.00168 -0.00008
Y14 0.00448 -0.00284 0.00247
Y15 0.00237 -0.00179 -0.00077
Y16 0.00041 0.00002 -0.00015
Y17 0.00039 -0.00164 0.00032
Y18 -0.00175 0.00095 0.00221
Y19 -0.00535 -0.01395 -0.00299
Y20 -0.00088 0.00171 -0.00036
Y21 -0.00127 0.00071 -0.00112
Y22 -0.00600 -0.01398 0.00939
Y23 -0.00056 0.00126 0.00000
Y24 -0.00418 -0.00308 0.00721
Sn1 -0.00070 -0.00120 -0.00090
Sn2 -0.00151 0.00027 -0.00058
Sn3 0.00236 0.00002 -0.00186
Sn4 -0.00137 0.00105 0.00002
Sn5 0.00117 -0.00068 0.00109
Sn6 -0.00040 -0.00161 -0.00552
Sn7 -0.00001 -0.00084 0.00296
Sn8 0.00122 -0.00252 -0.00076

Y6 moved by -0.00590 -0.00310 0.01344
Zn1 0.00022 0.00009 -0.00126
Zn2 -0.00028 -0.00016 0.00115
Y1 -0.00161 0.00039 -0.00056
Y2 0.00143 -0.00090 0.00084
Y3 -0.00586 0.00333 0.00308
Y4 0.00183 -0.00135 -0.00157
Y5 -0.00084 -0.00086 -0.00104
Y6 0.02955 0.02038 -0.05071
Y7 -0.00021 -0.00166 -0.00028
Y8 0.00018 -0.00257 0.00182
Y9 0.00068 0.00258 -0.00018
Y10 -0.00131 -0.00078 -0.00134
Y11 -0.00216 0.00220 0.00049
Y12 0.00184 -0.00056 -0.00004
Y13 -0.01579 -0.00166 0.01373
Y14 0.00662 -0.00292 0.00439
Y15 0.00917 -0.00112 0.00543
Y16 -0.00021 0.00025 -0.00001
Y17 0.00010 -0.00091 -0.00103
Y18 -0.00015 0.00123 0.00255
Y19 0.00024 -0.00630 -0.00161
Y20 -0.00218 0.00032 0.00011
Y21 -0.00163 0.00247 -0.00772
Y22 -0.00311 -0.00869 0.01081
Y23 -0.00059 0.00166 0.00047
Y24 -0.01533 -0.00563 0.01374
Sn1 -0.00067 0.00103 -0.00211
Sn2 -0.00171 0.00041 0.00094
Sn3 0.00098 0.00008 0.00138
Sn4 -0.00101 0.00151 0.00063
Sn5 0.00058 -0.00127 0.00141
Sn6 0.00064 0.00085 0.00158
Sn7 -0.00035 -0.00030 0.00551
Sn8 0.00095 -0.00113 -0.00059

Y6 moved by 0.00590 0.00310 -0.01344
Zn1 0.00318 -0.00122 0.00146
Zn2 -0.00307 0.00125 -0.00131
Y1 -0.00163 0.00143 -0.00046
Y2 0.00181 -0.00094 0.00015
Y3 0.00534 -0.00399 -0.00303
Y4 0.00045 -0.00097 0.00059
Y5 -0.00148 0.00317 0.00207
Y6 -0.02805 -0.01725 0.04805
Y7 -0.00021 -0.00102 -0.00153
Y8 -0.00093 -0.00064 0.00044
Y9 -0.00026 0.00006 0.00199
Y10 -0.00324 -0.00211 -0.00125
Y11 -0.00120 -0.00106 -0.00004
Y12 0.00153 -0.00062 -0.00038
Y13 0.01376 -0.00118 -0.01051
Y14 -0.00463 0.00114 -0.00398
Y15 -0.00141 0.00067 -0.00462
Y16 0.00083 0.00027 -0.00003
Y17 -0.00055 -0.00039 0.00029
Y18 -0.00256 0.00188 0.00088
Y19 0.00252 0.00325 -0.00182
Y20 -0.00543 0.00004 -0.00103
Y21 -0.00044 -0.00066 0.00734
Y22 0.00760 0.01141 -0.00814
Y23 0.00136 0.00155 -0.00274
Y24 0.01614 0.00723 -0.01334
Sn1 -0.00073 -0.00033 -0.00011
Sn2 -0.00197 0.00055 -0.00070
Sn3 0.00273 -0.00105 -0.00158
Sn4 -0.00058 0.00194 0.00144
Sn5 0.00083 0.00056 0.00079
Sn6 -0.00043 -0.00025 -0.00931
Sn7 0.00007 -0.00041 0.00190
Sn8 0.00063 -0.00230 -0.00147

Y7 moved by 0.01500 -0.00001 0.00000
Zn1 0.00230 -0.00102 -0.00004
Zn2 -0.00033 0.00071 0.00024
Y1 0.00580 -0.00717 0.00451
Y2 0.00798 0.00772 -0.00341
Y3 -0.00136 -0.00029 -0.00041
Y4 0.00293 -0.00139 -0.00046
Y5 0.00090 0.00082 0.00125
Y6 0.00162 0.00114 -0.00127
Y7 -0.07403 0.00479 -0.00017
Y8 -0.01001 -0.00205 0.00127
Y9 0.00109 0.00113 0.00074
Y10 -0.00219 -0.00033 0.00021
Y11 0.00011 0.00009 0.00012
Y12 -0.00001 -0.00012 -0.00038
Y13 -0.00170 -0.00193 0.00158
Y14 0.00261 -0.00111 -0.00011
Y15 0.00386 -0.00058 0.00025
Y16 -0.00153 -0.00014 0.00020
Y17 0.00295 -0.00026 0.00179
Y18 0.00418 -0.00437 0.00909
Y19 0.00158 -0.00179 -0.00277
Y20 -0.00282 0.00080 -0.00069
Y21 0.00058 0.00127 -0.00178
Y22 0.00492 0.00668 -0.00543
Y23 -0.00007 0.00111 -0.00126
Y24 -0.00099 0.00161 0.00075
Sn1 0.00008 -0.00017 -0.00133
Sn2 -0.00065 0.00047 0.00058
Sn3 0.01444 0.00328 0.01085
Sn4 0.00834 0.00752 0.00560
Sn5 0.01559 -0.01071 -0.00780
Sn6 0.01286 -0.00457 -0.01429
Sn7 -0.00020 -0.00033 0.00321
Sn8 0.00116 -0.00087 -0.00067

Y7 moved by -0.01500 0.00001 0.00000
Zn1 0.00110 -0.00011 0.00026
Zn2 -0.00307 0.00043 -0.00045
Y1 -0.00901 0.00891 -0.00541
Y2 -0.00475 -0.00969 0.00450
Y3 0.00076 -0.00030 0.00052
Y4 -0.00064 -0.00095 -0.00049
Y5 -0.00322 0.00140 -0.00025
Y6 0.00008 0.00170 -0.00183
Y7 0.07346 -0.00698 -0.00195
Y8 0.00919 -0.00115 0.00105
Y9 -0.00065 0.00152 0.00111
Y10 -0.00232 -0.00250 -0.00279
Y11 -0.00348 0.00107 0.00030
Y12 0.00337 -0.00107 -0.00006
Y13 -0.00002 -0.00093 0.00150
Y14 -0.00056 -0.00064 0.00055
Y15 0.00392 0.00014 0.00064
Y16 0.00215 0.00061 -0.00022
Y17 -0.00347 -0.00100 -0.00261
Y18 -0.00693 0.00751 -0.00580
Y19 0.00111 -0.00132 -0.00068
Y20 -0.00498 -0.00036 -0.00020
Y21 -0.00259 0.00056 0.00134
Y22 -0.00035 -0.00383 0.00797
Y23 0.00079 0.00213 -0.00103
Y24 0.00147 -0.00029 0.00000
Sn1 -0.00148 0.00089 -0.00089
Sn2 -0.00304 0.00051 -0.00035
Sn3 -0.01023 -0.00405 -0.01061
Sn4 -0.01026 -0.00436 -0.00384
Sn5 -0.01369 0.00959 0.00956
Sn6 -0.01304 0.00550 0.00738
Sn7 -0.00007 -0.00039 0.00415
Sn8 0.00042 -0.00256 -0.00138

Y7 moved by -0.00285 0.01473 -0.00001
Zn1 0.00168 -0.00046 0.00000
Zn2 -0.00202 0.00159 -0.00140
Y1 -0.00970 0.00726 -0.00585
Y2 0.00724 0.00255 -0.00282
Y3 -0.00041 -0.00182 -0.00165
Y4 0.00106 -0.00033 -0.00135
Y5 -0.00270 0.00339 0.00224
Y6 0.00074 0.00113 -0.00202
Y7 0.01943 -0.05671 -0.00697
Y8 0.00263 -0.00046 -0.00003
Y9 -0.00014 0.00163 0.00153
Y10 -0.00268 -0.00130 -0.00173
Y11 -0.00191 0.00094 0.00013
Y12 0.00170 0.00082 0.00367
Y13 -0.00084 -0.00479 0.00207
Y14 0.00088 -0.00014 0.00163
Y15 0.00332 0.00061 0.00031
Y16 0.00202 0.00667 0.00373
Y17 -0.00270 0.00176 -0.00042
Y18 -0.00759 0.00477 -0.00363
Y19 0.00208 -0.00096 -0.00175
Y20 -0.00380 0.00000 -0.00035
Y21 -0.00158 0.00258 0.00034
Y22 0.00575 0.00344 -0.00188
Y23 0.00081 0.00250 -0.00196
Y24 0.00080 0.00108 0.00127
Sn1 -0.00075 0.00096 -0.00222
Sn2 -0.00170 0.00137 0.00006
Sn3 0.00254 0.00214 0.00116
Sn4 0.00234 0.00687 0.00373
Sn5 -0.01066 0.00884 0.00950
Sn6 -0.00587 0.00440 0.00265
Sn7 -0.00064 0.00109 0.00402
Sn8 0.00069 -0.00141 -0.00205

Y7 moved by 0.00285 -0.01473 0.00001
Zn1 0.00173 -0.00068 0.00022
Zn2 -0.00139 -0.00046 0.00120
Y1 0.00664 -0.00550 0.00502
Y2 -0.00407 -0.00440 0.00388
Y3 -0.00019 0.00123 0.00178
Y4 0.00123 -0.00202 0.00031
Y5 0.00044 -0.00109 -0.00120
Y6 0.00098 0.00171 -0.00109
Y7 -0.02007 0.05474 0.00547
Y8 -0.00337 -0.00276 0.00234
Y9 0.00058 0.00111 0.00025
Y10 -0.00183 -0.00149 -0.00086
Y11 -0.00144 0.00023 0.00028
Y12 0.00166 -0.00201 -0.00414
Y13 -0.00087 0.00190 0.00104
Y14 0.00115 -0.00165 -0.00123
Y15 0.00446 -0.00102 0.00058
Y16 -0.00143 -0.00647 -0.00386
Y17 0.00214 -0.00284 -0.00038
Y18 0.00481 -0.00174 0.00699
Y19 0.00063 -0.00212 -0.00168
Y20 -0.00401 0.00042 -0.00057
Y21 -0.00046 -0.00067 -0.00074
Y22 -0.00119 -0.00069 0.00450
Y23 -0.00007 0.00073 -0.00034
Y24 -0.00033 0.00026 -0.00049
Sn1 -0.00065 -0.00025 0.00000
Sn2 -0.00203 -0.00044 0.00017
Sn3 0.00113 -0.00315 -0.00146
Sn4 -0.00401 -0.00348 -0.00176
Sn5 0.01252 -0.00979 -0.00768
Sn6 0.00603 -0.00372 -0.00990
Sn7 0.00041 -0.00186 0.00336
Sn8 0.00089 -0.00203 0.00000

Y7 moved by -0.00590 -0.00310 0.01344
Zn1 0.00131 0.00022 0.00016
Zn2 -0.00237 -0.00062 0.00056
Y1 0.00036 0.00017 -0.00012
Y2 -0.00588 -0.00865 0.00400
Y3 0.00076 -0.00245 0.01088
Y4 0.00005 -0.00166 0.00219
Y5 -0.00201 -0.00066 0.00101
Y6 -0.00018 0.00222 -0.00110
Y7 0.02852 0.00233 -0.06863
Y8 0.00326 -0.00282 0.00096
Y9 -0.00025 0.00193 0.00000
Y10 -0.00267 -0.00221 -0.00145
Y11 -0.00273 0.00078 0.00115
Y12 0.00250 -0.00094 0.00043
Y13 0.00007 0.00056 0.00084
Y14 0.00055 -0.00061 0.00025
Y15 0.00365 -0.00015 0.00077
Y16 0.00066 0.00023 -0.00066
Y17 -0.00027 -0.00040 -0.00139
Y18 0.00304 -0.00135 0.00938
Y19 0.00176 -0.00150 -0.00067
Y20 -0.00406 0.00143 0.00092
Y21 -0.00221 0.00075 0.00152
Y22 -0.00306 -0.00493 0.01327
Y23 0.00052 0.00081 -0.00065
Y24 0.00106 0.00217 -0.00030
Sn1 -0.00142 0.00104 0.00019
Sn2 -0.00205 -0.00001 0.00014
Sn3 0.00474 0.00046 0.00270
Sn4 -0.00097 0.00215 0.00293
Sn5 -0.01025 0.00885 0.00893
Sn6 -0.01283 0.00515 0.00764
Sn7 -0.00056 -0.00069 0.00418
Sn8 0.00097 -0.00157 -0.00005

Y7 moved by 0.00590 0.00310 -0.01344
Zn1 0.00209 -0.00139 0.00005
Zn2 -0.00102 0.00177 -0.00076
Y1 -0.00357 0.00167 -0.00078
Y2 0.00895 0.00660 -0.00289
Y3 -0.00136 0.00181 -0.01047
Y4 0.00225 -0.00067 -0.00319
Y5 -0.00026 0.00300 0.00002
Y6 0.00187 0.00062 -0.00197
Y7 -0.02867 -0.00488 0.06673
Y8 -0.00411 -0.00036 0.00136
Y9 0.00069 0.00077 0.00181
Y10 -0.00184 -0.00059 -0.00115
Y11 -0.00063 0.00040 -0.00077
Y12 0.00085 -0.00031 -0.00101
Y13 -0.00181 -0.00345 0.00226
Y14 0.00147 -0.00118 0.00015
Y15 0.00415 -0.00027 0.00012
Y16 -0.00006 0.00028 0.00062
Y17 -0.00017 -0.00092 0.00059
Y18 -0.00592 0.00441 -0.00611
Y19 0.00097 -0.00157 -0.00279
Y20 -0.00374 -0.00101 -0.00186
Y21 0.00022 0.00107 -0.00190
Y22 0.00786 0.00791 -0.01113
Y23 0.00022 0.00242 -0.00166
Y24 -0.00057 -0.00079 0.00106
Sn1 0.00000 -0.00035 -0.00240
Sn2 -0.00168 0.00096 0.00008
Sn3 -0.00098 -0.00143 -0.00298
Sn4 -0.00053 0.00137 -0.00084
Sn5 0.01197 -0.00987 -0.00693
Sn6 0.01245 -0.00412 -0.01444
Sn7 0.00029 -0.00004 0.00317
Sn8 0.00062 -0.00187 -0.00200

Y8 moved by 0.01500 -0.00001 0.00000
Zn1 0.00113 -0.00016 0.00009
Zn2 0.00071 0.00006 0.00021
Y1 0.00337 0.00956 -0.00669
Y2 0.00639 -0.01111 0.00589
Y3 0.00049 0.00023 0.00004
Y4 -0.00014 -0.00077 -0.00064
Y5 -0.00443 0.00109 -0.00039
Y6 0.00102 0.00054 -0.00106
Y7 -0.00978 -0.00011 -0.00072
Y8 -0.06688 -0.00192 0.00437
Y9 -0.00022 0.00169 0.00097
Y10 -0.00165 -0.00184 -0.00174
Y11 -0.00402 0.00104 0.00096
Y12 0.00364 -0.00119 -0.00059
Y13 0.00004 -0.00032 0.00111
Y14 0.00018 -0.00156 0.00062
Y15 0.00278 -0.00029 0.00037
Y16 0.00197 0.00059 -0.00006
Y17 0.00458 0.00093 -0.00194
Y18 0.00239 0.00404 0.00163
Y19 0.00202 -0.00181 -0.00115
Y20 -0.00278 0.00062 -0.00043
Y21 0.00248 -0.00345 0.00195
Y22 0.00443 0.00055 -0.00115
Y23 0.00149 0.00211 -0.00117
Y24 0.00173 -0.00008 -0.00021
Sn1 -0.00075 0.00093 -0.00142
Sn2 -0.00221 0.00047 -0.00023
Sn3 0.01536 -0.00442 -0.01274
Sn4 0.00994 -0.00346 -0.00487
Sn5 0.01382 0.00655 0.00782
Sn6 0.01186 0.00480 0.00780
Sn7 0.00037 -0.00026 0.00422
Sn8 0.00068 -0.00305 -0.00087

Y8 moved by -0.01500 0.00001 0.00000
Zn1 0.00228 -0.00098 0.00010
Zn2 -0.00410 0.00112 -0.00045
Y1 -0.00654 -0.00780 0.00575
Y2 -0.00325 0.00915 -0.00487
Y3 -0.00111 -0.00079 0.00001
Y4 0.00240 -0.00156 -0.00032
Y5 0.00214 0.00115 0.00139
Y6 0.00070 0.00233 -0.00203
Y7 0.00941 -0.00251 -0.00108
Y8 0.06629 -0.00088 -0.00257
Y9 0.00064 0.00096 0.00084
Y10 -0.00286 -0.00099 -0.00084
Y11 0.00065 0.00012 -0.00052
Y12 -0.00028 -0.00002 0.00007
Y13 -0.00177 -0.00256 0.00198
Y14 0.00186 -0.00025 -0.00022
Y15 0.00502 -0.00010 0.00049
Y16 -0.00136 -0.00012 0.00002
Y17 -0.00505 -0.00220 0.00110
Y18 -0.00507 -0.00087 0.00172
Y19 0.00068 -0.00131 -0.00229
Y20 -0.00499 -0.00019 -0.00045
Y21 -0.00453 0.00529 -0.00240
Y22 0.00010 0.00230 0.00376
Y23 -0.00075 0.00109 -0.00111
Y24 -0.00126 0.00146 0.00102
Sn1 -0.00065 -0.00021 -0.00077
Sn2 -0.00149 0.00049 0.00048
Sn3 -0.01211 0.00361 0.01308
Sn4 -0.01127 0.00662 0.00672
Sn5 -0.01279 -0.00759 -0.00589
Sn6 -0.01122 -0.00391 -0.01468
Sn7 -0.00064 -0.00048 0.00315
Sn8 0.00091 -0.00039 -0.00118

Y8 moved by -0.00285 0.01473 -0.00001
Zn1 0.00155 -0.00057 0.00058
Zn2 -0.00279 0.00747 -0.01069
Y1 0.00249 0.00464 -0.00465
Y2 -0.00520 0.00832 -0.00579
Y3 -0.00062 0.00060 -0.00114
Y4 0.00162 -0.00126 -0.00036
Y5 -0.00036 0.00213 0.00013
Y6 0.00084 0.00210 -0.00259
Y7 0.00119 -0.00050 -0.00221
Y8 0.01166 -0.06039 -0.00398
Y9 -0.00021 0.00205 -0.00003
Y10 -0.00149 -0.00062 -0.00048
Y11 -0.00126 -0.00002 0.00802
Y12 0.00097 -0.00097 0.00017
Y13 -0.00061 -0.00121 0.00197
Y14 0.00151 -0.00112 -0.00252
Y15 0.00385 -0.00209 0.00085
Y16 -0.00011 0.00222 0.00123
Y17 0.00168 0.00258 0.00220
Y18 -0.00189 0.00184 0.00179
Y19 0.00070 -0.00021 -0.00121
Y20 -0.00426 0.00022 -0.00175
Y21 -0.00447 0.00785 0.00011
Y22 0.00404 0.00247 0.00360
Y23 0.00067 0.00394 -0.00219
Y24 -0.00063 0.00114 0.00202
Sn1 -0.00034 0.00083 -0.00170
Sn2 -0.00186 0.00243 0.00088
Sn3 -0.00449 0.00304 0.00679
Sn4 -0.00990 0.00846 0.00594
Sn5 0.00650 0.00425 0.00443
Sn6 0.00141 0.00108 -0.00139
Sn7 -0.00051 0.00014 0.00366
Sn8 0.00032 -0.00085 -0.00170

Y8 moved by 0.00285 -0.01473 0.00001
Zn1 0.00185 -0.00059 -0.00040
Zn2 -0.00064 -0.00605 0.01007
Y1 -0.00581 -0.00281 0.00370
Y2 0.00860 -0.01028 0.00696
Y3 0.00001 -0.00116 0.00115
Y4 0.00066 -0.00103 -0.00058
Y5 -0.00192 0.00006 0.00085
Y6 0.00086 0.00078 -0.00053
Y7 -0.00158 -0.00218 0.00045
Y8 -0.01255 0.05739 0.00668
Y9 0.00062 0.00062 0.00184
Y10 -0.00304 -0.00218 -0.00209
Y11 -0.00211 0.00128 -0.00756
Y12 0.00241 -0.00021 -0.00058
Y13 -0.00108 -0.00164 0.00113
Y14 0.00053 -0.00066 0.00289
Y15 0.00393 0.00164 0.00006
Y16 0.00073 -0.00171 -0.00124
Y17 -0.00214 -0.00377 -0.00298
Y18 -0.00087 0.00121 0.00164
Y19 0.00203 -0.00287 -0.00220
Y20 -0.00350 0.00022 0.00084
Y21 0.00232 -0.00581 -0.00049
Y22 0.00050 0.00032 -0.00101
Y23 0.00009 -0.00068 -0.00013
Y24 0.00109 0.00018 -0.00126
Sn1 -0.00107 -0.00015 -0.00049
Sn2 -0.00183 -0.00150 -0.00065
Sn3 0.00816 -0.00411 -0.00693
Sn4 0.00871 -0.00539 -0.00417
Sn5 -0.00524 -0.00501 -0.00232
Sn6 -0.00121 -0.00043 -0.00604
Sn7 0.00024 -0.00088 0.00371
Sn8 0.00126 -0.00261 -0.00034

Y8 moved by -0.00590 -0.00310 0.01344
Zn1 0.00204 -0.00012 -0.00008
Zn2 -0.00255 -0.00518 0.01121
Y1 -0.00621 -0.00802 0.00448
Y2 0.00311 -0.00320 0.00039
Y3 -0.00039 -0.00079 0.00251
Y4 0.00112 -0.00288 0.00067
Y5 -0.00003 0.00206 0.00058
Y6 0.00154 0.00079 -0.00072
Y7 0.00377 -0.00311 -0.00108
Y8 0.02929 0.00646 -0.07041
Y9 0.00039 0.00026 0.00136
Y10 -0.00210 -0.00146 -0.00015
Y11 -0.00042 0.00500 0.00946
Y12 0.00113 0.00074 0.00051
Y13 -0.00185 -0.00311 0.00273
Y14 0.00126 0.00133 -0.00039
Y15 0.00460 0.00206 0.00064
Y16 -0.00077 -0.00091 0.00040
Y17 -0.00316 0.00031 0.00086
Y18 -0.00517 -0.00146 0.00443
Y19 0.00055 -0.00174 -0.00050
Y20 -0.00545 -0.00001 0.00174
Y21 -0.00055 0.00231 -0.00001
Y22 0.00173 0.00073 0.00150
Y23 -0.00021 -0.00004 -0.00124
Y24 -0.00026 0.00056 0.00055
Sn1 0.00014 -0.00035 0.00035
Sn2 -0.00192 0.00005 0.00065
Sn3 -0.01504 0.00444 0.01604
Sn4 -0.00760 0.00625 0.00664
Sn5 -0.00127 -0.00028 0.00208
Sn6 0.00430 0.00130 0.00120
Sn7 -0.00021 -0.00092 0.00367
Sn8 0.00017 -0.00104 -0.00007

Y8 moved by 0.00590 0.00310 -0.01344
Zn1 0.00136 -0.00102 0.00027
Zn2 -0.00091 0.00689 -0.01212
Y1 0.00284 0.00965 -0.00540
Y2 0.00011 0.00136 0.00061
Y3 -0.00024 0.00023 -0.00248
Y4 0.00116 0.00052 -0.00158
Y5 -0.00229 0.00023 0.00041
Y6 0.00016 0.00210 -0.00236
Y7 -0.00416 0.00041 -0.00068
Y8 -0.02955 -0.01015 0.07312
Y9 0.00004 0.00239 0.00044
Y10 -0.00241 -0.00132 -0.00243
Y11 -0.00299 -0.00397 -0.00925
Y12 0.00224 -0.00191 -0.00097
Y13 0.00016 0.00026 0.00035
Y14 0.00080 -0.00308 0.00080
Y15 0.00318 -0.00250 0.00023
Y16 0.00139 0.00145 -0.00041
Y17 0.00268 -0.00161 -0.00163
Y18 0.00268 0.00463 -0.00129
Y19 0.00216 -0.00133 -0.00294
Y20 -0.00233 0.00046 -0.00262
Y21 -0.00140 -0.00059 -0.00043
Y22 0.00276 0.00211 0.00103
Y23 0.00094 0.00326 -0.00105
Y24 0.00071 0.00078 0.00024
Sn1 -0.00156 0.00106 -0.00256
Sn2 -0.00178 0.00090 -0.00044
Sn3 0.01787 -0.00510 -0.01553
Sn4 0.00618 -0.00301 -0.00468
Sn5 0.00280 -0.00033 0.00018
Sn6 -0.00398 -0.00053 -0.00855
Sn7 -0.00006 0.00019 0.00370
Sn8 0.00142 -0.00241 -0.00198

Y10 moved by 0.01500 -0.00001 0.00000
Zn1 0.02889 0.00927 0.00702
Zn2 -0.00145 0.00163 -0.00020
Y1 -0.00079 0.00036 0.00109
Y2 0.00094 -0.00080 -0.00088
Y3 0.00095 0.00115 0.00015
Y4 0.00114 -0.00308 -0.00055
Y5 0.00074 0.00266 0.00492
Y6 0.00229 -0.00551 -0.00142
Y7 -0.00016 -0.00175 -0.00144
Y8 0.00024 -0.00071 0.00178
Y9 0.00285 0.00538 -0.00317
Y10 -0.07608 -0.01317 -0.00102
Y11 -0.00013 0.00561 0.00069
Y12 0.01019 -0.01444 -0.00530
Y13 -0.00125 0.00684 -0.00279
Y14 0.00066 0.00099 0.00299
Y15 -0.00082 -0.00039 -0.00056
Y16 0.00042 0.00097 -0.00141
Y17 -0.00003 -0.00135 0.00063
Y18 -0.00128 0.00097 0.00091
Y19 0.02594 0.00344 -0.00276
Y20 -0.00543 -0.00282 -0.00026
Y21 -0.00040 0.00074 0.00016
Y22 0.00387 0.00181 0.00073
Y23 0.00250 0.00385 -0.00028
Y24 0.00025 0.00109 0.00157
Sn1 0.00010 -0.00201 0.00025
Sn2 -0.00196 -0.00004 -0.00019
Sn3 0.00171 -0.00089 -0.00082
Sn4 0.00084 0.00216 0.00241
Sn5 0.00319 -0.00259 -0.00101
Sn6 -0.00035 0.00090 -0.00375
Sn7 -0.00039 -0.00078 0.00441
Sn8 0.00280 0.00050 -0.00192

Y10 moved by -0.01500 0.00001 0.00000
Zn1 -0.02715 -0.01101 -0.00710
Zn2 -0.00193 -0.00050 -0.00003
Y1 -0.00245 0.00148 -0.00210
Y2 0.00229 -0.00104 0.00184
Y3 -0.00156 -0.00171 -0.00011
Y4 0.00113 0.00078 -0.00046
Y5 -0.00297 -0.00034 -0.00382
Y6 -0.00060 0.00840 -0.00163
Y7 -0.00028 -0.00091 -0.00036
Y8 -0.00098 -0.00252 0.00049
Y9 -0.00242 -0.00270 0.00483
Y10 0.07267 0.01028 -0.00127
Y11 -0.00331 -0.00432 -0.00019
Y12 -0.00689 0.01354 0.00499
Y13 -0.00038 -0.00958 0.00574
Y14 0.00141 -0.00275 -0.00246
Y15 0.00858 0.00000 0.00145
Y16 0.00016 -0.00036 0.00142
Y17 -0.00045 0.00000 -0.00137
Y18 -0.00149 0.00209 0.00252
Y19 -0.02241 -0.00644 -0.00073
Y20 -0.00231 0.00323 -0.00063
Y21 -0.00165 0.00108 -0.00059
Y22 0.00070 0.00097 0.00186
Y23 -0.00183 -0.00060 -0.00206
Y24 0.00016 0.00024 -0.00080
Sn1 -0.00151 0.00263 -0.00239
Sn2 -0.00176 0.00100 0.00040
Sn3 0.00200 -0.00006 0.00058
Sn4 -0.00246 0.00128 -0.00035
Sn5 -0.00183 0.00186 0.00315
Sn6 0.00062 -0.00016 -0.00362
Sn7 0.00013 0.00008 0.00297
Sn8 -0.00123 -0.00391 -0.00014

Y10 moved by -0.00285 0.01473 -0.00001
Zn1 0.00981 0.00091 0.00195
Zn2 -0.00141 0.00051 -0.00014
Y1 -0.00213 0.00121 0.00001
Y2 0.00152 -0.00064 -0.00024
Y3 -0.00031 0.00002 0.00004
Y4 0.00167 -0.00081 -0.00091
Y5 0.00161 0.00225 -0.00075
Y6 -0.00401 0.01315 -0.00051
Y7 0.00083 -0.00094 -0.00114
Y8 -0.00091 -0.00108 0.00091
Y9 0.00488 0.00357 -0.00242
Y10 0.00039 -0.08180 -0.00762
Y11 0.01029 0.01634 0.00568
Y12 -0.01252 0.00555 0.00399
Y13 0.00332 0.01298 -0.00307
Y14 0.00146 0.00430 0.00594
Y15 0.00533 -0.00063 0.00163
Y16 -0.00076 0.00066 0.00004
Y17 -0.00111 -0.00119 0.00007
Y18 -0.00123 -0.00001 0.00122
Y19 -0.00529 -0.00197 -0.00109
Y20 -0.00614 0.00096 -0.00015
Y21 -0.00123 -0.00024 -0.00118
Y22 0.00240 0.00532 0.00146
Y23 -0.00090 0.00207 -0.00222
Y24 0.00147 0.00043 -0.00057
Sn1 -0.00523 0.01452 -0.00988
Sn2 -0.00188 -0.00032 0.00003
Sn3 0.00209 -0.00042 0.00026
Sn4 -0.00104 0.00182 0.00118
Sn5 -0.00215 0.00387 0.00922
Sn6 -0.00015 0.00134 -0.00291
Sn7 -0.00019 -0.00050 0.00248
Sn8 0.00151 -0.00124 -0.00133

Y10 moved by 0.00285 -0.01473 0.00001
Zn1 -0.00640 -0.00193 -0.00175
Zn2 -0.00198 0.00061 -0.00006
Y1 -0.00112 0.00062 -0.00101
Y2 0.00172 -0.00120 0.00128
Y3 -0.00034 -0.00053 0.00001
Y4 0.00064 -0.00143 -0.00009
Y5 -0.00385 0.00002 0.00184
Y6 0.00607 -0.01076 -0.00264
Y7 -0.00127 -0.00171 -0.00064
Y8 0.00016 -0.00214 0.00136
Y9 -0.00445 -0.00102 0.00421
Y10 -0.00476 0.07835 0.00507
Y11 -0.01350 -0.01488 -0.00508
Y12 0.01559 -0.00674 -0.00433
Y13 -0.00519 -0.01605 0.00627
Y14 0.00057 -0.00613 -0.00566
Y15 0.00237 0.00020 -0.00075
Y16 0.00136 -0.00010 -0.00004
Y17 0.00067 -0.00014 -0.00086
Y18 -0.00146 0.00308 0.00220
Y19 0.00801 -0.00106 -0.00240
Y20 -0.00159 -0.00049 -0.00075
Y21 -0.00082 0.00205 0.00079
Y22 0.00217 -0.00253 0.00112
Y23 0.00163 0.00111 -0.00004
Y24 -0.00101 0.00089 0.00138
Sn1 0.00363 -0.01298 0.00718
Sn2 -0.00180 0.00127 0.00019
Sn3 0.00162 -0.00053 -0.00050
Sn4 -0.00059 0.00160 0.00087
Sn5 0.00351 -0.00446 -0.00681
Sn6 0.00040 -0.00060 -0.00449
Sn7 -0.00007 -0.00019 0.00488
Sn8 0.00006 -0.00221 -0.00073

Y10 moved by -0.00590 -0.00310 0.01344
Zn1 -0.00757 -0.00342 -0.00210
Zn2 -0.00177 0.00049 -0.00025
Y1 -0.00162 0.00232 -0.00087
Y2 0.00191 -0.00173 0.00043
Y3 0.00001 -0.00160 0.00025
Y4 -0.00011 -0.00079 -0.00062
Y5 0.00028 -0.00014 0.00690
Y6 0.00088 0.00355 -0.00169
Y7 0.00089 -0.00137 -0.00021
Y8 -0.00094 -0.00146 0.00201
Y9 -0.00776 -0.00487 0.01170
Y10 0.02941 0.01454 -0.05204
Y11 -0.00288 -0.00091 -0.00009
Y12 -0.00387 0.00643 -0.00200
Y13 -0.00488 -0.01613 0.01061
Y14 0.00335 0.00464 0.00788
Y15 0.00535 -0.00031 0.00080
Y16 0.00413 -0.00107 -0.00199
Y17 0.00045 -0.00002 -0.00022
Y18 -0.00068 0.00221 0.00207
Y19 -0.00865 -0.00364 0.00031
Y20 -0.00318 0.00116 -0.00141
Y21 -0.00105 0.00111 0.00164
Y22 0.00105 0.00044 0.00060
Y23 -0.00249 0.00222 -0.00167
Y24 0.00158 0.00091 -0.00012
Sn1 0.00242 -0.00847 0.00390
Sn2 -0.00170 0.00037 0.00189
Sn3 0.00212 -0.00018 0.00067
Sn4 -0.00108 0.00235 0.00075
Sn5 -0.00201 0.00660 0.01119
Sn6 -0.00065 0.00055 -0.00348
Sn7 -0.00006 -0.00053 0.00557
Sn8 -0.00089 -0.00328 -0.00040

Y10 moved by 0.00590 0.00310 -0.01344
Zn1 0.01102 0.00228 0.00231
Zn2 -0.00163 0.00065 0.00003
Y1 -0.00164 -0.00048 -0.00010
Y2 0.00134 -0.00014 0.00057
Y3 -0.00061 0.00105 -0.00022
Y4 0.00241 -0.00154 -0.00038
Y5 -0.00246 0.00245 -0.00577
Y6 0.00087 -0.00065 -0.00142
Y7 -0.00130 -0.00130 -0.00160
Y8 0.00016 -0.00176 0.00026
Y9 0.00851 0.00772 -0.01042
Y10 -0.03417 -0.01772 0.04947
Y11 -0.00050 0.00205 0.00059
Y12 0.00733 -0.00761 0.00146
Y13 0.00315 0.01297 -0.00744
Y14 -0.00138 -0.00659 -0.00758
Y15 0.00246 -0.00010 0.00009
Y16 -0.00354 0.00162 0.00202
Y17 -0.00094 -0.00131 -0.00050
Y18 -0.00204 0.00087 0.00135
Y19 0.01144 0.00059 -0.00370
Y20 -0.00466 -0.00078 0.00053
Y21 -0.00098 0.00072 -0.00202
Y22 0.00349 0.00235 0.00199
Y23 0.00324 0.00100 -0.00068
Y24 -0.00116 0.00043 0.00091
Sn1 -0.00394 0.00943 -0.00615
Sn2 -0.00203 0.00059 -0.00165
Sn3 0.00160 -0.00077 -0.00090
Sn4 -0.00053 0.00110 0.00134
Sn5 0.00329 -0.00698 -0.00864
Sn6 0.00091 0.00018 -0.00390
Sn7 -0.00019 -0.00018 0.00184
Sn8 0.00247 -0.00017 -0.00168

Y11 moved by 0.01500 -0.00001 0.00000
Zn1 0.00078 -0.00048 0.00039
Zn2 -0.00071 0.00018 0.00012
Y1 -0.00008 0.00162 -0.00255
Y2 0.00311 -0.00120 0.00175
Y3 -0.00365 -0.00031 0.00005
Y4 0.00320 -0.00098 -0.00099
Y5 -0.00265 0.00136 0.00055
Y6 0.00086 0.00137 -0.00210
Y7 0.00159 -0.00122 -0.00124
Y8 -0.00271 -0.00165 0.00150
Y9 -0.00148 0.00102 0.00102
Y10 -0.00067 0.01106 0.00095
Y11 -0.10575 -0.00238 0.00506
Y12 0.00248 -0.00091 -0.00003
Y13 -0.00008 -0.00284 0.00173
Y14 0.00092 -0.00181 -0.00062
Y15 0.00388 -0.00009 -0.00019
Y16 0.00179 0.00070 -0.00004
Y17 0.00006 -0.00013 -0.00065
Y18 0.00900 0.01485 0.00898
Y19 0.00482 -0.01435 -0.00550
Y20 -0.00312 0.00079 -0.00016
Y21 -0.00081 0.00048 0.00009
Y22 0.01084 -0.01120 -0.00409
Y23 0.00233 0.00124 -0.00101
Y24 0.00038 0.00140 0.00125
Sn1 0.01946 0.00056 0.01976
Sn2 -0.00171 0.00086 -0.00066
Sn3 0.00181 -0.00085 0.00137
Sn4 0.01432 -0.00522 0.01552
Sn5 0.01919 0.00763 -0.01666
Sn6 0.00051 0.00071 -0.00504
Sn7 -0.00023 -0.00107 0.00446
Sn8 0.02232 0.00086 -0.02304

Y11 moved by -0.01500 0.00001 0.00000
Zn1 0.00262 -0.00068 -0.00020
Zn2 -0.00272 0.00096 -0.00042
Y1 -0.00314 0.00025 0.00153
Y2 0.00012 -0.00064 -0.00077
Y3 0.00303 -0.00027 0.00010
Y4 -0.00089 -0.00135 -0.00007
Y5 0.00034 0.00099 0.00048
Y6 0.00087 0.00151 -0.00099
Y7 -0.00200 -0.00144 -0.00053
Y8 0.00196 -0.00162 0.00069
Y9 0.00189 0.00164 0.00080
Y10 -0.00385 -0.01377 -0.00352
Y11 0.10255 0.00361 -0.00438
Y12 0.00085 -0.00025 -0.00040
Y13 -0.00164 -0.00004 0.00135
Y14 0.00115 0.00000 0.00101
Y15 0.00391 -0.00033 0.00106
Y16 -0.00118 -0.00021 0.00007
Y17 -0.00054 -0.00121 -0.00011
Y18 -0.01174 -0.01158 -0.00548
Y19 -0.00221 0.01139 0.00212
Y20 -0.00468 -0.00032 -0.00073
Y21 -0.00122 0.00130 -0.00050
Y22 -0.00625 0.01415 0.00677
Y23 -0.00158 0.00195 -0.00132
Y24 0.00008 -0.00007 -0.00044
Sn1 -0.02163 0.00016 -0.02275
Sn2 -0.00199 0.00012 0.00091
Sn3 0.00191 -0.00011 -0.00159
Sn4 -0.01536 0.00837 -0.01297
Sn5 -0.01842 -0.00866 0.01953
Sn6 -0.00024 0.00002 -0.00233
Sn7 -0.00004 0.00036 0.00292
Sn8 -0.01996 -0.00424 0.02018

Y11 moved by -0.00285 0.01473 -0.00001
Zn1 0.00196 -0.00098 0.00006
Zn2 -0.00158 0.01342 0.00718
Y1 -0.00177 0.00107 -0.00072
Y2 0.00152 -0.00125 0.00007
Y3 -0.00043 0.00449 -0.00698
Y4 0.00149 0.00054 -0.00142
Y5 -0.00038 0.00346 0.00080
Y6 0.00067 0.00105 0.00017
Y7 -0.00103 -0.00110 -0.00078
Y8 0.00052 -0.00223 0.00595
Y9 0.00098 0.00291 0.00108
Y10 0.00222 0.01271 0.00257
Y11 0.01509 -0.07325 -0.00637
Y12 0.00119 0.00085 0.00049
Y13 -0.00018 -0.00140 0.00186
Y14 0.00161 -0.00047 -0.00080
Y15 0.00431 0.00361 0.00225
Y16 0.00022 0.00079 -0.00040
Y17 -0.00080 0.00007 -0.00166
Y18 0.01057 0.00268 0.00456
Y19 -0.00524 0.01460 0.00315
Y20 -0.00362 -0.00170 0.00010
Y21 -0.00094 0.00198 -0.00064
Y22 -0.01316 0.00727 0.00482
Y23 -0.00056 0.00118 -0.00008
Y24 -0.00043 0.00146 0.00021
Sn1 -0.00574 0.00010 -0.00759
Sn2 -0.00170 0.00080 0.00046
Sn3 0.00180 0.00000 0.00005
Sn4 -0.01126 0.00685 -0.00725
Sn5 0.00511 0.00176 -0.00170
Sn6 0.00035 0.00063 -0.00326
Sn7 -0.00007 -0.00047 0.00327
Sn8 -0.00072 -0.00143 0.00051

Y11 moved by 0.00285 -0.01473 0.00001
Zn1 0.00145 -0.00015 0.00015
Zn2 -0.00185 -0.01133 -0.00703
Y1 -0.00148 0.00080 -0.00030
Y2 0.00173 -0.00056 0.00093
Y3 -0.00017 -0.00496 0.00699
Y4 0.00080 -0.00287 0.00042
Y5 -0.00193 -0.00123 0.00031
Y6 0.00102 0.00179 -0.00328
Y7 0.00060 -0.00158 -0.00103
Y8 -0.00126 -0.00110 -0.00383
Y9 -0.00059 -0.00021 0.00073
Y10 -0.00695 -0.01568 -0.00526
Y11 -0.01848 0.07394 0.00635
Y12 0.00215 -0.00206 -0.00095
Y13 -0.00155 -0.00150 0.00123
Y14 0.00044 -0.00138 0.00115
Y15 0.00349 -0.00395 -0.00139
Y16 0.00040 -0.00024 0.00038
Y17 0.00033 -0.00143 0.00089
Y18 -0.01330 0.00026 -0.00118
Y19 0.00815 -0.01782 -0.00668
Y20 -0.00415 0.00212 -0.00097
Y21 -0.00108 -0.00023 0.00025
Y22 0.01754 -0.00452 -0.00219
Y23 0.00133 0.00203 -0.00219
Y24 0.00091 -0.00015 0.00056
Sn1 0.00444 0.00057 0.00544
Sn2 -0.00203 0.00016 -0.00023
Sn3 0.00192 -0.00093 -0.00026
Sn4 0.00987 -0.00334 0.00953
Sn5 -0.00359 -0.00231 0.00389
Sn6 -0.00009 0.00012 -0.00411
Sn7 -0.00020 -0.00025 0.00411
Sn8 0.00214 -0.00201 -0.00242

Y11 moved by -0.00590 -0.00310 0.01344
Zn1 0.00186 -0.00076 0.00090
Zn2 -0.00162 0.00179 0.00174
Y1 -0.00362 -0.00104 0.00555
Y2 0.00236 -0.00195 0.00460
Y3 0.00196 -0.00912 0.00912
Y4 0.00055 -0.00211 0.00027
Y5 -0.00172 -0.00241 0.00173
Y6 0.00089 0.00112 -0.00151
Y7 -0.00091 -0.00152 0.00013
Y8 0.00115 0.00582 0.01135
Y9 0.00061 0.00462 0.00224
Y10 -0.00347 -0.00467 -0.00208
Y11 0.04420 0.01251 -0.08356
Y12 0.00160 -0.00008 -0.00261
Y13 -0.00160 -0.00089 0.00143
Y14 0.00108 -0.00068 0.00062
Y15 0.00400 -0.00132 0.00066
Y16 -0.00050 0.00057 0.00036
Y17 -0.00023 -0.00073 -0.00059
Y18 -0.00311 -0.00068 -0.00370
Y19 -0.00039 0.00646 -0.00071
Y20 -0.00432 -0.00025 -0.00122
Y21 -0.00131 0.00139 -0.00009
Y22 -0.00276 0.00850 -0.00024
Y23 -0.00054 0.00215 -0.00075
Y24 -0.00036 0.00065 -0.00017
Sn1 0.00800 0.00012 0.00714
Sn2 -0.00148 0.00052 -0.00020
Sn3 0.00168 0.00023 -0.00198
Sn4 0.00772 -0.00262 0.00650
Sn5 -0.02494 -0.01182 0.02344
Sn6 0.00007 0.00055 -0.00430
Sn7 -0.00046 -0.00003 0.00286
Sn8 -0.02437 -0.00431 0.02308

Y11 moved by 0.00590 0.00310 -0.01344
Zn1 0.00155 -0.00037 -0.00069
Zn2 -0.00176 -0.00068 -0.00198
Y1 0.00039 0.00289 -0.00658
Y2 0.00087 0.00011 -0.00360
Y3 -0.00264 0.00878 -0.00923
Y4 0.00177 -0.00023 -0.00126
Y5 -0.00055 0.00459 -0.00062
Y6 0.00083 0.00174 -0.00159
Y7 0.00046 -0.00117 -0.00194
Y8 -0.00184 -0.00893 -0.00887
Y9 -0.00024 -0.00206 -0.00055
Y10 -0.00095 0.00211 -0.00046
Y11 -0.04747 -0.01100 0.08403
Y12 0.00176 -0.00113 0.00216
Y13 -0.00012 -0.00198 0.00164
Y14 0.00097 -0.00114 -0.00026
Y15 0.00378 0.00091 0.00022
Y16 0.00106 -0.00004 -0.00038
Y17 -0.00026 -0.00061 -0.00016
Y18 0.00020 0.00359 0.00712
Y19 0.00298 -0.00939 -0.00256
Y20 -0.00345 0.00074 0.00032
Y21 -0.00071 0.00039 -0.00029
Y22 0.00739 -0.00579 0.00269
Y23 0.00134 0.00109 -0.00153
Y24 0.00081 0.00068 0.00093
Sn1 -0.00958 0.00055 -0.00934
Sn2 -0.00224 0.00044 0.00042
Sn3 0.00203 -0.00120 0.00177
Sn4 -0.00917 0.00603 -0.00446
Sn5 0.02496 0.01059 -0.02012
Sn6 0.00018 0.00020 -0.00307
Sn7 0.00020 -0.00067 0.00452
Sn8 0.02744 0.00096 -0.02629

Y14 moved by 0.01500 -0.00001 0.00000
Zn1 0.00247 0.00011 -0.00116
Zn2 -0.00209 0.00062 0.00015
Y1 -0.00162 0.00180 0.00029
Y2 0.00177 -0.00052 0.00054
Y3 0.00167 -0.00089 0.00022
Y4 -0.00061 -0.00209 -0.00083
Y5 0.00026 0.00043 0.00160
Y6 0.00637 -0.00110 0.00663
Y7 0.00137 -0.00120 -0.00071
Y8 -0.00120 -0.00126 0.00112
Y9 0.00182 0.00110 0.00015
Y10 -0.00265 -0.00105 0.00122
Y11 -0.00179 0.00116 0.00036
Y12 0.00189 -0.00047 -0.00042
Y13 -0.00041 -0.00109 0.00118
Y14 -0.05380 0.00136 -0.00009
Y15 0.00374 -0.00019 -0.00010
Y16 0.00043 0.00011 -0.00015
Y17 0.00308 -0.00007 -0.00711
Y18 -0.00103 0.00142 0.00265
Y19 0.00143 -0.00252 -0.00227
Y20 0.00302 0.00355 -0.00713
Y21 0.00183 -0.00016 0.00143
Y22 0.00290 0.00132 0.00151
Y23 0.00388 -0.00111 0.00020
Y24 -0.00399 0.00118 -0.00083
Sn1 -0.00113 0.00095 -0.00130
Sn2 -0.00043 -0.00001 0.00062
Sn3 0.01583 0.01395 0.00628
Sn4 -0.00089 0.00176 0.00117
Sn5 0.00080 -0.00003 0.00065
Sn6 0.01528 -0.01344 -0.00965
Sn7 0.00079 -0.00088 0.00424
Sn8 0.00103 -0.00272 -0.00045

Y14 moved by -0.01500 0.00001 0.00000
Zn1 0.00082 -0.00125 0.00152
Zn2 -0.00131 0.00051 -0.00035
Y1 -0.00163 0.00005 -0.00133
Y2 0.00148 -0.00136 0.00046
Y3 -0.00229 0.00034 -0.00019
Y4 0.00290 -0.00017 -0.00020
Y5 -0.00257 0.00190 -0.00060
Y6 -0.00455 0.00388 -0.00957
Y7 -0.00180 -0.00153 -0.00115
Y8 0.00047 -0.00194 0.00119
Y9 -0.00135 0.00163 0.00159
Y10 -0.00191 -0.00181 -0.00389
Y11 -0.00156 0.00001 0.00009
Y12 0.00148 -0.00069 0.00002
Y13 -0.00130 -0.00176 0.00196
Y14 0.05600 -0.00194 0.00078
Y15 0.00406 -0.00024 0.00100
Y16 0.00019 0.00043 0.00012
Y17 -0.00360 -0.00120 0.00634
Y18 -0.00171 0.00168 0.00078
Y19 0.00128 -0.00054 -0.00116
Y20 -0.01091 -0.00326 0.00634
Y21 -0.00386 0.00198 -0.00184
Y22 0.00165 0.00149 0.00107
Y23 -0.00313 0.00445 -0.00255
Y24 0.00439 0.00013 0.00162
Sn1 -0.00030 -0.00025 -0.00092
Sn2 -0.00326 0.00097 -0.00037
Sn3 -0.01264 -0.01555 -0.00678
Sn4 -0.00070 0.00170 0.00089
Sn5 0.00062 -0.00067 0.00157
Sn6 -0.01451 0.01356 0.00204
Sn7 -0.00105 0.00015 0.00311
Sn8 0.00057 -0.00074 -0.00160

Y14 moved by -0.00285 0.01473 -0.00001
Zn1 0.00226 0.00021 0.00221
Zn2 -0.00190 0.00080 0.00022
Y1 -0.00088 0.00030 -0.00020
Y2 0.00097 0.00274 0.00091
Y3 -0.00098 0.00140 -0.00017
Y4 0.00153 0.00783 -0.00412
Y5 -0.00112 0.00204 -0.00088
Y6 -0.00376 0.00316 -0.00658
Y7 -0.00074 -0.00065 -0.00059
Y8 -0.00086 -0.00205 0.00317
Y9 0.00031 0.00313 0.00142
Y10 -0.00035 0.00413 0.00652
Y11 -0.00255 0.00076 0.00012
Y12 0.00124 0.00045 0.00044
Y13 -0.00131 -0.00135 0.00322
Y14 0.01290 -0.07400 -0.00100
Y15 0.00392 0.00114 -0.00031
Y16 -0.00055 0.00089 -0.00020
Y17 -0.00002 -0.00033 0.00081
Y18 -0.00050 0.00203 0.00098
Y19 0.00092 -0.00165 -0.00096
Y20 -0.00178 0.00153 -0.00294
Y21 -0.00263 0.00181 0.00116
Y22 0.00197 0.00025 0.00110
Y23 -0.00471 0.00830 -0.00030
Y24 0.00141 0.00033 -0.00161
Sn1 -0.00028 0.00192 -0.00033
Sn2 -0.00123 0.01114 -0.01231
Sn3 0.01209 0.00902 0.00440
Sn4 -0.00072 0.00205 0.00038
Sn5 0.00111 -0.00051 0.00118
Sn6 -0.01429 0.01486 0.00243
Sn7 -0.00058 0.00033 0.00245
Sn8 0.00108 -0.00202 -0.00061

Y14 moved by 0.00285 -0.01473 0.00001
Zn1 0.00108 -0.00136 -0.00189
Zn2 -0.00151 0.00035 -0.00042
Y1 -0.00234 0.00157 -0.00081
Y2 0.00227 -0.00458 0.00012
Y3 0.00035 -0.00194 0.00019
Y4 0.00075 -0.01059 0.00325
Y5 -0.00120 0.00029 0.00187
Y6 0.00557 -0.00025 0.00356
Y7 0.00033 -0.00201 -0.00124
Y8 0.00012 -0.00121 -0.00094
Y9 0.00021 -0.00036 0.00040
Y10 -0.00416 -0.00687 -0.00898
Y11 -0.00081 0.00041 0.00032
Y12 0.00212 -0.00157 -0.00086
Y13 -0.00043 -0.00149 -0.00012
Y14 -0.01110 0.07238 0.00196
Y15 0.00388 -0.00155 0.00118
Y16 0.00117 -0.00037 0.00017
Y17 -0.00048 -0.00096 -0.00150
Y18 -0.00221 0.00103 0.00243
Y19 0.00181 -0.00141 -0.00247
Y20 -0.00608 -0.00110 0.00212
Y21 0.00056 -0.00004 -0.00151
Y22 0.00254 0.00258 0.00145
Y23 0.00521 -0.00476 -0.00196
Y24 -0.00095 0.00098 0.00239
Sn1 -0.00113 -0.00124 -0.00190
Sn2 -0.00241 -0.00974 0.01197
Sn3 -0.00875 -0.01015 -0.00477
Sn4 -0.00088 0.00141 0.00168
Sn5 0.00031 -0.00020 0.00103
Sn6 0.01535 -0.01473 -0.01016
Sn7 0.00030 -0.00107 0.00492
Sn8 0.00051 -0.00145 -0.00146

Y14 moved by -0.00590 -0.00310 0.01344
Zn1 -0.00077 -0.00018 0.00331
Zn2 -0.00153 -0.00018 0.00170
Y1 -0.00193 0.00150 -0.00100
Y2 0.00155 -0.00237 0.00007
Y3 -0.00053 -0.00065 0.00097
Y4 0.00168 -0.00420 -0.00241
Y5 -0.00202 0.00121 0.00153
Y6 0.00225 0.00058 0.00106
Y7 -0.00107 -0.00031 -0.00086
Y8 0.00046 -0.00405 -0.00025
Y9 -0.00187 0.00130 0.00224
Y10 -0.00003 0.00308 0.00612
Y11 -0.00218 -0.00075 0.00006
Y12 0.00195 -0.00119 -0.00012
Y13 0.00164 -0.00021 -0.00469
Y14 0.02193 0.01215 -0.04398
Y15 0.00301 -0.00001 0.00216
Y16 0.00078 0.00004 0.00016
Y17 -0.00399 0.00050 0.00692
Y18 -0.00330 0.00147 0.00269
Y19 0.00036 -0.00089 -0.00173
Y20 -0.01070 -0.00371 0.00666
Y21 -0.00047 0.00265 0.00236
Y22 0.00239 0.00085 0.00301
Y23 0.00188 0.00208 -0.00071
Y24 0.00241 -0.00109 0.00142
Sn1 -0.00043 0.00024 -0.00160
Sn2 -0.00248 -0.01218 0.00902
Sn3 -0.00084 -0.00321 -0.00050
Sn4 -0.00086 0.00207 0.00144
Sn5 0.00096 -0.00004 0.00187
Sn6 -0.00853 0.00925 0.00073
Sn7 -0.00033 -0.00156 0.00363
Sn8 0.00059 -0.00220 -0.00128

Y14 moved by 0.00590 0.00310 -0.01344
Zn1 0.00398 -0.00092 -0.00286
Zn2 -0.00189 0.00131 -0.00192
Y1 -0.00132 0.00037 -0.00003
Y2 0.00169 0.00053 0.00094
Y3 -0.00007 0.00015 -0.00095
Y4 0.00061 0.00186 0.00132
Y5 -0.00027 0.00115 -0.00052
Y6 -0.00048 0.00229 -0.00411
Y7 0.00067 -0.00239 -0.00096
Y8 -0.00122 0.00086 0.00256
Y9 0.00232 0.00136 -0.00046
Y10 -0.00444 -0.00582 -0.00867
Y11 -0.00118 0.00188 0.00038
Y12 0.00141 0.00003 -0.00030
Y13 -0.00336 -0.00262 0.00781
Y14 -0.01982 -0.01433 0.04478
Y15 0.00475 -0.00039 -0.00127
Y16 -0.00017 0.00053 -0.00021
Y17 0.00365 -0.00182 -0.00784
Y18 0.00057 0.00160 0.00070
Y19 0.00237 -0.00215 -0.00169
Y20 0.00265 0.00397 -0.00744
Y21 -0.00160 -0.00090 -0.00277
Y22 0.00214 0.00195 -0.00044
Y23 -0.00107 0.00111 -0.00160
Y24 -0.00200 0.00238 -0.00063
Sn1 -0.00099 0.00045 -0.00063
Sn2 -0.00127 0.01383 -0.00928
Sn3 0.00452 0.00225 0.00025
Sn4 -0.00072 0.00137 0.00061
Sn5 0.00045 -0.00069 0.00034
Sn6 0.00901 -0.00877 -0.00809
Sn7 0.00008 0.00084 0.00374
Sn8 0.00100 -0.00128 -0.00075

Y15 moved by 0.01500 -0.00001 0.00000
Zn1 0.00331 -0.00171 0.00070
Zn2 -0.00266 0.00745 0.00094
Y1 -0.00166 0.00128 -0.00120
Y2 0.00164 -0.00166 0.00082
Y3 -0.00023 0.00030 -0.00048
Y4 0.00110 -0.00092 -0.00055
Y5 0.00868 -0.00378 -0.00330
Y6 0.01434 0.00552 0.01115
Y7 -0.00026 -0.00194 -0.00134
Y8 -0.00148 -0.00189 0.00138
Y9 0.00129 0.00166 0.00127
Y10 -0.00696 -0.00082 -0.00161
Y11 -0.00168 0.00099 0.00043
Y12 0.00244 -0.00016 -0.00025
Y13 -0.00164 -0.00471 0.00214
Y14 0.00085 -0.00093 -0.00084
Y15 -0.04325 0.00174 -0.01573
Y16 0.00849 0.00966 0.00990
Y17 0.00809 -0.00469 0.00736
Y18 -0.00171 0.00413 0.00298
Y19 0.00039 -0.00667 0.00335
Y20 -0.00349 -0.00726 -0.01045
Y21 0.00584 0.00439 -0.00372
Y22 0.00071 -0.00121 0.00083
Y23 0.00149 0.00143 -0.00247
Y24 0.00057 0.00075 -0.00175
Sn1 -0.00058 0.00075 -0.00162
Sn2 -0.00056 0.00090 -0.00026
Sn3 0.00207 -0.00083 -0.00127
Sn4 -0.00033 0.00205 0.00067
Sn5 0.00138 -0.00080 0.00188
Sn6 0.00054 0.00029 -0.00321
Sn7 0.00200 -0.00074 0.00539
Sn8 0.00124 -0.00257 -0.00116

Y15 moved by -0.01500 0.00001 0.00000
Zn1 0.00015 0.00057 -0.00049
Zn2 -0.00062 -0.00614 -0.00114
Y1 -0.00156 0.00052 0.00016
Y2 0.00157 -0.00013 0.00018
Y3 -0.00037 -0.00082 0.00050
Y4 0.00121 -0.00139 -0.00046
Y5 -0.01106 0.00631 0.00444
Y6 -0.01279 -0.00277 -0.01449
Y7 -0.00019 -0.00076 -0.00047
Y8 0.00076 -0.00137 0.00090
Y9 -0.00086 0.00103 0.00054
Y10 0.00244 -0.00201 -0.00098
Y11 -0.00165 0.00017 0.00002
Y12 0.00088 -0.00100 -0.00016
Y13 0.00040 0.00176 0.00091
Y14 0.00118 -0.00091 0.00125
Y15 0.05087 -0.00229 0.01639
Y16 -0.00785 -0.00892 -0.00980
Y17 -0.00867 0.00330 -0.00792
Y18 -0.00097 -0.00104 0.00045
Y19 0.00229 0.00355 -0.00666
Y20 -0.00447 0.00771 0.00969
Y21 -0.00808 -0.00267 0.00343
Y22 0.00382 0.00403 0.00175
Y23 -0.00072 0.00178 0.00013
Y24 -0.00005 0.00057 0.00243
Sn1 -0.00084 -0.00007 -0.00061
Sn2 -0.00301 0.00005 0.00033
Sn3 0.00163 -0.00014 0.00102
Sn4 -0.00127 0.00143 0.00139
Sn5 0.00004 0.00010 0.00035
Sn6 -0.00027 0.00044 -0.00417
Sn7 -0.00227 0.00001 0.00200
Sn8 0.00034 -0.00088 -0.00090

Y15 moved by -0.00285 0.01473 -0.00001
Zn1 0.00074 0.00125 0.00008
Zn2 0.00644 0.04361 0.00220
Y1 -0.00174 0.00081 -0.00042
Y2 0.00173 -0.00153 0.00066
Y3 -0.00018 -0.00095 0.00024
Y4 0.00094 -0.00179 0.00012
Y5 -0.01212 0.00836 0.00518
Y6 0.00266 0.00303 -0.00248
Y7 -0.00055 -0.00047 -0.00073
Y8 -0.00025 -0.00343 0.00312
Y9 0.00060 0.00117 0.00241
Y10 -0.00156 -0.00197 -0.00155
Y11 -0.00155 0.00427 -0.00013
Y12 0.00207 -0.00247 -0.00093
Y13 0.00042 -0.00211 0.00170
Y14 0.00106 0.00044 0.00094
Y15 0.01503 -0.08297 -0.00473
Y16 0.01073 0.01156 0.00807
Y17 -0.00829 0.00488 -0.00922
Y18 -0.00002 -0.00055 0.00173
Y19 -0.00468 0.01410 -0.01838
Y20 -0.01133 0.00428 0.00986
Y21 0.00099 0.00220 -0.00181
Y22 -0.00042 0.00203 0.00119
Y23 0.00055 0.00171 -0.00097
Y24 0.00006 0.00059 0.00150
Sn1 -0.00087 0.00057 -0.00158
Sn2 -0.00300 0.00137 0.00439
Sn3 0.00188 -0.00092 0.00044
Sn4 -0.00041 -0.00334 0.00043
Sn5 0.00071 -0.00130 0.00098
Sn6 -0.00002 0.00020 -0.00426
Sn7 -0.00070 -0.00090 0.00344
Sn8 0.00111 -0.00175 -0.00150

Y15 moved by 0.00285 -0.01473 0.00001
Zn1 0.00269 -0.00237 0.00016
Zn2 -0.01034 -0.04458 -0.00254
Y1 -0.00149 0.00106 -0.00062
Y2 0.00149 -0.00036 0.00029
Y3 -0.00041 0.00044 -0.00021
Y4 0.00135 -0.00052 -0.00116
Y5 0.00957 -0.00587 -0.00400
Y6 -0.00095 -0.00025 -0.00060
Y7 0.00014 -0.00218 -0.00106
Y8 -0.00049 0.00023 -0.00084
Y9 -0.00014 0.00148 -0.00058
Y10 -0.00297 -0.00084 -0.00106
Y11 -0.00179 -0.00317 0.00054
Y12 0.00128 0.00130 0.00050
Y13 -0.00204 -0.00082 0.00130
Y14 0.00095 -0.00226 -0.00051
Y15 -0.00672 0.08502 0.00590
Y16 -0.01000 -0.01102 -0.00807
Y17 0.00788 -0.00632 0.00872
Y18 -0.00268 0.00359 0.00171
Y19 0.00731 -0.01711 0.01471
Y20 0.00354 -0.00388 -0.01080
Y21 -0.00307 -0.00039 0.00141
Y22 0.00492 0.00073 0.00142
Y23 0.00017 0.00149 -0.00133
Y24 0.00043 0.00073 -0.00066
Sn1 -0.00053 0.00013 -0.00066
Sn2 -0.00067 -0.00051 -0.00431
Sn3 0.00182 -0.00005 -0.00069
Sn4 -0.00118 0.00672 0.00161
Sn5 0.00069 0.00058 0.00125
Sn6 0.00031 0.00052 -0.00314
Sn7 0.00043 0.00017 0.00389
Sn8 0.00048 -0.00170 -0.00056

Y15 moved by -0.00590 -0.00310 0.01344
Zn1 0.00097 0.00057 -0.00048
Zn2 -0.00191 -0.00896 -0.00062
Y1 -0.00130 -0.00064 -0.00027
Y2 0.00172 0.00025 -0.00079
Y3 -0.00071 -0.00106 0.00005
Y4 0.00095 -0.00157 -0.00077
Y5 -0.00692 0.00439 0.00201
Y6 0.00663 0.00267 0.00420
Y7 -0.00030 -0.00141 -0.00053
Y8 0.00005 -0.00076 0.00090
Y9 -0.00054 0.00130 0.00176
Y10 -0.00126 -0.00065 -0.00093
Y11 -0.00224 0.00117 0.00053
Y12 0.00150 0.00019 -0.00057
Y13 0.00109 0.00035 0.00262
Y14 0.00057 -0.00197 0.00181
Y15 0.00775 0.00897 -0.07034
Y16 0.00383 0.00102 -0.00199
Y17 0.00905 -0.00846 0.00707
Y18 -0.00108 0.00066 0.00095
Y19 0.00705 -0.01129 0.00823
Y20 -0.01150 0.01018 0.02015
Y21 -0.01064 -0.00447 0.00539
Y22 0.00365 0.00269 0.00069
Y23 -0.00013 0.00050 0.00128
Y24 0.00024 0.00111 -0.00499
Sn1 -0.00100 0.00001 -0.00056
Sn2 -0.00597 0.00327 0.02308
Sn3 0.00186 0.00003 0.00109
Sn4 -0.00075 0.00210 0.00159
Sn5 0.00000 0.00025 0.00113
Sn6 -0.00063 0.00033 -0.00368
Sn7 -0.00084 0.00052 0.00282
Sn8 0.00082 -0.00128 -0.00082

Y15 moved by 0.00590 0.00310 -0.01344
Zn1 0.00255 -0.00167 0.00058
Zn2 -0.00142 0.01020 0.00038
Y1 -0.00191 0.00248 -0.00075
Y2 0.00150 -0.00209 0.00178
Y3 0.00012 0.00058 -0.00001
Y4 0.00133 -0.00073 -0.00023
Y5 0.00469 -0.00205 -0.00103
Y6 -0.00496 0.00015 -0.00729
Y7 -0.00013 -0.00125 -0.00126
Y8 -0.00077 -0.00246 0.00142
Y9 0.00098 0.00138 0.00009
Y10 -0.00325 -0.00220 -0.00165
Y11 -0.00109 -0.00001 -0.00010
Y12 0.00183 -0.00133 0.00015
Y13 -0.00286 -0.00327 0.00040
Y14 0.00145 0.00013 -0.00142
Y15 0.00032 -0.00925 0.07002
Y16 -0.00333 -0.00054 0.00181
Y17 -0.00950 0.00707 -0.00773
Y18 -0.00161 0.00236 0.00248
Y19 -0.00453 0.00831 -0.01153
Y20 0.00383 -0.00999 -0.02127
Y21 0.00832 0.00609 -0.00559
Y22 0.00084 0.00009 0.00189
Y23 0.00089 0.00275 -0.00359
Y24 0.00025 0.00020 0.00576
Sn1 -0.00042 0.00070 -0.00166
Sn2 0.00221 -0.00205 -0.02152
Sn3 0.00182 -0.00099 -0.00132
Sn4 -0.00084 0.00140 0.00047
Sn5 0.00142 -0.00094 0.00110
Sn6 0.00092 0.00039 -0.00369
Sn7 0.00058 -0.00125 0.00455
Sn8 0.00077 -0.00220 -0.00123

Y17 moved by 0.01500 -0.00001 0.00000
Zn1 0.00123 -0.00056 -0.00026
Zn2 -0.00307 -0.00030 -0.00249
Y1 -0.00077 0.00005 -0.00006
Y2 0.00238 -0.00111 -0.00013
Y3 0.00041 -0.00031 0.00072
Y4 0.00136 -0.00126 -0.00141
Y5 0.00071 0.00136 0.00098
Y6 0.00023 0.00069 -0.00164
Y7 0.00302 -0.00320 0.00007
Y8 0.00444 0.00122 0.00071
Y9 -0.00101 0.00166 0.00134
Y10 -0.00205 -0.00227 -0.00062
Y11 -0.00138 0.00007 0.00024
Y12 0.00183 -0.00123 -0.00096
Y13 0.00613 0.00440 -0.01167
Y14 0.00439 -0.00006 -0.00240
Y15 0.01229 -0.00679 0.01290
Y16 -0.00074 0.00084 -0.00111
Y17 -0.05665 0.00000 0.00093
Y18 -0.00299 0.00170 0.00032
Y19 0.00154 -0.00080 -0.00275
Y20 -0.00357 0.00008 -0.00037
Y21 -0.00525 0.00126 0.00051
Y22 0.00229 0.00267 0.00315
Y23 0.00187 0.00105 -0.00114
Y24 0.00460 0.00076 0.00933
Sn1 -0.00099 0.00064 -0.00036
Sn2 0.01310 -0.01446 -0.00673
Sn3 0.00293 0.00031 -0.00098
Sn4 -0.00153 0.00237 0.00068
Sn5 0.00076 -0.00037 0.00116
Sn6 -0.00053 0.00156 -0.00474
Sn7 0.01412 0.01205 0.00854
Sn8 0.00091 -0.00204 -0.00174

Y17 moved by -0.01500 0.00001 0.00000
Zn1 0.00217 -0.00057 0.00047
Zn2 -0.00038 0.00145 0.00224
Y1 -0.00248 0.00181 -0.00093
Y2 0.00087 -0.00070 0.00114
Y3 -0.00102 -0.00022 -0.00070
Y4 0.00093 -0.00107 0.00039
Y5 -0.00300 0.00098 0.00005
Y6 0.00146 0.00218 -0.00148
Y7 -0.00340 0.00049 -0.00178
Y8 -0.00519 -0.00454 0.00167
Y9 0.00145 0.00098 0.00045
Y10 -0.00248 -0.00054 -0.00196
Y11 -0.00198 0.00110 0.00018
Y12 0.00153 0.00007 0.00052
Y13 -0.00786 -0.00725 0.01462
Y14 -0.00229 -0.00181 0.00279
Y15 -0.00447 0.00642 -0.01213
Y16 0.00138 -0.00031 0.00108
Y17 0.05626 -0.00235 -0.00212
Y18 0.00029 0.00139 0.00317
Y19 0.00119 -0.00229 -0.00068
Y20 -0.00419 0.00033 -0.00058
Y21 0.00313 0.00048 -0.00091
Y22 0.00219 0.00013 -0.00054
Y23 -0.00112 0.00223 -0.00111
Y24 -0.00426 0.00050 -0.00855
Sn1 -0.00042 0.00005 -0.00186
Sn2 -0.01729 0.01606 0.00719
Sn3 0.00077 -0.00127 0.00077
Sn4 -0.00005 0.00107 0.00140
Sn5 0.00066 -0.00033 0.00106
Sn6 0.00084 -0.00089 -0.00261
Sn7 -0.01390 -0.01220 -0.00094
Sn8 0.00067 -0.00140 -0.00031

Y17 moved by -0.00285 0.01473 -0.00001
Zn1 0.00185 0.00003 -0.00044
Zn2 -0.00219 0.00140 0.00038
Y1 -0.00076 0.00050 0.00005
Y2 0.00039 0.00205 0.00066
Y3 0.00002 0.00047 -0.00080
Y4 0.00074 -0.00089 -0.00128
Y5 -0.00173 0.00275 0.00008
Y6 0.00157 0.00265 -0.00129
Y7 -0.00038 0.00125 -0.00009
Y8 0.00021 0.00125 0.00374
Y9 0.00139 0.00187 0.00302
Y10 -0.00296 -0.00189 -0.00116
Y11 -0.00120 0.00153 0.00057
Y12 0.00237 0.00049 0.00045
Y13 0.00034 0.00166 -0.00093
Y14 0.00096 -0.00066 0.00227
Y15 -0.00165 0.00589 -0.01117
Y16 0.00131 0.00460 -0.00355
Y17 0.01188 -0.07601 0.00731
Y18 -0.00273 0.00834 0.01138
Y19 0.00133 -0.00271 -0.00219
Y20 -0.00388 0.00019 0.00007
Y21 0.00028 0.00060 -0.00206
Y22 0.00267 0.00101 0.00135
Y23 -0.00067 0.00205 -0.00152
Y24 -0.00049 0.00051 -0.00095
Sn1 -0.00068 0.00047 -0.00213
Sn2 -0.01800 0.01600 0.00792
Sn3 0.00161 -0.00070 -0.00103
Sn4 -0.00142 0.00395 0.00213
Sn5 0.00127 -0.00029 0.00148
Sn6 0.00028 0.01448 -0.01900
Sn7 0.00766 0.00865 0.00733
Sn8 0.00062 -0.00148 -0.00057

Y17 moved by 0.00285 -0.01473 0.00001
Zn1 0.00155 -0.00118 0.00064
Zn2 -0.00123 -0.00027 -0.00060
Y1 -0.00250 0.00135 -0.00107
Y2 0.00285 -0.00387 0.00035
Y3 -0.00063 -0.00100 0.00083
Y4 0.00156 -0.00145 0.00027
Y5 -0.00059 -0.00040 0.00093
Y6 0.00017 0.00019 -0.00178
Y7 0.00012 -0.00419 -0.00173
Y8 -0.00104 -0.00460 -0.00149
Y9 -0.00094 0.00081 -0.00114
Y10 -0.00155 -0.00091 -0.00143
Y11 -0.00215 -0.00038 -0.00016
Y12 0.00099 -0.00164 -0.00087
Y13 -0.00207 -0.00456 0.00402
Y14 0.00111 -0.00117 -0.00193
Y15 0.00937 -0.00630 0.01184
Y16 -0.00067 -0.00363 0.00341
Y17 -0.01179 0.07472 -0.00850
Y18 0.00000 -0.00538 -0.00816
Y19 0.00138 -0.00037 -0.00123
Y20 -0.00394 0.00024 -0.00096
Y21 -0.00234 0.00120 0.00166
Y22 0.00185 0.00179 0.00123
Y23 0.00141 0.00117 -0.00077
Y24 0.00095 0.00078 0.00164
Sn1 -0.00073 0.00022 -0.00009
Sn2 0.01350 -0.01444 -0.00738
Sn3 0.00212 -0.00027 0.00080
Sn4 -0.00016 -0.00051 -0.00006
Sn5 0.00015 -0.00042 0.00074
Sn6 -0.00009 -0.01435 0.01235
Sn7 -0.00765 -0.00924 0.00013
Sn8 0.00096 -0.00196 -0.00148

Y17 moved by -0.00590 -0.00310 0.01344
Zn1 0.00172 -0.00113 0.00113
Zn2 -0.00151 0.00076 -0.00033
Y1 -0.00171 0.00168 -0.00047
Y2 0.00088 -0.00128 0.00063
Y3 -0.00026 -0.00111 0.00056
Y4 0.00082 -0.00192 0.00140
Y5 -0.00336 0.00032 0.00103
Y6 0.00112 0.00087 -0.00227
Y7 0.00040 -0.00073 -0.00150
Y8 -0.00392 -0.00133 0.00192
Y9 0.00085 0.00193 -0.00007
Y10 -0.00131 -0.00034 -0.00096
Y11 -0.00215 -0.00062 -0.00048
Y12 0.00223 -0.00052 -0.00025
Y13 -0.01022 -0.01192 0.01664
Y14 -0.00653 -0.00144 0.00569
Y15 0.00822 -0.00547 0.00626
Y16 0.00104 0.00147 0.00085
Y17 0.02316 0.02235 -0.05821
Y18 -0.00128 0.00838 0.01247
Y19 0.00104 -0.00217 -0.00133
Y20 -0.00588 0.00089 -0.00662
Y21 -0.00056 -0.00124 -0.00004
Y22 0.00319 0.00026 0.00027
Y23 -0.00060 0.00317 -0.00081
Y24 0.00647 0.00102 0.00496
Sn1 -0.00065 0.00032 -0.00082
Sn2 -0.01032 0.01051 0.00457
Sn3 0.00142 -0.00102 0.00000
Sn4 -0.00049 0.00143 0.00078
Sn5 0.00057 -0.00072 0.00089
Sn6 -0.00032 -0.01865 0.00998
Sn7 -0.00303 -0.00258 0.00425
Sn8 0.00099 -0.00115 -0.00014

Y17 moved by 0.00590 0.00310 -0.01344
Zn1 0.00166 -0.00001 -0.00093
Zn2 -0.00193 0.00041 0.00008
Y1 -0.00152 0.00016 -0.00051
Y2 0.00239 -0.00060 0.00037
Y3 -0.00036 0.00057 -0.00052
Y4 0.00147 -0.00044 -0.00242
Y5 0.00108 0.00201 -0.00001
Y6 0.00058 0.00198 -0.00078
Y7 -0.00086 -0.00191 -0.00027
Y8 0.00323 -0.00181 0.00035
Y9 -0.00041 0.00070 0.00186
Y10 -0.00322 -0.00249 -0.00166
Y11 -0.00120 0.00175 0.00090
Y12 0.00114 -0.00061 -0.00017
Y13 0.00886 0.00930 -0.01396
Y14 0.00839 -0.00036 -0.00509
Y15 -0.00052 0.00509 -0.00538
Y16 -0.00044 -0.00091 -0.00088
Y17 -0.02352 -0.02325 0.05706
Y18 -0.00150 -0.00541 -0.00913
Y19 0.00169 -0.00089 -0.00212
Y20 -0.00186 -0.00047 0.00579
Y21 -0.00145 0.00305 -0.00035
Y22 0.00129 0.00257 0.00231
Y23 0.00136 0.00007 -0.00145
Y24 -0.00602 0.00033 -0.00425
Sn1 -0.00078 0.00039 -0.00137
Sn2 0.00644 -0.00935 -0.00437
Sn3 0.00228 0.00005 -0.00022
Sn4 -0.00109 0.00202 0.00129
Sn5 0.00084 0.00002 0.00133
Sn6 0.00066 0.01849 -0.01672
Sn7 0.00273 0.00183 0.00314
Sn8 0.00059 -0.00228 -0.00191

Y18 moved by 0.01500 -0.00001 0.00000
Zn1 0.00214 -0.00118 -0.00050
Zn2 0.02701 -0.01016 -0.00427
Y1 -0.00110 0.00096 -0.00281
Y2 0.00112 -0.00091 0.00189
Y3 -0.00090 -0.00081 0.00046
Y4 0.00134 -0.00361 -0.00083
Y5 0.00002 0.00191 0.00018
Y6 -0.00047 0.00156 -0.00073
Y7 0.00534 -0.00661 0.00542
Y8 0.00331 -0.00145 -0.00149
Y9 0.00045 0.00212 0.00162
Y10 -0.00217 -0.00125 -0.00045
Y11 0.00864 0.01461 0.00613
Y12 0.00514 -0.00676 -0.00200
Y13 0.00143 0.00599 0.00297
Y14 0.00137 0.00003 -0.00159
Y15 0.00350 0.00108 0.00086
Y16 0.00023 -0.00107 -0.00037
Y17 -0.00188 -0.00242 -0.00147
Y18 -0.08571 0.01053 -0.00452
Y19 0.00212 -0.00183 -0.00055
Y20 -0.00484 -0.00615 0.00423
Y21 -0.00096 0.00045 -0.00140
Y22 0.02687 -0.00067 0.00021
Y23 0.00104 0.00106 -0.00186
Y24 0.00040 0.00068 0.00009
Sn1 0.00103 0.00005 -0.00278
Sn2 -0.00186 0.00111 0.00048
Sn3 0.00176 -0.00021 -0.00004
Sn4 0.00058 0.00417 -0.00008
Sn5 0.00332 -0.00211 0.00257
Sn6 -0.00060 0.00132 -0.00400
Sn7 -0.00041 -0.00037 0.00415
Sn8 0.00273 -0.00005 0.00049

Y18 moved by -0.01500 0.00001 0.00000
Zn1 0.00129 0.00004 0.00073
Zn2 -0.03210 0.01201 0.00424
Y1 -0.00213 0.00090 0.00177
Y2 0.00210 -0.00093 -0.00083
Y3 0.00030 0.00023 -0.00045
Y4 0.00098 0.00126 -0.00025
Y5 -0.00231 0.00040 0.00084
Y6 0.00217 0.00128 -0.00232
Y7 -0.00578 0.00386 -0.00705
Y8 -0.00414 -0.00185 0.00390
Y9 -0.00002 0.00055 0.00016
Y10 -0.00238 -0.00153 -0.00213
Y11 -0.01210 -0.01373 -0.00582
Y12 -0.00190 0.00554 0.00151
Y13 -0.00306 -0.00885 0.00012
Y14 0.00069 -0.00184 0.00200
Y15 0.00424 -0.00148 0.00000
Y16 0.00042 0.00161 0.00032
Y17 0.00140 0.00100 0.00052
Y18 0.08412 -0.00754 0.00768
Y19 0.00061 -0.00124 -0.00287
Y20 -0.00294 0.00644 -0.00498
Y21 -0.00111 0.00133 0.00098
Y22 -0.02147 0.00352 0.00239
Y23 -0.00029 0.00216 -0.00040
Y24 0.00006 0.00067 0.00067
Sn1 -0.00246 0.00065 0.00053
Sn2 -0.00184 -0.00016 -0.00023
Sn3 0.00195 -0.00074 -0.00019
Sn4 -0.00214 -0.00062 0.00207
Sn5 -0.00192 0.00137 -0.00033
Sn6 0.00085 -0.00058 -0.00335
Sn7 0.00014 -0.00037 0.00322
Sn8 -0.00120 -0.00335 -0.00245

Y18 moved by -0.00285 0.01473 -0.00001
Zn1 0.00147 0.00029 -0.00049
Zn2 -0.02228 0.00703 0.00147
Y1 -0.00168 0.00089 0.00050
Y2 0.00224 -0.00173 -0.00037
Y3 0.00039 -0.00068 -0.00038
Y4 -0.00105 0.00026 -0.00005
Y5 -0.00253 0.00180 0.00073
Y6 0.00061 0.00189 -0.00216
Y7 -0.00709 0.00183 -0.00728
Y8 0.00137 -0.00083 -0.00048
Y9 -0.00006 0.00173 0.00081
Y10 -0.00284 -0.00307 -0.00132
Y11 0.00930 0.00166 0.00327
Y12 -0.01155 0.01420 0.00628
Y13 0.00350 0.01082 0.00121
Y14 0.00083 -0.00062 0.00051
Y15 0.00648 -0.00204 0.00018
Y16 0.00032 0.00308 0.00028
Y17 0.00023 0.00655 0.00906
Y18 0.02368 -0.08443 0.00220
Y19 0.00094 0.00078 -0.00079
Y20 -0.00877 0.01611 -0.01101
Y21 -0.00199 0.00068 0.00022
Y22 0.00254 0.00228 0.00143
Y23 0.00001 0.00299 -0.00103
Y24 0.00094 -0.00036 -0.00018
Sn1 -0.00072 0.00059 -0.00043
Sn2 -0.00233 0.00075 -0.00025
Sn3 0.00254 -0.00069 -0.00143
Sn4 0.00407 0.01711 -0.00739
Sn5 -0.00076 0.00034 0.00012
Sn6 -0.00025 -0.00060 -0.00368
Sn7 0.00034 0.00031 0.00441
Sn8 0.00209 0.00110 0.00605

Y18 moved by 0.00285 -0.01473 0.00001
Zn1 0.00194 -0.00140 0.00068
Zn2 0.01838 -0.00585 -0.00161
Y1 -0.00155 0.00098 -0.00151
Y2 0.00097 -0.00012 0.00140
Y3 -0.00097 0.00015 0.00041
Y4 0.00333 -0.00257 -0.00097
Y5 0.00025 0.00048 0.00028
Y6 0.00111 0.00095 -0.00092
Y7 0.00670 -0.00441 0.00556
Y8 -0.00204 -0.00232 0.00270
Y9 0.00049 0.00095 0.00096
Y10 -0.00169 0.00028 -0.00122
Y11 -0.01269 -0.00040 -0.00289
Y12 0.01503 -0.01567 -0.00702
Y13 -0.00494 -0.01335 0.00191
Y14 0.00121 -0.00121 -0.00013
Y15 0.00128 0.00160 0.00071
Y16 0.00033 -0.00253 -0.00032
Y17 -0.00071 -0.00788 -0.00972
Y18 -0.02620 0.08802 0.00125
Y19 0.00180 -0.00383 -0.00266
Y20 0.00089 -0.01556 0.00989
Y21 -0.00001 0.00113 -0.00061
Y22 0.00202 0.00051 0.00117
Y23 0.00075 0.00021 -0.00124
Y24 -0.00046 0.00170 0.00096
Sn1 -0.00071 0.00012 -0.00179
Sn2 -0.00140 0.00020 0.00051
Sn3 0.00118 -0.00028 0.00120
Sn4 -0.00583 -0.01457 0.00984
Sn5 0.00218 -0.00102 0.00211
Sn6 0.00051 0.00130 -0.00368
Sn7 -0.00062 -0.00102 0.00299
Sn8 -0.00053 -0.00460 -0.00823

Y18 moved by -0.00590 -0.00310 0.01344
Zn1 0.00086 -0.00024 0.00086
Zn2 -0.01311 0.00482 0.00199
Y1 -0.00206 0.00201 0.00072
Y2 0.00210 -0.00096 -0.00069
Y3 -0.00211 0.00068 -0.00249
Y4 -0.00053 0.00013 0.00076
Y5 -0.00104 0.00068 0.00079
Y6 0.00214 0.00095 -0.00068
Y7 0.00554 -0.00329 0.00767
Y8 -0.00253 -0.00185 0.00565
Y9 -0.00075 0.00070 0.00121
Y10 -0.00290 -0.00168 -0.00174
Y11 -0.00194 -0.00186 -0.00468
Y12 -0.00051 0.00284 -0.00052
Y13 -0.00231 -0.00594 0.00158
Y14 0.00176 -0.00186 0.00216
Y15 0.00462 -0.00014 0.00010
Y16 0.00039 0.00050 0.00075
Y17 -0.00091 0.00735 0.01036
Y18 0.02489 0.01525 -0.05505
Y19 0.00217 -0.00084 -0.00346
Y20 0.00190 -0.01458 0.00836
Y21 -0.00133 0.00174 0.00012
Y22 -0.00912 0.00254 0.00348
Y23 0.00067 0.00211 0.00073
Y24 -0.00091 0.00026 0.00046
Sn1 -0.00208 0.00083 -0.00025
Sn2 -0.00232 -0.00045 -0.00035
Sn3 0.00156 -0.00052 0.00172
Sn4 -0.00530 -0.01176 0.00673
Sn5 0.00045 -0.00071 0.00101
Sn6 0.00051 -0.00056 -0.00206
Sn7 0.00062 0.00035 0.00366
Sn8 0.00158 0.00352 0.01108

Y18 moved by 0.00590 0.00310 -0.01344
Zn1 0.00255 -0.00090 -0.00067
Zn2 0.00957 -0.00360 -0.00225
Y1 -0.00116 -0.00016 -0.00179
Y2 0.00113 -0.00088 0.00170
Y3 0.00151 -0.00120 0.00253
Y4 0.00303 -0.00244 -0.00210
Y5 -0.00127 0.00162 0.00020
Y6 -0.00046 0.00191 -0.00237
Y7 -0.00588 0.00057 -0.00934
Y8 0.00150 -0.00150 -0.00307
Y9 0.00121 0.00197 0.00060
Y10 -0.00161 -0.00109 -0.00085
Y11 -0.00128 0.00311 0.00514
Y12 0.00376 -0.00385 0.00013
Y13 0.00065 0.00309 0.00155
Y14 0.00030 0.00007 -0.00176
Y15 0.00314 -0.00026 0.00079
Y16 0.00024 0.00002 -0.00079
Y17 0.00042 -0.00845 -0.01103
Y18 -0.02726 -0.01189 0.05843
Y19 0.00056 -0.00223 0.00003
Y20 -0.00991 0.01508 -0.00918
Y21 -0.00068 0.00007 -0.00053
Y22 0.01375 0.00024 -0.00081
Y23 0.00006 0.00111 -0.00300
Y24 0.00138 0.00107 0.00028
Sn1 0.00066 -0.00013 -0.00198
Sn2 -0.00140 0.00139 0.00060
Sn3 0.00215 -0.00043 -0.00198
Sn4 0.00366 0.01479 -0.00460
Sn5 0.00093 0.00000 0.00122
Sn6 -0.00023 0.00128 -0.00536
Sn7 -0.00090 -0.00108 0.00370
Sn8 -0.00009 -0.00727 -0.01345

Sn1 moved by 0.01500 -0.00001 0.00000
Zn1 0.00225 0.00085 -0.00036
Zn2 -0.00077 0.00109 0.00056
Y1 0.00072 0.00120 -0.00036
Y2 -0.00018 -0.00153 0.00190
Y3 0.01744 0.01417 -0.00569
Y4 0.01724 -0.01786 0.00356
Y5 -0.00079 0.00099 0.00121
Y6 0.00032 0.00133 -0.00177
Y7 0.00057 -0.00123 -0.00134
Y8 -0.00043 -0.00125 0.00215
Y9 0.01510 -0.00789 -0.00738
Y10 -0.00149 -0.00574 0.00158
Y11 0.01922 -0.00064 0.01921
Y12 0.02019 0.00729 -0.01755
Y13 -0.00037 -0.00179 0.00154
Y14 0.00060 -0.00056 0.00040
Y15 0.00402 -0.00036 0.00014
Y16 0.00057 0.00049 -0.00043
Y17 -0.00052 -0.00070 -0.00045
Y18 0.00039 0.00186 0.00103
Y19 0.00397 -0.00251 -0.00105
Y20 -0.00321 0.00035 -0.00090
Y21 -0.00094 0.00131 0.00022
Y22 0.00478 -0.00101 -0.00117
Y23 0.01349 0.00994 0.00424
Y24 0.00028 0.00124 0.00039
Sn1 -0.11870 0.00352 -0.00146
Sn2 -0.00230 0.00034 -0.00054
Sn3 0.00252 -0.00043 0.00012
Sn4 0.00083 0.00122 0.00101
Sn5 0.00003 -0.00034 0.00116
Sn6 -0.00021 -0.00048 -0.00295
Sn7 0.00019 -0.00019 0.00386
Sn8 0.00517 -0.00266 -0.00090

Sn1 moved by -0.01500 0.00001 0.00000
Zn1 0.00117 -0.00200 0.00056
Zn2 -0.00264 0.00006 -0.00076
Y1 -0.00394 0.00066 -0.00066
Y2 0.00345 -0.00033 -0.00078
Y3 -0.01763 -0.01406 0.00549
Y4 -0.01545 0.01634 -0.00476
Y5 -0.00151 0.00134 -0.00019
Y6 0.00140 0.00155 -0.00131
Y7 -0.00099 -0.00142 -0.00048
Y8 -0.00033 -0.00197 0.00013
Y9 -0.01417 0.01008 0.00874
Y10 -0.00310 0.00297 -0.00423
Y11 -0.02187 0.00175 -0.01790
Y12 -0.01742 -0.00881 0.01790
Y13 -0.00135 -0.00106 0.00155
Y14 0.00143 -0.00126 -0.00002
Y15 0.00377 -0.00006 0.00074
Y16 0.00005 0.00005 0.00041
Y17 0.00005 -0.00063 -0.00033
Y18 -0.00311 0.00120 0.00240
Y19 -0.00127 -0.00054 -0.00236
Y20 -0.00456 0.00006 0.00002
Y21 -0.00111 0.00046 -0.00062
Y22 -0.00024 0.00380 0.00366
Y23 -0.01311 -0.00718 -0.00685
Y24 0.00018 0.00008 0.00038
Sn1 0.11710 -0.00289 -0.00127
Sn2 -0.00141 0.00064 0.00082
Sn3 0.00120 -0.00053 -0.00037
Sn4 -0.00241 0.00222 0.00106
Sn5 0.00138 -0.00037 0.00105
Sn6 0.00047 0.00119 -0.00441
Sn7 -0.00045 -0.00055 0.00353
Sn8 -0.00360 -0.00078 -0.00116

Sn1 moved by -0.00285 0.01473 -0.00001
Zn1 0.00354 0.00082 -0.00038
Zn2 -0.00135 0.00103 0.00044
Y1 -0.00227 0.00021 -0.00073
Y2 0.00124 -0.00070 -0.00630
Y3 0.01191 0.01104 -0.00584
Y4 -0.02256 0.02145 -0.00776
Y5 -0.00147 0.00114 -0.00056
Y6 -0.00033 0.00275 -0.00101
Y7 -0.00089 -0.00084 -0.00017
Y8 0.00021 -0.00108 0.00057
Y9 -0.01227 0.01031 0.00983
Y10 -0.00461 0.01229 -0.00932
Y11 -0.00543 0.00066 -0.00355
Y12 0.00614 0.00152 -0.00483
Y13 -0.00053 -0.00093 0.00081
Y14 0.00171 0.00075 0.00069
Y15 0.00427 0.00012 0.00036
Y16 0.00050 0.00016 0.00040
Y17 0.00011 -0.00047 -0.00024
Y18 -0.00198 0.00164 0.00228
Y19 -0.00085 -0.00099 -0.00289
Y20 -0.00445 -0.00084 -0.00014
Y21 -0.00073 0.00073 0.00020
Y22 -0.00041 0.00565 0.00924
Y23 0.00469 0.00592 0.00219
Y24 0.00021 0.00061 -0.00001
Sn1 0.02492 -0.07771 0.01790
Sn2 -0.00188 0.00169 0.00272
Sn3 0.00169 -0.00034 -0.00114
Sn4 -0.00087 0.00204 0.00044
Sn5 0.00085 0.00007 -0.00073
Sn6 0.00033 0.00340 -0.00607
Sn7 -0.00003 -0.00029 0.00467
Sn8 0.00060 -0.00180 -0.00107

Sn1 moved by 0.00285 -0.01473 0.00001
Zn1 -0.00016 -0.00196 0.00059
Zn2 -0.00205 0.00010 -0.00065
Y1 -0.00097 0.00163 -0.00027
Y2 0.00202 -0.00122 0.00736
Y3 -0.01208 -0.01132 0.00573
Y4 0.02373 -0.02283 0.00643
Y5 -0.00080 0.00118 0.00159
Y6 0.00202 0.00002 -0.00209
Y7 0.00044 -0.00182 -0.00163
Y8 -0.00093 -0.00214 0.00173
Y9 0.01319 -0.00788 -0.00839
Y10 0.00024 -0.01599 0.00728
Y11 0.00202 0.00059 0.00392
Y12 -0.00275 -0.00259 0.00433
Y13 -0.00117 -0.00192 0.00226
Y14 0.00037 -0.00251 -0.00030
Y15 0.00351 -0.00054 0.00052
Y16 0.00009 0.00038 -0.00040
Y17 -0.00058 -0.00084 -0.00052
Y18 -0.00073 0.00141 0.00115
Y19 0.00357 -0.00206 -0.00053
Y20 -0.00331 0.00126 -0.00075
Y21 -0.00132 0.00108 -0.00059
Y22 0.00491 -0.00274 -0.00634
Y23 -0.00413 -0.00278 -0.00460
Y24 0.00026 0.00071 0.00079
Sn1 -0.02609 0.07820 -0.01992
Sn2 -0.00183 -0.00073 -0.00253
Sn3 0.00202 -0.00061 0.00089
Sn4 -0.00071 0.00140 0.00162
Sn5 0.00056 -0.00078 0.00293
Sn6 -0.00008 -0.00263 -0.00135
Sn7 -0.00024 -0.00044 0.00270
Sn8 0.00098 -0.00166 -0.00097

Sn1 moved by -0.00590 -0.00310 0.01344
Zn1 0.00009 -0.00213 0.00048
Zn2 -0.00099 0.00094 0.00019
Y1 -0.00186 0.00025 0.00035
Y2 0.00342 -0.00740 0.03066
Y3 -0.01471 -0.01306 0.00639
Y4 0.00124 -0.00274 -0.00016
Y5 -0.00171 0.00251 0.00116
Y6 0.00158 0.00106 -0.00248
Y7 -0.00060 -0.00252 0.00008
Y8 -0.00076 -0.00250 0.00200
Y9 -0.01104 0.00947 0.00835
Y10 -0.00087 -0.01020 0.00302
Y11 0.00932 -0.00115 0.00906
Y12 -0.02432 -0.01046 0.02233
Y13 -0.00124 -0.00137 0.00197
Y14 0.00089 -0.00073 -0.00040
Y15 0.00330 -0.00072 0.00083
Y16 0.00060 0.00137 0.00144
Y17 0.00049 -0.00149 -0.00001
Y18 -0.00347 0.00169 0.00218
Y19 0.00197 -0.00187 -0.00144
Y20 -0.00338 0.00037 0.00000
Y21 -0.00154 0.00074 0.00011
Y22 -0.00015 0.00872 0.01160
Y23 -0.00012 0.00129 0.00041
Y24 0.00026 0.00077 0.00036
Sn1 0.04508 0.03254 -0.11461
Sn2 -0.00148 0.00170 0.00334
Sn3 0.00168 -0.00060 -0.00012
Sn4 -0.00142 0.00125 0.00435
Sn5 0.00103 -0.00212 0.00730
Sn6 0.00031 -0.00195 -0.00229
Sn7 -0.00058 -0.00045 0.00403
Sn8 -0.00102 -0.00123 -0.00047

Sn1 moved by 0.00590 0.00310 -0.01344
Zn1 0.00335 0.00098 -0.00030
Zn2 -0.00241 0.00021 -0.00040
Y1 -0.00138 0.00160 -0.00135
Y2 -0.00041 0.00588 -0.03136
Y3 0.01455 0.01306 -0.00636
Y4 0.00124 0.00026 -0.00080
Y5 -0.00059 -0.00016 -0.00015
Y6 0.00015 0.00182 -0.00059
Y7 0.00019 -0.00013 -0.00191
Y8 0.00002 -0.00074 0.00027
Y9 0.01182 -0.00716 -0.00675
Y10 -0.00356 0.00708 -0.00556
Y11 -0.01252 0.00232 -0.00859
Y12 0.02628 0.00874 -0.02165
Y13 -0.00049 -0.00147 0.00112
Y14 0.00116 -0.00110 0.00080
Y15 0.00448 0.00030 0.00006
Y16 0.00003 -0.00083 -0.00148
Y17 -0.00095 0.00017 -0.00077
Y18 0.00075 0.00136 0.00124
Y19 0.00071 -0.00118 -0.00200
Y20 -0.00441 0.00003 -0.00090
Y21 -0.00052 0.00105 -0.00053
Y22 0.00463 -0.00553 -0.00861
Y23 0.00099 0.00201 -0.00263
Y24 0.00020 0.00056 0.00043
Sn1 -0.04623 -0.03180 0.11258
Sn2 -0.00224 -0.00077 -0.00309
Sn3 0.00203 -0.00036 -0.00011
Sn4 -0.00017 0.00220 -0.00230
Sn5 0.00040 0.00138 -0.00499
Sn6 -0.00004 0.00270 -0.00510
Sn7 0.00033 -0.00028 0.00336
Sn8 0.00262 -0.00222 -0.00160

Sn2 moved by 0.01500 -0.00001 0.00000
Zn1 0.00124 -0.00003 -0.00035
Zn2 -0.00167 0.00077 0.00023
Y1 0.00021 0.00066 -0.00059
Y2 0.00278 -0.00203 0.00058
Y3 0.00037 0.00034 0.00029
Y4 0.00170 -0.00178 -0.00047
Y5 0.00453 -0.00216 0.00561
Y6 0.00039 0.00099 -0.00170
Y7 0.00098 -0.00093 -0.00049
Y8 -0.00073 -0.00167 0.00089
Y9 0.01277 0.00454 0.01051
Y10 -0.00236 -0.00146 -0.00118
Y11 -0.00154 0.00078 0.00075
Y12 0.00163 -0.00064 -0.00044
Y13 0.00154 -0.00150 0.00159
Y14 0.00246 0.00003 0.00030
Y15 0.00506 -0.00115 -0.00372
Y16 0.00659 0.00440 -0.00419
Y17 0.01520 -0.01410 -0.00624
Y18 -0.00136 0.00106 0.00109
Y19 0.00127 -0.00086 -0.00193
Y20 -0.00367 0.00028 -0.00030
Y21 0.01298 0.01396 0.00599
Y22 0.00212 0.00161 0.00157
Y23 0.01388 -0.00209 -0.01403
Y24 0.00131 0.00061 0.00037
Sn1 -0.00115 0.00023 -0.00092
Sn2 -0.08363 0.00110 0.00701
Sn3 0.00114 -0.00051 -0.00087
Sn4 -0.00089 0.00227 0.00033
Sn5 0.00136 -0.00039 0.00120
Sn6 -0.00024 0.00032 -0.00370
Sn7 0.00483 -0.00061 0.00329
Sn8 0.00089 -0.00203 -0.00048

Sn2 moved by -0.01500 0.00001 0.00000
Zn1 0.00215 -0.00112 0.00056
Zn2 -0.00174 0.00039 -0.00043
Y1 -0.00343 0.00120 -0.00041
Y2 0.00050 -0.00001 0.00042
Y3 -0.00098 -0.00086 -0.00027
Y4 0.00059 -0.00054 -0.00056
Y5 -0.00708 0.00476 -0.00490
Y6 0.00132 0.00187 -0.00138
Y7 -0.00141 -0.00173 -0.00131
Y8 -0.00001 -0.00150 0.00141
Y9 -0.01189 -0.00168 -0.00815
Y10 -0.00216 -0.00134 -0.00144
Y11 -0.00183 0.00039 -0.00031
Y12 0.00173 -0.00051 0.00003
Y13 -0.00324 -0.00137 0.00148
Y14 -0.00038 -0.00170 -0.00001
Y15 0.00262 0.00076 0.00478
Y16 -0.00564 -0.00354 0.00386
Y17 -0.01520 0.01215 0.00519
Y18 -0.00134 0.00201 0.00234
Y19 0.00145 -0.00220 -0.00150
Y20 -0.00411 0.00013 -0.00057
Y21 -0.01548 -0.01279 -0.00669
Y22 0.00240 0.00118 0.00102
Y23 -0.01359 0.00551 0.01240
Y24 -0.00084 0.00071 0.00041
Sn1 -0.00026 0.00046 -0.00132
Sn2 0.07986 0.00017 -0.00686
Sn3 0.00255 -0.00046 0.00064
Sn4 -0.00070 0.00113 0.00175
Sn5 0.00005 -0.00031 0.00103
Sn6 0.00051 0.00039 -0.00367
Sn7 -0.00511 -0.00013 0.00407
Sn8 0.00070 -0.00141 -0.00158

Sn2 moved by -0.00285 0.01473 -0.00001
Zn1 0.00196 -0.00042 -0.00016
Zn2 -0.00217 0.00127 0.00092
Y1 -0.00254 0.00297 -0.00008
Y2 0.00168 0.02478 0.00534
Y3 0.00032 -0.00003 0.00009
Y4 0.00094 -0.00068 0.00028
Y5 -0.00609 0.00577 -0.00389
Y6 0.00067 0.00166 -0.00167
Y7 -0.00046 -0.00050 -0.00131
Y8 -0.00031 0.00037 0.00117
Y9 0.00144 0.00405 0.00249
Y10 -0.00275 -0.00229 -0.00187
Y11 -0.00134 0.00093 0.00041
Y12 0.00132 -0.00017 0.00055
Y13 -0.00137 -0.00192 0.00202
Y14 0.00026 0.00908 -0.01165
Y15 0.00408 0.00102 0.00458
Y16 0.00278 0.00408 -0.00198
Y17 -0.01769 0.01384 0.00768
Y18 -0.00073 0.00203 0.00119
Y19 0.00164 -0.00181 -0.00165
Y20 -0.00427 -0.00031 -0.00017
Y21 0.01057 0.01064 0.00474
Y22 0.00189 0.00134 0.00140
Y23 -0.00619 0.00510 0.00553
Y24 0.00081 0.00061 0.00012
Sn1 -0.00077 0.00155 0.00041
Sn2 0.01400 -0.08833 -0.01331
Sn3 0.00195 0.00054 -0.00019
Sn4 -0.00022 0.00493 -0.00143
Sn5 0.00064 -0.00020 0.00101
Sn6 -0.00004 0.00280 -0.00339
Sn7 -0.00063 -0.00112 0.00400
Sn8 0.00064 -0.00159 -0.00119

Sn2 moved by 0.00285 -0.01473 0.00001
Zn1 0.00145 -0.00073 0.00037
Zn2 -0.00123 -0.00011 -0.00115
Y1 -0.00071 -0.00114 -0.00093
Y2 0.00159 -0.02508 -0.00399
Y3 -0.00093 -0.00048 -0.00008
Y4 0.00136 -0.00164 -0.00130
Y5 0.00353 -0.00331 0.00467
Y6 0.00104 0.00119 -0.00141
Y7 0.00003 -0.00215 -0.00050
Y8 -0.00043 -0.00358 0.00112
Y9 -0.00105 -0.00145 -0.00071
Y10 -0.00178 -0.00052 -0.00072
Y11 -0.00202 0.00022 0.00002
Y12 0.00203 -0.00099 -0.00097
Y13 -0.00038 -0.00093 0.00107
Y14 0.00175 -0.01129 0.01257
Y15 0.00371 -0.00138 -0.00365
Y16 -0.00208 -0.00351 0.00188
Y17 0.01802 -0.01579 -0.00880
Y18 -0.00199 0.00106 0.00223
Y19 0.00108 -0.00125 -0.00178
Y20 -0.00351 0.00072 -0.00070
Y21 -0.01298 -0.00906 -0.00529
Y22 0.00265 0.00147 0.00122
Y23 0.00688 -0.00197 -0.00774
Y24 -0.00033 0.00072 0.00064
Sn1 -0.00065 -0.00085 -0.00263
Sn2 -0.01786 0.08886 0.01338
Sn3 0.00173 -0.00153 -0.00005
Sn4 -0.00137 -0.00145 0.00347
Sn5 0.00079 -0.00051 0.00121
Sn6 0.00032 -0.00209 -0.00397
Sn7 0.00037 0.00041 0.00339
Sn8 0.00095 -0.00187 -0.00088

Sn2 moved by -0.00590 -0.00310 0.01344
Zn1 0.00184 -0.00120 0.00167
Zn2 -0.00124 0.00132 0.00074
Y1 -0.00238 0.00085 -0.00098
Y2 0.00089 -0.00179 -0.00147
Y3 -0.00055 -0.00020 0.00005
Y4 0.00137 -0.00157 -0.00033
Y5 -0.00073 -0.00045 0.00310
Y6 0.00221 0.00242 0.00006
Y7 -0.00026 -0.00163 -0.00077
Y8 -0.00054 -0.00135 0.00181
Y9 0.00424 0.00248 0.00430
Y10 -0.00239 -0.00132 0.00037
Y11 -0.00251 0.00060 -0.00064
Y12 0.00310 -0.00023 -0.00146
Y13 -0.00378 -0.00009 0.00228
Y14 0.00103 -0.01473 0.00972
Y15 0.00306 0.00376 0.02384
Y16 -0.00627 -0.00485 0.00621
Y17 -0.00925 0.00760 0.00345
Y18 -0.00116 0.00135 0.00169
Y19 0.00141 -0.00295 -0.00004
Y20 -0.00493 0.00061 0.00029
Y21 -0.00379 -0.00163 -0.00058
Y22 0.00178 0.00155 0.00173
Y23 -0.01621 0.00672 0.01521
Y24 -0.00113 -0.00030 0.00000
Sn1 -0.00111 0.00244 0.00195
Sn2 0.03652 0.00804 -0.07794
Sn3 0.00145 -0.00089 0.00053
Sn4 -0.00110 -0.00214 0.00372
Sn5 0.00066 -0.00125 0.00098
Sn6 0.00111 -0.00037 -0.00316
Sn7 -0.00189 -0.00008 0.00442
Sn8 0.00058 -0.00075 -0.00073

Sn2 moved by 0.00590 0.00310 -0.01344
Zn1 0.00156 0.00006 -0.00145
Zn2 -0.00217 -0.00019 -0.00094
Y1 -0.00085 0.00101 -0.00001
Y2 0.00236 -0.00020 0.00249
Y3 -0.00008 -0.00034 -0.00004
Y4 0.00092 -0.00076 -0.00069
Y5 -0.00162 0.00282 -0.00208
Y6 -0.00049 0.00042 -0.00314
Y7 -0.00017 -0.00101 -0.00103
Y8 -0.00020 -0.00186 0.00049
Y9 -0.00377 0.00020 -0.00248
Y10 -0.00215 -0.00149 -0.00302
Y11 -0.00085 0.00055 0.00106
Y12 0.00025 -0.00092 0.00106
Y13 0.00211 -0.00278 0.00078
Y14 0.00107 0.01228 -0.00886
Y15 0.00472 -0.00444 -0.02428
Y16 0.00740 0.00577 -0.00658
Y17 0.00886 -0.00908 -0.00416
Y18 -0.00155 0.00172 0.00173
Y19 0.00132 -0.00011 -0.00340
Y20 -0.00285 -0.00018 -0.00114
Y21 0.00180 0.00347 0.00018
Y22 0.00275 0.00125 0.00087
Y23 0.01607 -0.00316 -0.01671
Y24 0.00160 0.00161 0.00080
Sn1 -0.00030 -0.00171 -0.00417
Sn2 -0.04004 -0.00679 0.07858
Sn3 0.00224 -0.00008 -0.00078
Sn4 -0.00048 0.00561 -0.00169
Sn5 0.00076 0.00055 0.00124
Sn6 -0.00082 0.00109 -0.00422
Sn7 0.00161 -0.00064 0.00295
Sn8 0.00101 -0.00268 -0.00132

Sn4 moved by 0.01500 -0.00001 0.00000
Zn1 0.00248 -0.00154 -0.00073
Zn2 -0.00145 -0.00078 0.00031
Y1 0.00088 0.00056 -0.00086
Y2 0.00006 -0.00068 -0.00113
Y3 0.00008 -0.00034 0.00056
Y4 0.00114 -0.00092 -0.00067
Y5 0.01560 0.01542 -0.00439
Y6 0.00078 0.00200 -0.00168
Y7 0.00926 0.00388 0.00425
Y8 0.01010 -0.00884 -0.00348
Y9 0.00059 0.00129 0.00125
Y10 -0.00060 -0.00131 -0.00086
Y11 0.01290 -0.00713 0.01403
Y12 0.02319 0.00210 -0.01968
Y13 -0.00085 -0.00186 0.00162
Y14 0.00093 -0.00083 0.00009
Y15 0.00437 0.00026 0.00081
Y16 0.01571 -0.01083 0.00535
Y17 -0.00098 -0.00145 -0.00056
Y18 -0.00003 0.00678 -0.00142
Y19 0.00333 0.00019 0.00051
Y20 -0.00343 0.00062 -0.00012
Y21 -0.00080 0.00124 -0.00024
Y22 0.00427 0.00253 0.00057
Y23 0.00025 0.00111 -0.00201
Y24 0.00036 0.00052 0.00062
Sn1 0.00091 0.00058 -0.00105
Sn2 -0.00195 0.00106 -0.00014
Sn3 0.00195 -0.00063 -0.00035
Sn4 -0.10545 -0.00153 0.00938
Sn5 0.00508 0.00030 0.00115
Sn6 -0.00010 0.00037 -0.00328
Sn7 0.00082 -0.00037 0.00328
Sn8 0.00059 -0.00176 -0.00111

Sn4 moved by -0.01500 0.00001 0.00000
Zn1 0.00092 0.00038 0.00094
Zn2 -0.00195 0.00193 -0.00050
Y1 -0.00410 0.00127 -0.00014
Y2 0.00322 -0.00114 0.00198
Y3 -0.00069 -0.00019 -0.00054
Y4 0.00116 -0.00140 -0.00036
Y5 -0.01851 -0.01384 0.00562
Y6 0.00093 0.00085 -0.00140
Y7 -0.00933 -0.00619 -0.00575
Y8 -0.01110 0.00602 0.00603
Y9 -0.00015 0.00136 0.00055
Y10 -0.00391 -0.00148 -0.00174
Y11 -0.01678 0.00864 -0.01423
Y12 -0.01909 -0.00314 0.01837
Y13 -0.00085 -0.00101 0.00146
Y14 0.00112 -0.00096 0.00030
Y15 0.00343 -0.00072 0.00008
Y16 -0.01459 0.01078 -0.00512
Y17 0.00050 0.00013 -0.00021
Y18 -0.00275 -0.00380 0.00493
Y19 -0.00060 -0.00325 -0.00386
Y20 -0.00434 -0.00020 -0.00076
Y21 -0.00126 0.00057 -0.00014
Y22 0.00024 0.00028 0.00202
Y23 0.00049 0.00211 -0.00028
Y24 0.00012 0.00082 0.00015
Sn1 -0.00233 0.00013 -0.00119
Sn2 -0.00176 -0.00008 0.00037
Sn3 0.00176 -0.00034 0.00011
Sn4 0.10367 0.00516 -0.00681
Sn5 -0.00369 -0.00101 0.00106
Sn6 0.00036 0.00035 -0.00413
Sn7 -0.00108 -0.00036 0.00410
Sn8 0.00099 -0.00169 -0.00091

Sn4 moved by -0.00285 0.01473 -0.00001
Zn1 0.00103 0.00006 0.00084
Zn2 -0.00313 0.00315 -0.00076
Y1 -0.00199 0.00050 -0.00059
Y2 0.00242 -0.00234 -0.00624
Y3 -0.00066 -0.00032 0.00070
Y4 0.00149 -0.00144 -0.00087
Y5 0.01176 0.01224 -0.00416
Y6 0.00046 0.00191 -0.00180
Y7 0.00392 0.00404 0.00265
Y8 -0.00755 0.00595 0.00648
Y9 0.00097 0.00181 0.00147
Y10 -0.00214 -0.00123 -0.00046
Y11 -0.01129 0.00587 -0.00937
Y12 0.00012 -0.00031 0.00185
Y13 -0.00067 -0.00051 0.00244
Y14 0.00108 -0.00059 0.00069
Y15 0.00411 -0.00527 -0.00025
Y16 -0.01434 0.01120 -0.00569
Y17 0.00055 0.00182 0.00015
Y18 0.00084 0.01729 -0.00770
Y19 0.00258 0.00128 0.00514
Y20 -0.00480 -0.00006 -0.00040
Y21 -0.00204 0.00035 -0.00123
Y22 0.00405 0.00209 0.00088
Y23 -0.00090 0.00234 -0.00067
Y24 -0.00011 0.00086 0.00088
Sn1 -0.00151 0.00053 -0.00182
Sn2 -0.00128 0.00366 -0.00306
Sn3 0.00153 -0.00037 0.00087
Sn4 0.01581 -0.06460 0.02079
Sn5 -0.00105 -0.00072 0.00117
Sn6 0.00030 0.00163 -0.00194
Sn7 -0.00034 0.00014 0.00295
Sn8 0.00080 -0.00097 -0.00293

Sn4 moved by 0.00285 -0.01473 0.00001
Zn1 0.00239 -0.00122 -0.00064
Zn2 -0.00031 -0.00199 0.00056
Y1 -0.00125 0.00134 -0.00044
Y2 0.00081 0.00058 0.00720
Y3 0.00002 -0.00021 -0.00069
Y4 0.00082 -0.00088 -0.00016
Y5 -0.01435 -0.01009 0.00523
Y6 0.00124 0.00093 -0.00130
Y7 -0.00421 -0.00665 -0.00434
Y8 0.00636 -0.00881 -0.00388
Y9 -0.00055 0.00085 0.00033
Y10 -0.00238 -0.00158 -0.00213
Y11 0.00770 -0.00474 0.00960
Y12 0.00311 -0.00087 -0.00213
Y13 -0.00104 -0.00236 0.00064
Y14 0.00098 -0.00122 -0.00029
Y15 0.00368 0.00486 0.00114
Y16 0.01561 -0.01114 0.00587
Y17 -0.00100 -0.00318 -0.00091
Y18 -0.00337 -0.01329 0.01062
Y19 0.00009 -0.00440 -0.00871
Y20 -0.00297 0.00047 -0.00048
Y21 -0.00001 0.00144 0.00084
Y22 0.00047 0.00070 0.00170
Y23 0.00167 0.00089 -0.00164
Y24 0.00057 0.00045 -0.00008
Sn1 0.00009 0.00017 -0.00041
Sn2 -0.00244 -0.00272 0.00332
Sn3 0.00217 -0.00059 -0.00110
Sn4 -0.01725 0.06749 -0.01869
Sn5 0.00247 0.00003 0.00104
Sn6 -0.00003 -0.00091 -0.00539
Sn7 0.00007 -0.00087 0.00443
Sn8 0.00079 -0.00248 0.00091

Sn4 moved by -0.00590 -0.00310 0.01344
Zn1 0.00027 0.00038 0.00118
Zn2 -0.00078 0.00014 -0.00023
Y1 -0.00326 0.00082 0.00111
Y2 0.00104 -0.00803 0.04107
Y3 -0.00084 0.00039 0.00100
Y4 0.00127 -0.00045 0.00060
Y5 -0.01413 -0.01138 0.00388
Y6 0.00124 0.00206 -0.00149
Y7 -0.00094 -0.00135 0.00069
Y8 -0.00877 0.00378 0.00635
Y9 0.00021 0.00038 0.00155
Y10 -0.00176 -0.00109 -0.00133
Y11 0.00656 -0.00227 0.00595
Y12 -0.02578 -0.00410 0.02264
Y13 -0.00126 -0.00176 0.00152
Y14 0.00118 -0.00157 0.00048
Y15 0.00332 0.00002 0.00070
Y16 0.00203 -0.00038 0.00115
Y17 -0.00041 0.00010 -0.00061
Y18 -0.00336 -0.01177 0.00836
Y19 0.00151 0.00376 0.01011
Y20 -0.00401 -0.00036 -0.00053
Y21 -0.00039 0.00136 0.00012
Y22 0.00021 0.00034 0.00190
Y23 0.00084 0.00109 0.00002
Y24 -0.00039 0.00097 0.00086
Sn1 -0.00126 -0.00033 0.00220
Sn2 -0.00258 -0.00280 0.00278
Sn3 0.00238 -0.00049 0.00027
Sn4 0.04805 0.03646 -0.12145
Sn5 -0.00071 -0.00058 0.00169
Sn6 0.00031 0.00095 -0.00160
Sn7 -0.00058 -0.00070 0.00391
Sn8 0.00079 -0.00361 0.00515

Sn4 moved by 0.00590 0.00310 -0.01344
Zn1 0.00312 -0.00154 -0.00097
Zn2 -0.00261 0.00100 0.00004
Y1 0.00001 0.00102 -0.00212
Y2 0.00229 0.00585 -0.03793
Y3 0.00023 -0.00093 -0.00096
Y4 0.00103 -0.00189 -0.00161
Y5 0.01143 0.01329 -0.00292
Y6 0.00048 0.00081 -0.00160
Y7 0.00037 -0.00139 -0.00252
Y8 0.00787 -0.00677 -0.00402
Y9 0.00022 0.00230 0.00027
Y10 -0.00276 -0.00170 -0.00127
Y11 -0.01009 0.00348 -0.00558
Y12 0.03065 0.00307 -0.02427
Y13 -0.00045 -0.00110 0.00156
Y14 0.00087 -0.00024 -0.00008
Y15 0.00446 -0.00049 0.00017
Y16 -0.00149 0.00097 -0.00122
Y17 -0.00008 -0.00140 -0.00017
Y18 0.00065 0.01535 -0.00501
Y19 0.00110 -0.00712 -0.01389
Y20 -0.00377 0.00077 -0.00034
Y21 -0.00165 0.00044 -0.00051
Y22 0.00430 0.00245 0.00071
Y23 -0.00009 0.00215 -0.00229
Y24 0.00085 0.00035 -0.00009
Sn1 -0.00015 0.00103 -0.00441
Sn2 -0.00114 0.00375 -0.00255
Sn3 0.00134 -0.00048 -0.00052
Sn4 -0.05015 -0.03288 0.12318
Sn5 0.00212 -0.00012 0.00053
Sn6 -0.00004 -0.00021 -0.00579
Sn7 0.00031 -0.00002 0.00346
Sn8 0.00080 0.00020 -0.00732

Sn6 moved by 0.01500 -0.00001 0.00000
Zn1 0.00211 -0.00024 -0.00006
Zn2 -0.00207 0.00007 0.00015
Y1 0.00079 0.00046 -0.00045
Y2 0.00308 0.00037 0.00087
Y3 0.01490 -0.01324 0.01116
Y4 0.01197 0.00662 -0.00907
Y5 -0.00065 0.00170 0.00042
Y6 0.00357 0.00249 0.00045
Y7 0.01293 -0.00500 -0.01040
Y8 0.01098 0.00188 0.01139
Y9 0.00015 0.00079 0.00028
Y10 -0.00275 -0.00179 -0.00247
Y11 -0.00130 0.00088 0.00038
Y12 0.00159 -0.00053 -0.00062
Y13 -0.00066 -0.00153 0.00137
Y14 0.01567 -0.01280 -0.00574
Y15 0.00430 -0.00030 -0.00027
Y16 0.00079 -0.00015 -0.00004
Y17 -0.00093 -0.00067 -0.00116
Y18 -0.00208 0.00100 0.00170
Y19 0.00108 -0.00110 -0.00089
Y20 -0.00175 0.00005 -0.00035
Y21 -0.00010 0.00063 -0.00009
Y22 0.00200 0.00129 0.00122
Y23 0.00087 0.00132 -0.00107
Y24 0.01449 0.01147 0.00586
Sn1 -0.00105 0.00051 -0.00104
Sn2 -0.00223 0.00023 0.00097
Sn3 0.00683 -0.00003 0.00023
Sn4 -0.00102 0.00185 0.00117
Sn5 0.00103 -0.00018 0.00078
Sn6 -0.09342 0.00586 -0.00697
Sn7 -0.00087 -0.00014 0.00339
Sn8 0.00175 -0.00175 -0.00111

Sn6 moved by -0.01500 0.00001 0.00000
Zn1 0.00130 -0.00090 0.00026
Zn2 -0.00133 0.00108 -0.00036
Y1 -0.00402 0.00139 -0.00055
Y2 0.00018 -0.00212 0.00015
Y3 -0.01502 0.01211 -0.01062
Y4 -0.01004 -0.00931 0.00850
Y5 -0.00163 0.00063 0.00061
Y6 -0.00188 0.00035 -0.00362
Y7 -0.01297 0.00213 0.00809
Y8 -0.01209 -0.00528 -0.00964
Y9 0.00027 0.00188 0.00153
Y10 -0.00178 -0.00103 -0.00012
Y11 -0.00205 0.00029 0.00004
Y12 0.00177 -0.00063 0.00018
Y13 -0.00105 -0.00133 0.00171
Y14 -0.01411 0.01165 0.00641
Y15 0.00349 -0.00012 0.00115
Y16 -0.00018 0.00066 0.00002
Y17 0.00044 -0.00077 0.00048
Y18 -0.00063 0.00206 0.00174
Y19 0.00163 -0.00197 -0.00254
Y20 -0.00603 0.00038 -0.00057
Y21 -0.00194 0.00116 -0.00032
Y22 0.00253 0.00151 0.00136
Y23 -0.00013 0.00189 -0.00121
Y24 -0.01353 -0.00955 -0.00486
Sn1 -0.00037 0.00022 -0.00121
Sn2 -0.00148 0.00075 -0.00074
Sn3 -0.00312 -0.00094 -0.00045
Sn4 -0.00056 0.00160 0.00091
Sn5 0.00039 -0.00052 0.00144
Sn6 0.09352 -0.00500 -0.00078
Sn7 0.00060 -0.00058 0.00398
Sn8 -0.00016 -0.00170 -0.00095

Sn6 moved by -0.00285 0.01473 -0.00001
Zn1 0.00180 -0.00050 0.00052
Zn2 -0.00155 0.00095 0.00008
Y1 -0.00177 0.00256 -0.00017
Y2 0.00144 0.01011 0.00224
Y3 -0.01419 0.01226 -0.00964
Y4 0.00689 0.00460 -0.00405
Y5 -0.00117 0.00126 0.00146
Y6 0.00010 0.00313 -0.00098
Y7 -0.00754 0.00246 0.00440
Y8 0.00172 -0.00070 0.00241
Y9 0.00026 0.00290 0.00103
Y10 -0.00165 -0.00026 -0.00039
Y11 -0.00141 0.00084 0.00059
Y12 0.00099 -0.00083 -0.00016
Y13 -0.00124 -0.00100 0.00159
Y14 -0.01544 0.01397 0.00839
Y15 0.00375 -0.00037 0.00048
Y16 -0.00016 0.00081 0.00058
Y17 0.00113 0.01424 -0.01703
Y18 -0.00029 0.00086 0.00093
Y19 0.00141 -0.00095 -0.00093
Y20 -0.00468 -0.00037 0.00020
Y21 -0.00171 0.00155 -0.00161
Y22 0.00189 0.00118 0.00087
Y23 0.00039 0.00219 -0.00160
Y24 0.00960 0.01000 0.00480
Sn1 -0.00145 0.00316 -0.00336
Sn2 -0.00182 0.00298 -0.00030
Sn3 0.00068 -0.00138 -0.00018
Sn4 -0.00074 0.00297 0.00193
Sn5 0.00082 -0.00027 0.00119
Sn6 0.02309 -0.08765 0.00462
Sn7 0.00023 0.00055 0.00337
Sn8 0.00061 -0.00122 -0.00127

Sn6 moved by 0.00285 -0.01473 0.00001
Zn1 0.00160 -0.00064 -0.00031
Zn2 -0.00185 0.00019 -0.00028
Y1 -0.00147 -0.00071 -0.00084
Y2 0.00171 -0.01285 -0.00147
Y3 0.01418 -0.01311 0.01013
Y4 -0.00470 -0.00691 0.00313
Y5 -0.00110 0.00107 -0.00044
Y6 0.00163 -0.00029 -0.00206
Y7 0.00724 -0.00510 -0.00634
Y8 -0.00243 -0.00249 -0.00006
Y9 0.00017 -0.00027 0.00080
Y10 -0.00288 -0.00256 -0.00218
Y11 -0.00195 0.00030 -0.00018
Y12 0.00237 -0.00032 -0.00028
Y13 -0.00048 -0.00186 0.00151
Y14 0.01670 -0.01514 -0.00768
Y15 0.00405 -0.00006 0.00042
Y16 0.00077 -0.00029 -0.00060
Y17 -0.00155 -0.01502 0.01556
Y18 -0.00243 0.00220 0.00248
Y19 0.00131 -0.00212 -0.00249
Y20 -0.00312 0.00078 -0.00109
Y21 -0.00034 0.00025 0.00124
Y22 0.00264 0.00161 0.00172
Y23 0.00036 0.00102 -0.00069
Y24 -0.00888 -0.00850 -0.00396
Sn1 0.00005 -0.00249 0.00117
Sn2 -0.00191 -0.00200 0.00052
Sn3 0.00304 0.00041 -0.00008
Sn4 -0.00085 0.00047 0.00012
Sn5 0.00059 -0.00043 0.00104
Sn6 -0.02299 0.08834 -0.01202
Sn7 -0.00048 -0.00126 0.00400
Sn8 0.00099 -0.00223 -0.00079

Sn6 moved by -0.00590 -0.00310 0.01344
Zn1 0.00150 -0.00082 0.00063
Zn2 -0.00196 0.00039 0.00043
Y1 -0.00291 0.00103 -0.00117
Y2 0.00137 -0.00073 0.00046
Y3 0.00628 -0.00566 0.00478
Y4 -0.01154 -0.01132 0.01039
Y5 -0.00106 0.00122 0.00086
Y6 -0.00072 0.00222 0.00321
Y7 -0.01362 0.00311 0.00933
Y8 0.00422 0.00072 0.00655
Y9 -0.00019 0.00146 0.00152
Y10 -0.00225 -0.00076 -0.00062
Y11 -0.00311 0.00054 -0.00106
Y12 0.00255 -0.00079 -0.00064
Y13 -0.00206 -0.00104 0.00301
Y14 -0.00735 0.00615 0.00431
Y15 0.00418 -0.00057 0.00084
Y16 -0.00027 -0.00004 -0.00026
Y17 -0.00122 -0.01783 0.01270
Y18 -0.00157 0.00185 0.00344
Y19 0.00189 -0.00112 -0.00192
Y20 -0.00313 0.00050 -0.00081
Y21 -0.00077 -0.00015 -0.00001
Y22 0.00310 0.00053 0.00333
Y23 0.00063 0.00168 -0.00087
Y24 -0.00355 -0.00174 0.00051
Sn1 0.00025 -0.00235 0.00056
Sn2 -0.00173 0.00034 0.00042
Sn3 -0.00040 -0.00027 0.00038
Sn4 -0.00032 0.00304 0.00343
Sn5 0.00069 0.00048 0.00185
Sn6 0.03315 0.02348 -0.06900
Sn7 -0.00015 -0.00098 0.00444
Sn8 0.00005 -0.00256 -0.00105

Sn6 moved by 0.00590 0.00310 -0.01344
Zn1 0.00191 -0.00033 -0.00044
Zn2 -0.00145 0.00076 -0.00065
Y1 -0.00031 0.00080 0.00016
Y2 0.00188 -0.00107 0.00058
Y3 -0.00684 0.00508 -0.00477
Y4 0.01307 0.00837 -0.01087
Y5 -0.00123 0.00112 0.00017
Y6 0.00249 0.00078 -0.00588
Y7 0.01391 -0.00610 -0.01175
Y8 -0.00505 -0.00396 -0.00429
Y9 0.00061 0.00121 0.00029
Y10 -0.00230 -0.00203 -0.00197
Y11 -0.00024 0.00061 0.00148
Y12 0.00081 -0.00036 0.00021
Y13 0.00034 -0.00182 0.00010
Y14 0.00925 -0.00777 -0.00397
Y15 0.00360 0.00015 0.00005
Y16 0.00088 0.00057 0.00024
Y17 0.00068 0.01733 -0.01404
Y18 -0.00116 0.00122 0.00007
Y19 0.00084 -0.00195 -0.00153
Y20 -0.00464 -0.00007 -0.00009
Y21 -0.00127 0.00195 -0.00038
Y22 0.00143 0.00228 -0.00075
Y23 0.00011 0.00154 -0.00142
Y24 0.00398 0.00304 0.00027
Sn1 -0.00166 0.00302 -0.00277
Sn2 -0.00201 0.00064 -0.00018
Sn3 0.00411 -0.00068 -0.00060
Sn4 -0.00126 0.00037 -0.00137
Sn5 0.00072 -0.00119 0.00037
Sn6 -0.03263 -0.02288 0.06179
Sn7 -0.00010 0.00027 0.00294
Sn8 0.00153 -0.00087 -0.00101
```

### The stretched cell

Its vectors, as rows in Å, are:

```
 9.0233  -0.0041   0.0040
-2.1080  10.8994  -0.0064
-4.4671  -2.3433  10.1648
```

It returned this stress in GPa, positive in tension:

```
 0.6537  -0.0013   0.0026
-0.0013   0.6470  -0.0017
 0.0026  -0.0017   0.6432
```

So its pressure is -0.6481 GPa from the relaxed cell's 0.0001, at a volume +1.20% from it. The largest force left on an atom is 3.9 meV/Å. Its displaced cells returned these forces in eV/Å, with the shifts in Å:

```
at rest
Zn1 0.00170 -0.00060 0.00008
Zn2 -0.00170 0.00060 -0.00008
Y1 -0.00164 0.00089 -0.00051
Y2 0.00164 -0.00089 0.00051
Y3 -0.00030 -0.00032 0.00003
Y4 0.00114 -0.00111 -0.00047
Y5 -0.00114 0.00111 0.00047
Y6 0.00087 0.00142 -0.00147
Y7 -0.00023 -0.00132 -0.00089
Y8 -0.00036 -0.00160 0.00111
Y9 0.00023 0.00132 0.00089
Y10 -0.00226 -0.00145 -0.00130
Y11 -0.00166 0.00055 0.00022
Y12 0.00166 -0.00055 -0.00022
Y13 -0.00087 -0.00142 0.00147
Y14 0.00104 -0.00086 0.00021
Y15 0.00386 -0.00025 0.00032
Y16 0.00030 0.00032 -0.00003
Y17 -0.00023 -0.00074 -0.00041
Y18 -0.00135 0.00152 0.00173
Y19 0.00135 -0.00152 -0.00173
Y20 -0.00386 0.00025 -0.00032
Y21 -0.00104 0.00086 -0.00021
Y22 0.00226 0.00145 0.00130
Y23 0.00036 0.00160 -0.00111
Y24 0.00023 0.00074 0.00041
Sn1 -0.00071 0.00033 -0.00104
Sn2 -0.00186 0.00043 0.00017
Sn3 0.00186 -0.00043 -0.00017
Sn4 -0.00078 0.00173 0.00097
Sn5 0.00071 -0.00033 0.00104
Sn6 0.00013 0.00044 -0.00368
Sn7 -0.00013 -0.00044 0.00368
Sn8 0.00078 -0.00173 -0.00097

Zn1 moved by 0.01500 -0.00001 0.00001
Zn1 -0.06407 -0.00656 -0.00102
Zn2 -0.00196 0.00084 0.00009
Y1 -0.00168 0.00141 -0.00189
Y2 0.00143 -0.00156 0.00253
Y3 0.00006 -0.00037 -0.00007
Y4 0.00170 -0.00224 -0.00079
Y5 -0.00019 0.00138 0.00057
Y6 0.00401 0.00149 -0.00167
Y7 0.00035 -0.00124 -0.00107
Y8 -0.00092 -0.00188 0.00120
Y9 0.00153 0.00122 0.00077
Y10 0.02508 0.01165 0.00380
Y11 -0.00261 0.00062 0.00003
Y12 0.00286 -0.00025 0.00034
Y13 -0.00100 -0.00119 0.00268
Y14 0.00155 0.00014 -0.00136
Y15 0.00490 -0.00127 0.00061
Y16 0.00191 0.00021 -0.00039
Y17 -0.00070 -0.00068 -0.00058
Y18 -0.00095 0.00140 0.00097
Y19 0.02837 -0.01515 -0.00491
Y20 -0.00452 0.00833 0.00084
Y21 -0.00142 0.00064 -0.00021
Y22 0.00245 0.00172 0.00141
Y23 0.00288 0.00094 -0.00110
Y24 -0.00131 -0.00010 -0.00044
Sn1 -0.00014 0.00233 -0.00211
Sn2 -0.00227 0.00060 0.00020
Sn3 0.00188 -0.00093 0.00023
Sn4 -0.00002 0.00120 -0.00038
Sn5 0.00164 0.00020 0.00234
Sn6 0.00051 0.00062 -0.00368
Sn7 -0.00049 -0.00036 0.00321
Sn8 0.00114 -0.00316 -0.00016

Zn1 moved by -0.01500 0.00001 -0.00001
Zn1 0.06730 0.00441 0.00070
Zn2 -0.00145 0.00036 -0.00027
Y1 -0.00160 0.00037 0.00086
Y2 0.00185 -0.00022 -0.00151
Y3 -0.00067 -0.00026 0.00013
Y4 0.00056 0.00001 -0.00014
Y5 -0.00208 0.00084 0.00036
Y6 -0.00226 0.00137 -0.00128
Y7 -0.00080 -0.00140 -0.00073
Y8 0.00020 -0.00132 0.00102
Y9 -0.00107 0.00139 0.00101
Y10 -0.02805 -0.01398 -0.00610
Y11 -0.00071 0.00045 0.00041
Y12 0.00046 -0.00092 -0.00081
Y13 -0.00068 -0.00171 0.00037
Y14 0.00063 -0.00191 0.00162
Y15 0.00276 0.00072 0.00015
Y16 -0.00130 0.00042 0.00034
Y17 0.00023 -0.00079 -0.00022
Y18 -0.00173 0.00162 0.00249
Y19 -0.02720 0.01273 0.00165
Y20 -0.00314 -0.00771 -0.00148
Y21 -0.00065 0.00109 -0.00022
Y22 0.00206 0.00118 0.00119
Y23 -0.00216 0.00221 -0.00108
Y24 0.00176 0.00157 0.00120
Sn1 -0.00131 -0.00167 0.00005
Sn2 -0.00145 0.00028 0.00012
Sn3 0.00184 0.00005 -0.00055
Sn4 -0.00153 0.00226 0.00231
Sn5 -0.00022 -0.00087 -0.00027
Sn6 -0.00025 0.00025 -0.00367
Sn7 0.00023 -0.00051 0.00414
Sn8 0.00043 -0.00031 -0.00177

Zn1 moved by -0.00285 0.01473 -0.00001
Zn1 0.00912 -0.07944 -0.00613
Zn2 -0.00142 0.00063 -0.00081
Y1 -0.00196 0.00059 0.00027
Y2 0.00189 -0.00100 0.00046
Y3 -0.00103 -0.00029 -0.00097
Y4 0.00027 0.00083 0.00028
Y5 -0.00106 0.00104 0.00135
Y6 0.00005 0.00062 -0.00107
Y7 -0.00077 -0.00129 -0.00025
Y8 0.00014 -0.00150 0.00175
Y9 0.00010 0.00237 -0.00007
Y10 0.00200 -0.00063 -0.00026
Y11 -0.00140 0.00015 -0.00003
Y12 0.00103 0.01031 0.00323
Y13 0.00169 -0.00105 0.00211
Y14 0.00178 -0.00010 0.00119
Y15 0.00230 0.00114 0.00172
Y16 -0.00003 0.00068 -0.00134
Y17 -0.00012 -0.00017 -0.00080
Y18 -0.00204 0.00226 0.00205
Y19 -0.01401 0.00521 -0.00014
Y20 0.00239 0.04100 0.00193
Y21 -0.00095 0.00114 -0.00088
Y22 0.00328 0.00148 0.00165
Y23 -0.00058 0.00821 -0.00626
Y24 -0.00036 0.00155 0.00055
Sn1 0.00053 0.00162 -0.00150
Sn2 -0.00126 0.00068 -0.00026
Sn3 0.00201 0.00037 0.00076
Sn4 -0.00183 0.00228 0.00196
Sn5 0.00105 0.00009 0.00155
Sn6 0.00040 0.00053 -0.00376
Sn7 -0.00056 -0.00014 0.00338
Sn8 -0.00063 0.00083 -0.00167

Zn1 moved by 0.00285 -0.01473 0.00001
Zn1 -0.00497 0.07922 0.00641
Zn2 -0.00199 0.00058 0.00065
Y1 -0.00131 0.00118 -0.00128
Y2 0.00139 -0.00079 0.00057
Y3 0.00046 -0.00032 0.00104
Y4 0.00200 -0.00303 -0.00121
Y5 -0.00120 0.00119 -0.00043
Y6 0.00167 0.00223 -0.00186
Y7 0.00032 -0.00134 -0.00151
Y8 -0.00086 -0.00171 0.00048
Y9 0.00035 0.00027 0.00184
Y10 -0.00651 -0.00239 -0.00232
Y11 -0.00190 0.00095 0.00046
Y12 0.00230 -0.01059 -0.00335
Y13 -0.00340 -0.00186 0.00088
Y14 0.00033 -0.00161 -0.00082
Y15 0.00541 -0.00165 -0.00105
Y16 0.00065 -0.00003 0.00129
Y17 -0.00035 -0.00132 -0.00001
Y18 -0.00066 0.00075 0.00138
Y19 0.01632 -0.00826 -0.00327
Y20 -0.01058 -0.04235 -0.00276
Y21 -0.00114 0.00060 0.00045
Y22 0.00124 0.00138 0.00094
Y23 0.00130 -0.00479 0.00370
Y24 0.00085 -0.00006 0.00027
Sn1 -0.00196 -0.00094 -0.00058
Sn2 -0.00246 0.00019 0.00058
Sn3 0.00170 -0.00124 -0.00111
Sn4 0.00027 0.00118 -0.00003
Sn5 0.00039 -0.00076 0.00053
Sn6 -0.00013 0.00035 -0.00359
Sn7 0.00029 -0.00075 0.00398
Sn8 0.00219 -0.00429 -0.00026

Zn1 moved by -0.00590 -0.00310 0.01344
Zn1 0.02798 0.01241 -0.01776
Zn2 -0.00149 -0.00015 0.00002
Y1 -0.00108 0.00113 -0.00070
Y2 0.00109 0.00015 -0.00134
Y3 -0.00038 -0.00030 0.00047
Y4 0.00138 -0.00061 -0.00126
Y5 -0.00162 0.00197 0.00137
Y6 -0.00007 0.00135 -0.00277
Y7 -0.00047 -0.00149 -0.00096
Y8 -0.00025 -0.00105 0.00088
Y9 0.00002 0.00008 0.00162
Y10 -0.00849 -0.00432 -0.00217
Y11 -0.00105 0.00062 0.00126
Y12 0.00150 0.00318 0.00224
Y13 -0.00208 -0.00205 0.00129
Y14 -0.00009 -0.00022 0.00289
Y15 0.00460 0.00019 -0.00077
Y16 -0.00053 0.00088 -0.00290
Y17 -0.00037 -0.00146 0.00053
Y18 -0.00188 0.00085 0.00232
Y19 -0.01129 0.00398 0.00003
Y20 -0.00399 -0.00982 -0.00064
Y21 -0.00070 0.00122 0.00188
Y22 0.00192 0.00132 0.00101
Y23 -0.00035 -0.00828 0.00900
Y24 -0.00124 0.00081 -0.00067
Sn1 -0.00166 -0.00135 -0.00041
Sn2 -0.00219 0.00002 0.00150
Sn3 0.00213 0.00053 0.00062
Sn4 -0.00161 0.00240 0.00216
Sn5 0.00082 -0.00004 0.00104
Sn6 -0.00024 0.00064 -0.00316
Sn7 0.00034 -0.00035 0.00459
Sn8 0.00132 -0.00222 -0.00124

Zn1 moved by 0.00590 0.00310 -0.01344
Zn1 -0.02447 -0.01399 0.01864
Zn2 -0.00191 0.00134 -0.00019
Y1 -0.00219 0.00064 -0.00032
Y2 0.00218 -0.00194 0.00236
Y3 -0.00021 -0.00033 -0.00042
Y4 0.00088 -0.00160 0.00033
Y5 -0.00066 0.00027 -0.00043
Y6 0.00180 0.00151 -0.00018
Y7 0.00001 -0.00115 -0.00084
Y8 -0.00047 -0.00216 0.00135
Y9 0.00044 0.00254 0.00018
Y10 0.00395 0.00135 -0.00041
Y11 -0.00226 0.00047 -0.00080
Y12 0.00182 -0.00434 -0.00271
Y13 0.00038 -0.00088 0.00172
Y14 0.00236 -0.00160 -0.00266
Y15 0.00303 -0.00077 0.00156
Y16 0.00112 -0.00022 0.00283
Y17 -0.00010 -0.00003 -0.00133
Y18 -0.00081 0.00216 0.00115
Y19 0.01383 -0.00696 -0.00357
Y20 -0.00370 0.01046 -0.00003
Y21 -0.00139 0.00052 -0.00231
Y22 0.00260 0.00158 0.00160
Y23 0.00100 0.01204 -0.01182
Y24 0.00170 0.00068 0.00145
Sn1 0.00023 0.00202 -0.00165
Sn2 -0.00152 0.00086 -0.00119
Sn3 0.00159 -0.00142 -0.00096
Sn4 0.00004 0.00108 -0.00022
Sn5 0.00060 -0.00063 0.00103
Sn6 0.00051 0.00023 -0.00420
Sn7 -0.00061 -0.00052 0.00275
Sn8 0.00024 -0.00123 -0.00069

Y1 moved by 0.01500 -0.00001 0.00001
Zn1 0.00166 -0.00094 0.00061
Zn2 -0.00191 0.00082 -0.00073
Y1 -0.05259 0.00099 -0.00060
Y2 -0.00833 -0.00047 0.00072
Y3 0.00721 -0.00454 -0.00687
Y4 0.00715 0.00253 0.00379
Y5 0.00273 -0.00283 -0.00453
Y6 0.00094 0.00075 -0.00162
Y7 0.00665 -0.00770 0.00263
Y8 0.00457 0.00340 -0.00051
Y9 0.00624 0.00784 -0.00260
Y10 -0.00144 -0.00173 -0.00112
Y11 -0.00023 0.00066 -0.00129
Y12 0.00306 -0.00035 0.00126
Y13 -0.00076 -0.00095 0.00143
Y14 0.00108 -0.00018 0.00009
Y15 0.00388 -0.00039 0.00056
Y16 0.00702 0.00526 0.00731
Y17 0.00065 0.00024 0.00009
Y18 -0.00077 0.00152 0.00153
Y19 0.00089 -0.00101 -0.00132
Y20 -0.00388 0.00040 -0.00013
Y21 -0.00093 0.00029 -0.00036
Y22 0.00167 0.00118 0.00128
Y23 0.00513 -0.00416 0.00118
Y24 0.00092 -0.00037 -0.00029
Sn1 0.00159 0.00014 -0.00035
Sn2 -0.00008 -0.00016 -0.00003
Sn3 0.00318 -0.00023 -0.00043
Sn4 0.00168 0.00184 0.00024
Sn5 -0.00060 -0.00101 0.00226
Sn6 0.00249 0.00076 -0.00398
Sn7 0.00144 -0.00033 0.00402
Sn8 -0.00032 -0.00125 -0.00224

Y1 moved by -0.01500 0.00001 -0.00001
Zn1 0.00175 -0.00026 -0.00043
Zn2 -0.00150 0.00038 0.00056
Y1 0.04934 0.00077 -0.00043
Y2 0.01190 -0.00127 0.00032
Y3 -0.00785 0.00399 0.00701
Y4 -0.00492 -0.00468 -0.00468
Y5 -0.00505 0.00499 0.00544
Y6 0.00079 0.00208 -0.00134
Y7 -0.00715 0.00518 -0.00444
Y8 -0.00532 -0.00652 0.00272
Y9 -0.00582 -0.00531 0.00442
Y10 -0.00308 -0.00116 -0.00147
Y11 -0.00310 0.00047 0.00175
Y12 0.00025 -0.00077 -0.00171
Y13 -0.00097 -0.00187 0.00153
Y14 0.00101 -0.00154 0.00033
Y15 0.00381 -0.00008 0.00011
Y16 -0.00646 -0.00471 -0.00746
Y17 -0.00109 -0.00173 -0.00089
Y18 -0.00193 0.00149 0.00193
Y19 0.00179 -0.00203 -0.00215
Y20 -0.00382 0.00009 -0.00053
Y21 -0.00117 0.00144 -0.00007
Y22 0.00284 0.00173 0.00132
Y23 -0.00445 0.00729 -0.00338
Y24 -0.00045 0.00184 0.00108
Sn1 -0.00303 0.00050 -0.00169
Sn2 -0.00365 0.00099 0.00035
Sn3 0.00055 -0.00068 0.00011
Sn4 -0.00325 0.00165 0.00165
Sn5 0.00206 0.00031 -0.00004
Sn6 -0.00225 0.00015 -0.00337
Sn7 -0.00168 -0.00053 0.00334
Sn8 0.00192 -0.00219 0.00013

Y1 moved by -0.00285 0.01473 -0.00001
Zn1 0.00221 -0.00072 0.00043
Zn2 -0.00232 0.00032 0.00085
Y1 0.00811 -0.06665 0.00292
Y2 0.00399 0.00108 0.00119
Y3 -0.00741 0.00107 0.00494
Y4 0.00619 0.00006 0.00320
Y5 -0.00758 0.00310 0.00718
Y6 0.00100 0.00117 -0.00209
Y7 -0.00918 0.00447 -0.00460
Y8 0.00689 0.00258 -0.00304
Y9 0.00727 0.00495 -0.00159
Y10 -0.00294 -0.00121 0.00000
Y11 -0.00126 0.00083 -0.00124
Y12 0.00111 -0.00091 -0.00183
Y13 -0.00042 -0.00074 0.00190
Y14 0.00194 -0.00139 0.00108
Y15 0.00419 -0.00029 -0.00122
Y16 0.00498 0.00003 0.00388
Y17 -0.00120 -0.00147 -0.00019
Y18 -0.00146 0.00149 0.00288
Y19 0.00143 -0.00226 -0.00202
Y20 -0.00451 -0.00040 0.00048
Y21 -0.00075 0.00460 -0.00073
Y22 0.00254 0.00175 0.00060
Y23 -0.00993 0.00959 -0.00622
Y24 -0.00018 0.00384 0.00068
Sn1 -0.00093 -0.00030 -0.00192
Sn2 -0.00248 0.00251 0.00053
Sn3 0.00079 0.02295 0.00397
Sn4 -0.00152 0.00122 0.00073
Sn5 0.00042 0.00026 -0.00580
Sn6 -0.00077 0.00190 -0.00331
Sn7 0.00061 0.00925 0.00646
Sn8 0.00118 -0.00268 -0.00806

Y1 moved by 0.00285 -0.01473 0.00001
Zn1 0.00118 -0.00046 -0.00026
Zn2 -0.00108 0.00087 -0.00100
Y1 -0.01140 0.06766 -0.00401
Y2 -0.00064 -0.00286 -0.00016
Y3 0.00683 -0.00173 -0.00485
Y4 -0.00401 -0.00236 -0.00414
Y5 0.00533 -0.00082 -0.00632
Y6 0.00075 0.00166 -0.00087
Y7 0.00854 -0.00707 0.00270
Y8 -0.00756 -0.00580 0.00518
Y9 -0.00687 -0.00226 0.00342
Y10 -0.00157 -0.00169 -0.00258
Y11 -0.00206 0.00028 0.00169
Y12 0.00221 -0.00018 0.00139
Y13 -0.00133 -0.00209 0.00104
Y14 0.00016 -0.00029 -0.00065
Y15 0.00353 -0.00020 0.00190
Y16 -0.00432 0.00073 -0.00389
Y17 0.00073 -0.00004 -0.00065
Y18 -0.00123 0.00155 0.00056
Y19 0.00127 -0.00073 -0.00145
Y20 -0.00321 0.00088 -0.00112
Y21 -0.00133 -0.00288 0.00031
Y22 0.00199 0.00111 0.00202
Y23 0.01083 -0.00649 0.00418
Y24 0.00064 -0.00235 0.00014
Sn1 -0.00048 0.00097 -0.00017
Sn2 -0.00124 -0.00162 -0.00020
Sn3 0.00293 -0.02232 -0.00398
Sn4 -0.00003 0.00225 0.00121
Sn5 0.00101 -0.00097 0.00790
Sn6 0.00101 -0.00103 -0.00403
Sn7 -0.00092 -0.01099 0.00066
Sn8 0.00036 -0.00069 0.00603

Y1 moved by -0.00590 -0.00310 0.01344
Zn1 0.00038 0.00005 -0.00083
Zn2 0.00032 0.00085 -0.00098
Y1 0.01843 0.01812 -0.09925
Y2 0.00577 -0.00083 0.00235
Y3 -0.01023 0.00452 0.00566
Y4 0.00538 0.00014 0.00312
Y5 -0.00785 0.00698 0.00852
Y6 0.00058 0.00229 -0.00135
Y7 0.00302 -0.00369 -0.00028
Y8 -0.00928 -0.00915 0.00392
Y9 -0.00735 -0.00598 0.00398
Y10 -0.00099 -0.00064 -0.00126
Y11 -0.00423 -0.00016 0.00619
Y12 0.00237 -0.00078 0.00398
Y13 -0.00077 -0.00093 0.00206
Y14 0.00154 -0.00062 0.00009
Y15 0.00320 -0.00016 0.00048
Y16 0.00308 0.00313 0.00023
Y17 -0.00008 -0.00043 -0.00029
Y18 -0.00351 0.00199 0.00213
Y19 0.00269 -0.00221 -0.00262
Y20 -0.00346 0.00068 -0.00157
Y21 -0.00113 0.00062 -0.00032
Y22 0.00124 0.00065 0.00062
Y23 0.00506 -0.00221 -0.00019
Y24 -0.00051 0.00060 0.00058
Sn1 -0.00154 0.00037 -0.00028
Sn2 -0.00257 0.00064 -0.00026
Sn3 0.00157 -0.00148 -0.00147
Sn4 -0.00201 0.00166 0.00273
Sn5 0.00230 -0.00540 0.02852
Sn6 -0.00066 0.00030 -0.00424
Sn7 -0.00069 -0.00118 0.00361
Sn8 -0.00006 -0.00774 0.03643

Y1 moved by 0.00590 0.00310 -0.01344
Zn1 0.00302 -0.00124 0.00101
Zn2 -0.00374 0.00033 0.00081
Y1 -0.02160 -0.01627 0.09771
Y2 -0.00238 -0.00095 -0.00133
Y3 0.00953 -0.00500 -0.00555
Y4 -0.00323 -0.00239 -0.00415
Y5 0.00563 -0.00491 -0.00769
Y6 0.00118 0.00054 -0.00160
Y7 -0.00338 0.00098 -0.00142
Y8 0.00867 0.00614 -0.00174
Y9 0.00768 0.00845 -0.00215
Y10 -0.00350 -0.00225 -0.00139
Y11 0.00093 0.00126 -0.00575
Y12 0.00095 -0.00033 -0.00441
Y13 -0.00098 -0.00189 0.00090
Y14 0.00055 -0.00113 0.00036
Y15 0.00450 -0.00033 0.00017
Y16 -0.00235 -0.00246 -0.00014
Y17 -0.00038 -0.00103 -0.00055
Y18 0.00083 0.00102 0.00138
Y19 -0.00002 -0.00079 -0.00086
Y20 -0.00426 -0.00017 0.00091
Y21 -0.00096 0.00110 -0.00011
Y22 0.00326 0.00224 0.00199
Y23 -0.00444 0.00546 -0.00213
Y24 0.00097 0.00089 0.00023
Sn1 0.00008 0.00031 -0.00181
Sn2 -0.00114 0.00023 0.00060
Sn3 0.00214 0.00053 0.00120
Sn4 0.00046 0.00179 -0.00077
Sn5 -0.00108 0.00507 -0.02809
Sn6 0.00093 0.00058 -0.00312
Sn7 0.00043 0.00028 0.00376
Sn8 0.00170 0.00394 -0.03625

Y3 moved by 0.01500 -0.00001 0.00001
Zn1 0.00207 -0.00130 0.00000
Zn2 -0.00010 0.00057 -0.00030
Y1 0.00592 -0.00498 -0.00962
Y2 0.00836 0.00513 0.00789
Y3 -0.07394 -0.00415 -0.01129
Y4 -0.00292 -0.00121 -0.00251
Y5 -0.00182 0.00085 -0.00011
Y6 0.00349 -0.00167 -0.00693
Y7 -0.00106 -0.00160 -0.00024
Y8 0.00054 -0.00179 0.00127
Y9 -0.00148 0.00261 0.00086
Y10 -0.00109 -0.00118 -0.00041
Y11 -0.00493 -0.00018 0.00104
Y12 0.00311 -0.00040 -0.00031
Y13 -0.00130 -0.00158 0.00060
Y14 0.00310 -0.00114 0.00079
Y15 0.00387 -0.00016 -0.00009
Y16 0.00092 0.00088 0.00016
Y17 0.00048 -0.00030 0.00002
Y18 -0.00198 0.00211 -0.00038
Y19 0.00118 -0.00162 -0.00171
Y20 0.00401 0.01183 0.00959
Y21 -0.00102 0.00003 0.00016
Y22 0.00226 0.00035 0.00528
Y23 0.00192 0.00145 -0.00153
Y24 -0.00080 0.00143 0.00090
Sn1 0.01533 0.01427 -0.00555
Sn2 -0.00118 0.00117 0.00034
Sn3 0.00751 0.00270 -0.00383
Sn4 -0.00043 0.00151 0.00050
Sn5 0.00097 -0.00008 0.00153
Sn6 0.01388 -0.00985 0.00638
Sn7 0.00033 -0.00077 0.00321
Sn8 0.01478 -0.01293 0.00429

Y3 moved by -0.01500 0.00001 -0.00001
Zn1 0.00134 0.00008 0.00017
Zn2 -0.00330 0.00064 0.00015
Y1 -0.00915 0.00662 0.00849
Y2 -0.00512 -0.00696 -0.00688
Y3 0.07358 0.00408 0.01170
Y4 0.00501 -0.00104 0.00160
Y5 -0.00047 0.00137 0.00106
Y6 -0.00178 0.00456 0.00407
Y7 0.00061 -0.00104 -0.00151
Y8 -0.00123 -0.00141 0.00090
Y9 0.00193 -0.00003 0.00091
Y10 -0.00342 -0.00174 -0.00221
Y11 0.00159 0.00137 -0.00069
Y12 0.00020 -0.00078 -0.00010
Y13 -0.00047 -0.00125 0.00235
Y14 -0.00099 -0.00056 -0.00035
Y15 0.00386 -0.00036 0.00071
Y16 -0.00031 -0.00026 -0.00023
Y17 -0.00093 -0.00118 -0.00086
Y18 -0.00071 0.00093 0.00376
Y19 0.00150 -0.00140 -0.00179
Y20 -0.01170 -0.01127 -0.01009
Y21 -0.00110 0.00168 -0.00058
Y22 0.00225 0.00257 -0.00269
Y23 -0.00120 0.00170 -0.00067
Y24 0.00128 0.00005 -0.00013
Sn1 -0.01726 -0.01420 0.00366
Sn2 -0.00253 -0.00031 0.00000
Sn3 -0.00349 -0.00330 0.00327
Sn4 -0.00112 0.00197 0.00144
Sn5 0.00046 -0.00057 0.00057
Sn6 -0.01411 0.01123 -0.01419
Sn7 -0.00059 -0.00010 0.00414
Sn8 -0.01265 0.00890 -0.00597

Y3 moved by -0.00285 0.01473 -0.00001
Zn1 0.00158 -0.00047 0.00010
Zn2 -0.00211 0.00095 0.00060
Y1 -0.00723 0.00257 0.00467
Y2 0.00528 -0.00142 0.00449
Y3 0.00967 -0.07529 0.00824
Y4 0.00282 -0.00268 0.00091
Y5 -0.00129 0.00210 0.00094
Y6 -0.00206 0.00883 0.00362
Y7 -0.00003 -0.00258 -0.00371
Y8 -0.00003 -0.00070 0.00093
Y9 0.00018 0.00697 0.00212
Y10 -0.00117 -0.00089 -0.00217
Y11 -0.00111 0.00512 -0.00808
Y12 0.00179 0.00000 0.00043
Y13 -0.00151 -0.00137 0.00143
Y14 0.00012 0.00072 -0.00022
Y15 0.00436 -0.00090 -0.00025
Y16 0.00075 -0.00091 -0.00171
Y17 -0.00042 -0.00007 -0.00124
Y18 -0.00164 0.00089 0.00279
Y19 0.00022 0.00109 -0.00148
Y20 0.00316 0.01052 0.00528
Y21 -0.00123 0.00166 -0.00040
Y22 0.00283 0.00215 -0.00049
Y23 0.00041 0.00358 -0.00167
Y24 0.00097 0.00429 0.00277
Sn1 0.00852 0.01011 -0.00472
Sn2 -0.00144 0.00063 0.00049
Sn3 0.00416 0.00322 -0.00224
Sn4 -0.00095 0.00171 0.00176
Sn5 0.00092 -0.00043 0.00220
Sn6 -0.01420 0.01223 -0.01409
Sn7 -0.00059 0.00016 0.00338
Sn8 -0.01073 0.00818 -0.00471

Y3 moved by 0.00285 -0.01473 0.00001
Zn1 0.00183 -0.00073 0.00007
Zn2 -0.00129 0.00026 -0.00076
Y1 0.00400 -0.00081 -0.00578
Y2 -0.00193 -0.00031 -0.00340
Y3 -0.01021 0.07464 -0.00838
Y4 -0.00057 0.00040 -0.00186
Y5 -0.00098 0.00014 0.00001
Y6 0.00363 -0.00574 -0.00636
Y7 -0.00041 -0.00001 0.00195
Y8 -0.00068 -0.00251 0.00128
Y9 0.00027 -0.00468 -0.00043
Y10 -0.00335 -0.00204 -0.00044
Y11 -0.00224 -0.00404 0.00867
Y12 0.00153 -0.00115 -0.00088
Y13 -0.00023 -0.00149 0.00151
Y14 0.00197 -0.00241 0.00069
Y15 0.00334 0.00037 0.00088
Y16 -0.00013 0.00158 0.00171
Y17 -0.00004 -0.00139 0.00041
Y18 -0.00103 0.00212 0.00067
Y19 0.00247 -0.00413 -0.00200
Y20 -0.01076 -0.01002 -0.00590
Y21 -0.00088 0.00007 -0.00004
Y22 0.00170 0.00077 0.00310
Y23 0.00031 -0.00038 -0.00054
Y24 -0.00045 -0.00240 -0.00203
Sn1 -0.01028 -0.00967 0.00277
Sn2 -0.00229 0.00022 -0.00018
Sn3 -0.00042 -0.00404 0.00189
Sn4 -0.00060 0.00177 0.00016
Sn5 0.00050 -0.00023 -0.00013
Sn6 0.01395 -0.01104 0.00635
Sn7 0.00035 -0.00105 0.00396
Sn8 0.01292 -0.01210 0.00302

Y3 moved by -0.00590 -0.00310 0.01344
Zn1 0.00148 -0.00126 0.00032
Zn2 -0.00264 -0.00072 -0.00346
Y1 -0.00986 0.00623 0.00592
Y2 0.00456 0.00145 0.00072
Y3 0.01937 0.02303 -0.04333
Y4 0.00440 0.00043 0.00107
Y5 -0.00061 0.00107 0.00082
Y6 -0.00360 0.00669 0.00229
Y7 -0.00028 -0.00238 0.00876
Y8 -0.00077 -0.00273 0.00326
Y9 0.00117 0.00277 0.00085
Y10 -0.00288 -0.00162 -0.00121
Y11 -0.00035 -0.00611 0.00889
Y12 0.00093 -0.00110 -0.00005
Y13 -0.00079 -0.00123 0.00186
Y14 0.00051 -0.00126 0.00095
Y15 0.00330 -0.00002 0.00051
Y16 0.00012 -0.00117 -0.00100
Y17 0.00017 -0.00163 0.00024
Y18 -0.00071 0.00111 0.00006
Y19 0.00136 -0.00171 -0.00112
Y20 -0.00042 0.00166 -0.00188
Y21 -0.00114 0.00090 -0.00023
Y22 0.00104 0.00166 -0.00271
Y23 -0.00040 0.00229 -0.00018
Y24 -0.00040 -0.00362 -0.00052
Sn1 -0.01453 -0.01404 0.00457
Sn2 -0.00199 0.00017 0.00016
Sn3 -0.00384 -0.00440 0.00553
Sn4 -0.00043 0.00251 0.00233
Sn5 0.00019 -0.00014 0.00188
Sn6 0.00589 -0.00388 0.00094
Sn7 -0.00027 0.00007 0.00383
Sn8 0.00143 -0.00305 -0.00008

Y3 moved by 0.00590 0.00310 -0.01344
Zn1 0.00193 0.00006 -0.00014
Zn2 -0.00077 0.00192 0.00322
Y1 0.00673 -0.00463 -0.00698
Y2 -0.00130 -0.00318 0.00038
Y3 -0.01987 -0.02324 0.04396
Y4 -0.00214 -0.00266 -0.00201
Y5 -0.00166 0.00117 0.00013
Y6 0.00523 -0.00374 -0.00520
Y7 -0.00018 -0.00014 -0.01089
Y8 0.00007 -0.00048 -0.00101
Y9 -0.00069 -0.00024 0.00089
Y10 -0.00163 -0.00129 -0.00140
Y11 -0.00291 0.00700 -0.00830
Y12 0.00237 -0.00005 -0.00039
Y13 -0.00095 -0.00161 0.00110
Y14 0.00158 -0.00046 -0.00055
Y15 0.00440 -0.00050 0.00010
Y16 0.00048 0.00185 0.00097
Y17 -0.00063 0.00013 -0.00105
Y18 -0.00198 0.00194 0.00341
Y19 0.00132 -0.00134 -0.00233
Y20 -0.00732 -0.00131 0.00112
Y21 -0.00095 0.00079 -0.00018
Y22 0.00344 0.00126 0.00537
Y23 0.00110 0.00090 -0.00204
Y24 0.00087 0.00518 0.00129
Sn1 0.01265 0.01420 -0.00662
Sn2 -0.00170 0.00070 0.00017
Sn3 0.00799 0.00392 -0.00616
Sn4 -0.00112 0.00094 -0.00039
Sn5 0.00126 -0.00054 0.00017
Sn6 -0.00566 0.00477 -0.00827
Sn7 -0.00001 -0.00096 0.00354
Sn8 0.00005 -0.00035 -0.00190

Y4 moved by 0.01500 -0.00001 0.00001
Zn1 0.00228 -0.00137 0.00044
Zn2 -0.00076 0.00085 -0.00013
Y1 0.00443 0.00722 0.00836
Y2 0.00550 -0.00672 -0.00665
Y3 -0.00416 0.00067 0.00216
Y4 -0.07243 0.00416 0.00518
Y5 0.00042 0.00099 0.00029
Y6 0.00473 0.00257 0.00146
Y7 0.00145 -0.00104 -0.00131
Y8 -0.00147 -0.00143 0.00062
Y9 0.00218 0.00015 0.00055
Y10 -0.00228 -0.00096 -0.00255
Y11 0.00041 0.00127 0.00063
Y12 0.00017 -0.00002 -0.00137
Y13 -0.00089 -0.00045 0.00206
Y14 -0.00058 -0.00078 0.00007
Y15 0.00391 -0.00045 0.00009
Y16 -0.00037 0.00003 0.00020
Y17 -0.00006 -0.00113 -0.00075
Y18 -0.00110 -0.00054 -0.00035
Y19 0.00245 -0.00257 -0.00135
Y20 0.00517 -0.00802 -0.00433
Y21 0.00028 0.00127 -0.00044
Y22 0.00408 0.00451 0.00402
Y23 -0.00266 0.00179 -0.00126
Y24 0.00210 0.00051 -0.00126
Sn1 0.01486 -0.01891 0.00131
Sn2 -0.00140 0.00032 0.00063
Sn3 0.00682 -0.00339 0.00131
Sn4 -0.00081 0.00204 0.00118
Sn5 0.00102 -0.00060 0.00051
Sn6 0.01020 0.00752 -0.00988
Sn7 0.00039 -0.00038 0.00399
Sn8 0.01613 0.01290 -0.00344

Y4 moved by -0.01500 0.00001 -0.00001
Zn1 0.00114 0.00017 -0.00027
Zn2 -0.00265 0.00034 -0.00001
Y1 -0.00763 -0.00552 -0.00950
Y2 -0.00229 0.00492 0.00766
Y3 0.00378 -0.00126 -0.00209
Y4 0.07459 -0.00552 -0.00595
Y5 -0.00271 0.00123 0.00064
Y6 -0.00291 0.00034 -0.00434
Y7 -0.00193 -0.00157 -0.00053
Y8 0.00075 -0.00177 0.00153
Y9 -0.00174 0.00240 0.00119
Y10 -0.00225 -0.00198 -0.00006
Y11 -0.00375 -0.00018 -0.00016
Y12 0.00316 -0.00105 0.00086
Y13 -0.00086 -0.00235 0.00092
Y14 0.00266 -0.00102 0.00040
Y15 0.00383 -0.00005 0.00054
Y16 0.00097 0.00061 -0.00024
Y17 -0.00040 -0.00037 -0.00008
Y18 -0.00161 0.00361 0.00383
Y19 0.00022 -0.00046 -0.00211
Y20 -0.01303 0.00871 0.00379
Y21 -0.00238 0.00044 0.00001
Y22 0.00048 -0.00161 -0.00141
Y23 0.00342 0.00138 -0.00098
Y24 -0.00165 0.00101 0.00205
Sn1 -0.01583 0.01883 -0.00320
Sn2 -0.00233 0.00055 -0.00027
Sn3 -0.00335 0.00272 -0.00178
Sn4 -0.00075 0.00142 0.00075
Sn5 0.00042 -0.00005 0.00157
Sn6 -0.00961 -0.00636 0.00219
Sn7 -0.00066 -0.00049 0.00337
Sn8 -0.01512 -0.01708 0.00170

Y4 moved by -0.00285 0.01473 -0.00001
Zn1 0.00048 0.00126 0.00048
Zn2 -0.00162 0.00052 0.00096
Y1 0.00075 0.00159 0.00116
Y2 -0.00290 0.00145 0.00692
Y3 0.00039 -0.00207 0.00091
Y4 0.01954 -0.07189 0.00834
Y5 -0.00155 0.00144 0.00101
Y6 0.00223 0.00252 -0.00094
Y7 -0.00078 -0.00065 -0.00137
Y8 0.00014 -0.00177 -0.00051
Y9 -0.00044 0.00368 -0.00053
Y10 -0.00409 -0.00152 -0.00142
Y11 -0.00190 0.00208 -0.00042
Y12 0.00210 0.00152 -0.00305
Y13 -0.00031 -0.00456 -0.00129
Y14 0.00039 0.00752 -0.00134
Y15 0.00407 -0.00076 -0.00010
Y16 0.00017 0.00131 -0.00001
Y17 -0.00028 -0.00036 -0.00103
Y18 -0.00368 0.00289 0.00261
Y19 0.00189 -0.00048 -0.00179
Y20 -0.00988 0.00765 0.00295
Y21 -0.00197 0.00150 -0.00022
Y22 0.00341 0.00224 0.00029
Y23 0.00091 0.00244 0.00005
Y24 0.00005 0.00227 0.00025
Sn1 -0.01849 0.02083 -0.00560
Sn2 -0.00251 0.00080 -0.00057
Sn3 -0.00196 0.00377 -0.00238
Sn4 -0.00055 0.00145 0.00174
Sn5 0.00048 -0.00030 0.00246
Sn6 0.00509 0.00579 -0.00744
Sn7 0.00027 -0.00028 0.00391
Sn8 0.01053 0.00812 -0.00401

Y4 moved by 0.00285 -0.01473 0.00001
Zn1 0.00291 -0.00246 -0.00029
Zn2 -0.00179 0.00066 -0.00113
Y1 -0.00403 0.00022 -0.00220
Y2 0.00626 -0.00320 -0.00601
Y3 -0.00095 0.00141 -0.00088
Y4 -0.01782 0.07044 -0.00937
Y5 -0.00073 0.00079 -0.00009
Y6 -0.00041 0.00041 -0.00195
Y7 0.00032 -0.00197 -0.00040
Y8 -0.00087 -0.00142 0.00271
Y9 0.00092 -0.00108 0.00228
Y10 -0.00041 -0.00146 -0.00119
Y11 -0.00139 -0.00098 0.00089
Y12 0.00120 -0.00275 0.00266
Y13 -0.00143 0.00172 0.00423
Y14 0.00168 -0.00887 0.00167
Y15 0.00365 0.00026 0.00075
Y16 0.00043 -0.00066 -0.00003
Y17 -0.00019 -0.00113 0.00021
Y18 0.00100 0.00015 0.00086
Y19 0.00080 -0.00256 -0.00166
Y20 0.00196 -0.00705 -0.00351
Y21 -0.00013 0.00024 -0.00020
Y22 0.00108 0.00067 0.00229
Y23 -0.00019 0.00067 -0.00228
Y24 0.00042 -0.00078 0.00058
Sn1 0.01804 -0.02114 0.00384
Sn2 -0.00119 0.00007 0.00090
Sn3 0.00544 -0.00450 0.00188
Sn4 -0.00101 0.00201 0.00020
Sn5 0.00096 -0.00037 -0.00038
Sn6 -0.00470 -0.00492 0.00001
Sn7 -0.00055 -0.00059 0.00345
Sn8 -0.00926 -0.01181 0.00219

Y4 moved by -0.00590 -0.00310 0.01344
Zn1 0.00143 -0.00004 -0.00093
Zn2 -0.00205 0.00136 0.00086
Y1 -0.00095 0.00207 0.00150
Y2 -0.00350 0.00637 0.00956
Y3 -0.00051 0.00053 -0.00015
Y4 0.03395 0.02085 -0.04434
Y5 -0.00189 0.00159 0.00029
Y6 0.00069 0.00138 -0.00261
Y7 -0.00085 -0.00236 0.00196
Y8 -0.00016 -0.00146 0.00243
Y9 0.00012 0.00301 0.00244
Y10 -0.00192 -0.00196 -0.00090
Y11 -0.00288 -0.00106 0.00065
Y12 0.00227 -0.00098 0.00200
Y13 -0.00102 -0.00529 -0.00081
Y14 0.00168 -0.00602 -0.00190
Y15 0.00372 0.00047 0.00042
Y16 0.00010 0.00056 0.00007
Y17 -0.00100 -0.00148 0.00117
Y18 -0.00113 0.00256 0.00357
Y19 0.00050 -0.00102 -0.00170
Y20 -0.00975 0.00546 0.00152
Y21 -0.00049 -0.00038 0.00107
Y22 0.00484 -0.00030 0.00734
Y23 0.00087 0.00077 -0.00165
Y24 -0.00011 0.00017 0.00170
Sn1 -0.00011 -0.00129 -0.00022
Sn2 -0.00188 0.00102 0.00050
Sn3 0.00432 -0.00242 0.00301
Sn4 -0.00094 0.00135 0.00158
Sn5 0.00118 -0.00099 0.00163
Sn6 -0.01166 -0.00747 0.00481
Sn7 -0.00052 0.00029 0.00393
Sn8 -0.01235 -0.01530 0.00122

Y4 moved by 0.00590 0.00310 -0.01344
Zn1 0.00199 -0.00117 0.00110
Zn2 -0.00139 -0.00012 -0.00102
Y1 -0.00230 -0.00028 -0.00254
Y2 0.00688 -0.00831 -0.00865
Y3 0.00002 -0.00118 0.00019
Y4 -0.03196 -0.02296 0.04376
Y5 -0.00039 0.00067 0.00069
Y6 0.00102 0.00142 -0.00034
Y7 0.00040 -0.00026 -0.00376
Y8 -0.00056 -0.00177 -0.00032
Y9 0.00032 -0.00037 -0.00065
Y10 -0.00261 -0.00097 -0.00171
Y11 -0.00045 0.00214 -0.00019
Y12 0.00105 -0.00019 -0.00243
Y13 -0.00073 0.00242 0.00377
Y14 0.00040 0.00431 0.00240
Y15 0.00399 -0.00095 0.00024
Y16 0.00050 0.00008 -0.00012
Y17 0.00056 0.00001 -0.00202
Y18 -0.00168 0.00048 0.00016
Y19 0.00218 -0.00201 -0.00176
Y20 0.00193 -0.00489 -0.00219
Y21 -0.00160 0.00210 -0.00150
Y22 -0.00017 0.00316 -0.00462
Y23 -0.00012 0.00239 -0.00058
Y24 0.00059 0.00128 -0.00091
Sn1 -0.00141 0.00206 -0.00187
Sn2 -0.00184 -0.00019 -0.00016
Sn3 -0.00068 0.00156 -0.00333
Sn4 -0.00060 0.00210 0.00033
Sn5 0.00025 0.00031 0.00045
Sn6 0.01262 0.00885 -0.01265
Sn7 0.00026 -0.00117 0.00343
Sn8 0.01355 0.01140 -0.00316

Y6 moved by 0.01500 -0.00001 0.00001
Zn1 0.00481 -0.00081 0.00038
Zn2 -0.00183 0.00317 -0.00096
Y1 -0.00156 0.00103 -0.00078
Y2 0.00174 -0.00040 0.00079
Y3 0.00233 -0.00272 -0.00430
Y4 0.00490 0.00090 0.00144
Y5 -0.00114 0.00169 0.00044
Y6 -0.05149 -0.00767 0.00462
Y7 0.00051 -0.00132 -0.00165
Y8 -0.00019 -0.00158 0.00195
Y9 -0.00057 0.00114 0.00145
Y10 -0.00083 -0.00546 -0.00163
Y11 -0.00176 0.00029 0.00016
Y12 0.00240 0.00026 -0.00052
Y13 0.01033 -0.00201 -0.00867
Y14 0.00606 -0.00424 0.00281
Y15 0.01678 0.00405 0.01307
Y16 -0.00010 -0.00043 -0.00031
Y17 -0.00086 -0.00019 -0.00041
Y18 -0.00255 0.00112 0.00236
Y19 0.00363 0.00274 -0.00129
Y20 -0.00500 0.00128 0.00165
Y21 -0.00064 0.00051 0.00262
Y22 0.00220 0.00538 -0.00222
Y23 0.00124 0.00202 -0.00169
Y24 0.00701 0.00309 -0.00634
Sn1 -0.00128 -0.00092 -0.00074
Sn2 -0.00234 0.00016 0.00144
Sn3 0.00424 -0.00051 -0.00245
Sn4 -0.00084 0.00140 0.00124
Sn5 0.00113 0.00011 0.00090
Sn6 0.00284 0.00022 -0.00434
Sn7 0.00003 -0.00078 0.00233
Sn8 0.00079 -0.00153 -0.00137

Y6 moved by -0.01500 0.00001 -0.00001
Zn1 -0.00145 -0.00038 -0.00019
Zn2 -0.00151 -0.00196 0.00075
Y1 -0.00171 0.00075 -0.00023
Y2 0.00153 -0.00137 0.00023
Y3 -0.00294 0.00207 0.00435
Y4 -0.00274 -0.00327 -0.00252
Y5 -0.00112 0.00056 0.00051
Y6 0.05294 0.01017 -0.00760
Y7 -0.00096 -0.00130 -0.00013
Y8 -0.00053 -0.00163 0.00029
Y9 0.00101 0.00149 0.00034
Y10 -0.00372 0.00260 -0.00096
Y11 -0.00156 0.00078 0.00028
Y12 0.00090 -0.00138 0.00006
Y13 -0.01236 -0.00075 0.01193
Y14 -0.00407 0.00256 -0.00250
Y15 -0.00892 -0.00448 -0.01216
Y16 0.00072 0.00103 0.00022
Y17 0.00042 -0.00128 -0.00045
Y18 -0.00013 0.00197 0.00110
Y19 -0.00085 -0.00570 -0.00217
Y20 -0.00228 -0.00085 -0.00228
Y21 -0.00144 0.00121 -0.00298
Y22 0.00236 -0.00237 0.00477
Y23 -0.00052 0.00119 -0.00053
Y24 -0.00652 -0.00152 0.00687
Sn1 -0.00017 0.00156 -0.00132
Sn2 -0.00137 0.00070 -0.00113
Sn3 -0.00053 -0.00035 0.00210
Sn4 -0.00073 0.00207 0.00071
Sn5 0.00029 -0.00077 0.00114
Sn6 -0.00257 0.00066 -0.00296
Sn7 -0.00028 -0.00009 0.00503
Sn8 0.00078 -0.00194 -0.00056

Y6 moved by -0.00285 0.01473 -0.00001
Zn1 0.00118 -0.00136 -0.00021
Zn2 -0.00139 0.00051 -0.00032
Y1 -0.00231 0.00048 0.00012
Y2 0.00207 -0.00021 0.00136
Y3 -0.00377 0.00668 0.00664
Y4 0.00144 -0.00029 -0.00013
Y5 -0.00020 -0.00196 -0.00405
Y6 0.00209 -0.04989 0.00121
Y7 -0.00061 -0.00157 -0.00007
Y8 -0.00129 -0.00104 0.00001
Y9 -0.00006 -0.00203 0.00183
Y10 -0.00896 0.00897 0.00034
Y11 -0.00168 0.00039 -0.00010
Y12 0.00019 -0.00083 -0.00015
Y13 -0.00365 -0.00092 0.00269
Y14 -0.00220 0.00096 -0.00176
Y15 0.00511 0.00147 0.00122
Y16 0.00022 0.00047 0.00017
Y17 -0.00085 0.00012 -0.00103
Y18 -0.00085 0.00201 0.00123
Y19 0.00807 0.01023 -0.00046
Y20 -0.00655 -0.00081 -0.00031
Y21 -0.00078 0.00094 0.00074
Y22 0.00975 0.01576 -0.00593
Y23 0.00127 0.00198 -0.00224
Y24 0.00442 0.00440 -0.00616
Sn1 -0.00068 0.00204 -0.00115
Sn2 -0.00216 0.00062 0.00086
Sn3 0.00132 -0.00092 0.00159
Sn4 -0.00023 0.00239 0.00198
Sn5 0.00032 0.00004 0.00099
Sn6 0.00064 0.00228 -0.00216
Sn7 -0.00033 0.00005 0.00445
Sn8 0.00045 -0.00096 -0.00123

Y6 moved by 0.00285 -0.01473 0.00001
Zn1 0.00225 0.00014 0.00038
Zn2 -0.00196 0.00057 0.00020
Y1 -0.00097 0.00126 -0.00115
Y2 0.00121 -0.00155 -0.00033
Y3 0.00334 -0.00761 -0.00683
Y4 0.00071 -0.00204 -0.00089
Y5 -0.00206 0.00417 0.00494
Y6 -0.00018 0.05277 -0.00400
Y7 0.00018 -0.00103 -0.00173
Y8 0.00057 -0.00218 0.00221
Y9 0.00053 0.00460 -0.00004
Y10 0.00408 -0.01146 -0.00288
Y11 -0.00162 0.00071 0.00057
Y12 0.00311 -0.00030 -0.00028
Y13 0.00189 -0.00191 0.00016
Y14 0.00423 -0.00270 0.00213
Y15 0.00253 -0.00195 -0.00066
Y16 0.00039 0.00013 -0.00021
Y17 0.00039 -0.00161 0.00022
Y18 -0.00186 0.00103 0.00223
Y19 -0.00507 -0.01294 -0.00298
Y20 -0.00112 0.00136 -0.00034
Y21 -0.00131 0.00081 -0.00111
Y22 -0.00542 -0.01310 0.00873
Y23 -0.00057 0.00123 0.00000
Y24 -0.00397 -0.00295 0.00699
Sn1 -0.00074 -0.00130 -0.00092
Sn2 -0.00155 0.00024 -0.00053
Sn3 0.00238 0.00006 -0.00189
Sn4 -0.00133 0.00108 -0.00003
Sn5 0.00112 -0.00068 0.00107
Sn6 -0.00037 -0.00143 -0.00524
Sn7 0.00005 -0.00092 0.00291
Sn8 0.00113 -0.00249 -0.00070

Y6 moved by -0.00590 -0.00310 0.01344
Zn1 0.00028 -0.00001 -0.00127
Zn2 -0.00063 0.00023 0.00077
Y1 -0.00165 0.00031 -0.00060
Y2 0.00146 -0.00086 0.00085
Y3 -0.00557 0.00276 0.00290
Y4 0.00199 -0.00124 -0.00116
Y5 -0.00083 -0.00092 -0.00119
Y6 0.02867 0.01963 -0.04761
Y7 -0.00025 -0.00162 -0.00028
Y8 0.00019 -0.00260 0.00174
Y9 0.00068 0.00268 -0.00015
Y10 -0.00148 -0.00102 -0.00124
Y11 -0.00205 0.00206 0.00046
Y12 0.00182 -0.00057 -0.00006
Y13 -0.01459 -0.00187 0.01291
Y14 0.00627 -0.00259 0.00410
Y15 0.00880 -0.00102 0.00518
Y16 -0.00028 0.00041 0.00003
Y17 0.00006 -0.00103 -0.00098
Y18 -0.00028 0.00116 0.00252
Y19 0.00016 -0.00598 -0.00147
Y20 -0.00211 0.00029 0.00033
Y21 -0.00163 0.00238 -0.00750
Y22 -0.00296 -0.00794 0.01034
Y23 -0.00060 0.00152 0.00045
Y24 -0.01470 -0.00511 0.01321
Sn1 -0.00065 0.00092 -0.00205
Sn2 -0.00171 0.00040 0.00095
Sn3 0.00095 0.00019 0.00129
Sn4 -0.00099 0.00149 0.00057
Sn5 0.00061 -0.00130 0.00134
Sn6 0.00046 0.00077 0.00068
Sn7 -0.00030 -0.00040 0.00546
Sn8 0.00087 -0.00113 -0.00055

Y6 moved by 0.00590 0.00310 -0.01344
Zn1 0.00312 -0.00118 0.00144
Zn2 -0.00272 0.00091 -0.00091
Y1 -0.00162 0.00144 -0.00044
Y2 0.00182 -0.00092 0.00016
Y3 0.00506 -0.00351 -0.00283
Y4 0.00026 -0.00098 0.00025
Y5 -0.00146 0.00312 0.00214
Y6 -0.02714 -0.01654 0.04507
Y7 -0.00020 -0.00102 -0.00150
Y8 -0.00091 -0.00059 0.00046
Y9 -0.00024 -0.00006 0.00193
Y10 -0.00307 -0.00197 -0.00136
Y11 -0.00126 -0.00097 0.00001
Y12 0.00149 -0.00055 -0.00038
Y13 0.01253 -0.00096 -0.00982
Y14 -0.00424 0.00088 -0.00366
Y15 -0.00111 0.00050 -0.00459
Y16 0.00089 0.00022 -0.00011
Y17 -0.00051 -0.00043 0.00019
Y18 -0.00240 0.00190 0.00095
Y19 0.00257 0.00295 -0.00200
Y20 -0.00545 0.00015 -0.00102
Y21 -0.00048 -0.00064 0.00707
Y22 0.00745 0.01076 -0.00765
Y23 0.00135 0.00167 -0.00266
Y24 0.01552 0.00686 -0.01278
Sn1 -0.00077 -0.00026 -0.00002
Sn2 -0.00199 0.00048 -0.00063
Sn3 0.00277 -0.00107 -0.00159
Sn4 -0.00056 0.00198 0.00137
Sn5 0.00082 0.00063 0.00071
Sn6 -0.00025 -0.00001 -0.00836
Sn7 0.00003 -0.00046 0.00193
Sn8 0.00070 -0.00233 -0.00138

Y7 moved by 0.01500 -0.00001 0.00001
Zn1 0.00228 -0.00103 -0.00002
Zn2 -0.00040 0.00072 0.00028
Y1 0.00528 -0.00685 0.00437
Y2 0.00766 0.00741 -0.00325
Y3 -0.00113 -0.00031 -0.00034
Y4 0.00282 -0.00135 -0.00044
Y5 0.00081 0.00074 0.00114
Y6 0.00160 0.00115 -0.00125
Y7 -0.06858 0.00428 -0.00019
Y8 -0.00959 -0.00196 0.00123
Y9 0.00104 0.00112 0.00072
Y10 -0.00216 -0.00043 0.00015
Y11 0.00021 0.00008 0.00013
Y12 -0.00004 -0.00016 -0.00035
Y13 -0.00167 -0.00187 0.00153
Y14 0.00260 -0.00105 -0.00008
Y15 0.00388 -0.00063 0.00013
Y16 -0.00140 -0.00008 0.00018
Y17 0.00257 0.00002 0.00184
Y18 0.00397 -0.00408 0.00850
Y19 0.00153 -0.00173 -0.00278
Y20 -0.00291 0.00073 -0.00060
Y21 0.00022 0.00078 -0.00180
Y22 0.00496 0.00657 -0.00510
Y23 -0.00008 0.00110 -0.00121
Y24 -0.00103 0.00166 0.00079
Sn1 0.00001 -0.00017 -0.00126
Sn2 -0.00065 0.00045 0.00062
Sn3 0.01328 0.00292 0.00963
Sn4 0.00772 0.00688 0.00499
Sn5 0.01442 -0.00962 -0.00697
Sn6 0.01183 -0.00398 -0.01315
Sn7 -0.00015 -0.00040 0.00319
Sn8 0.00111 -0.00092 -0.00063

Y7 moved by -0.01500 0.00001 -0.00001
Zn1 0.00113 -0.00015 0.00021
Zn2 -0.00300 0.00048 -0.00045
Y1 -0.00852 0.00853 -0.00529
Y2 -0.00440 -0.00931 0.00436
Y3 0.00054 -0.00037 0.00047
Y4 -0.00055 -0.00088 -0.00043
Y5 -0.00311 0.00137 -0.00022
Y6 0.00014 0.00168 -0.00171
Y7 0.06801 -0.00644 -0.00187
Y8 0.00881 -0.00122 0.00103
Y9 -0.00058 0.00150 0.00108
Y10 -0.00234 -0.00251 -0.00274
Y11 -0.00353 0.00103 0.00031
Y12 0.00335 -0.00097 -0.00012
Y13 -0.00008 -0.00097 0.00141
Y14 -0.00051 -0.00063 0.00056
Y15 0.00383 0.00012 0.00052
Y16 0.00201 0.00067 -0.00023
Y17 -0.00309 -0.00144 -0.00271
Y18 -0.00670 0.00719 -0.00517
Y19 0.00114 -0.00134 -0.00071
Y20 -0.00482 -0.00022 -0.00006
Y21 -0.00227 0.00097 0.00134
Y22 -0.00039 -0.00362 0.00765
Y23 0.00077 0.00212 -0.00101
Y24 0.00151 -0.00018 0.00001
Sn1 -0.00142 0.00085 -0.00080
Sn2 -0.00305 0.00044 -0.00030
Sn3 -0.00909 -0.00361 -0.00951
Sn4 -0.00959 -0.00368 -0.00335
Sn5 -0.01253 0.00856 0.00862
Sn6 -0.01198 0.00505 0.00622
Sn7 -0.00011 -0.00047 0.00415
Sn8 0.00044 -0.00253 -0.00129

Y7 moved by -0.00285 0.01473 -0.00001
Zn1 0.00167 -0.00047 -0.00003
Zn2 -0.00203 0.00160 -0.00131
Y1 -0.00918 0.00685 -0.00563
Y2 0.00692 0.00237 -0.00269
Y3 -0.00041 -0.00169 -0.00150
Y4 0.00108 -0.00036 -0.00135
Y5 -0.00260 0.00332 0.00222
Y6 0.00072 0.00119 -0.00193
Y7 0.01789 -0.05322 -0.00570
Y8 0.00250 -0.00049 -0.00008
Y9 -0.00011 0.00166 0.00135
Y10 -0.00272 -0.00132 -0.00179
Y11 -0.00190 0.00077 0.00020
Y12 0.00167 0.00081 0.00359
Y13 -0.00090 -0.00470 0.00213
Y14 0.00091 -0.00017 0.00162
Y15 0.00331 0.00060 0.00018
Y16 0.00191 0.00631 0.00351
Y17 -0.00210 0.00095 -0.00055
Y18 -0.00722 0.00471 -0.00310
Y19 0.00205 -0.00092 -0.00175
Y20 -0.00372 0.00010 -0.00020
Y21 -0.00194 0.00202 0.00037
Y22 0.00554 0.00337 -0.00168
Y23 0.00078 0.00240 -0.00195
Y24 0.00082 0.00116 0.00107
Sn1 -0.00077 0.00096 -0.00203
Sn2 -0.00176 0.00130 0.00010
Sn3 0.00240 0.00224 0.00098
Sn4 0.00192 0.00654 0.00331
Sn5 -0.00955 0.00811 0.00855
Sn6 -0.00526 0.00435 0.00203
Sn7 -0.00061 0.00107 0.00401
Sn8 0.00067 -0.00141 -0.00196

Y7 moved by 0.00285 -0.01473 0.00001
Zn1 0.00173 -0.00072 0.00022
Zn2 -0.00137 -0.00042 0.00113
Y1 0.00608 -0.00516 0.00477
Y2 -0.00371 -0.00416 0.00377
Y3 -0.00018 0.00099 0.00167
Y4 0.00119 -0.00188 0.00039
Y5 0.00035 -0.00113 -0.00126
Y6 0.00103 0.00163 -0.00105
Y7 -0.01854 0.05127 0.00420
Y8 -0.00320 -0.00272 0.00233
Y9 0.00057 0.00105 0.00040
Y10 -0.00179 -0.00157 -0.00081
Y11 -0.00140 0.00035 0.00023
Y12 0.00163 -0.00195 -0.00408
Y13 -0.00085 0.00183 0.00085
Y14 0.00116 -0.00156 -0.00118
Y15 0.00440 -0.00108 0.00047
Y16 -0.00133 -0.00599 -0.00366
Y17 0.00156 -0.00222 -0.00030
Y18 0.00446 -0.00170 0.00650
Y19 0.00063 -0.00212 -0.00172
Y20 -0.00403 0.00040 -0.00048
Y21 -0.00015 -0.00019 -0.00081
Y22 -0.00099 -0.00050 0.00431
Y23 -0.00007 0.00082 -0.00029
Y24 -0.00035 0.00033 -0.00025
Sn1 -0.00065 -0.00029 -0.00004
Sn2 -0.00198 -0.00045 0.00022
Sn3 0.00128 -0.00316 -0.00136
Sn4 -0.00356 -0.00312 -0.00146
Sn5 0.01140 -0.00901 -0.00685
Sn6 0.00542 -0.00351 -0.00926
Sn7 0.00038 -0.00199 0.00335
Sn8 0.00088 -0.00207 0.00003

Y7 moved by -0.00590 -0.00310 0.01344
Zn1 0.00131 0.00010 0.00017
Zn2 -0.00230 -0.00056 0.00048
Y1 0.00015 0.00024 -0.00014
Y2 -0.00533 -0.00819 0.00391
Y3 0.00066 -0.00257 0.01023
Y4 0.00007 -0.00167 0.00232
Y5 -0.00195 -0.00055 0.00092
Y6 -0.00010 0.00219 -0.00102
Y7 0.02646 0.00302 -0.06413
Y8 0.00310 -0.00286 0.00100
Y9 -0.00021 0.00175 0.00004
Y10 -0.00268 -0.00221 -0.00143
Y11 -0.00273 0.00091 0.00114
Y12 0.00250 -0.00102 0.00019
Y13 -0.00004 0.00039 0.00072
Y14 0.00061 -0.00055 0.00024
Y15 0.00369 -0.00019 0.00062
Y16 0.00067 0.00034 -0.00064
Y17 -0.00030 -0.00035 -0.00117
Y18 0.00240 -0.00122 0.00875
Y19 0.00169 -0.00150 -0.00077
Y20 -0.00398 0.00148 0.00100
Y21 -0.00200 0.00110 0.00153
Y22 -0.00267 -0.00461 0.01254
Y23 0.00052 0.00090 -0.00065
Y24 0.00106 0.00222 -0.00027
Sn1 -0.00137 0.00098 0.00019
Sn2 -0.00204 -0.00007 0.00022
Sn3 0.00411 0.00030 0.00228
Sn4 -0.00099 0.00212 0.00293
Sn5 -0.00927 0.00789 0.00827
Sn6 -0.01146 0.00454 0.00633
Sn7 -0.00057 -0.00074 0.00421
Sn8 0.00097 -0.00162 0.00000

Y7 moved by 0.00590 0.00310 -0.01344
Zn1 0.00210 -0.00132 0.00002
Zn2 -0.00110 0.00176 -0.00066
Y1 -0.00341 0.00153 -0.00080
Y2 0.00844 0.00623 -0.00278
Y3 -0.00125 0.00183 -0.00980
Y4 0.00221 -0.00054 -0.00324
Y5 -0.00030 0.00279 0.00002
Y6 0.00183 0.00062 -0.00192
Y7 -0.02666 -0.00553 0.06229
Y8 -0.00390 -0.00032 0.00126
Y9 0.00067 0.00091 0.00173
Y10 -0.00183 -0.00069 -0.00117
Y11 -0.00059 0.00021 -0.00074
Y12 0.00081 -0.00017 -0.00079
Y13 -0.00173 -0.00327 0.00224
Y14 0.00145 -0.00118 0.00020
Y15 0.00404 -0.00030 0.00004
Y16 -0.00008 0.00028 0.00057
Y17 -0.00015 -0.00112 0.00032
Y18 -0.00524 0.00426 -0.00544
Y19 0.00100 -0.00154 -0.00273
Y20 -0.00376 -0.00098 -0.00169
Y21 -0.00004 0.00064 -0.00195
Y22 0.00745 0.00770 -0.01037
Y23 0.00019 0.00232 -0.00160
Y24 -0.00058 -0.00069 0.00109
Sn1 -0.00007 -0.00033 -0.00225
Sn2 -0.00169 0.00093 0.00010
Sn3 -0.00035 -0.00118 -0.00264
Sn4 -0.00049 0.00142 -0.00097
Sn5 0.01099 -0.00884 -0.00641
Sn6 0.01113 -0.00340 -0.01315
Sn7 0.00031 -0.00014 0.00313
Sn8 0.00059 -0.00184 -0.00192

Y8 moved by 0.01500 -0.00001 0.00001
Zn1 0.00114 -0.00020 0.00005
Zn2 0.00082 0.00014 0.00015
Y1 0.00334 0.00915 -0.00641
Y2 0.00638 -0.01060 0.00571
Y3 0.00058 0.00017 0.00008
Y4 0.00001 -0.00081 -0.00063
Y5 -0.00418 0.00104 -0.00033
Y6 0.00104 0.00050 -0.00100
Y7 -0.00940 -0.00017 -0.00076
Y8 -0.06212 -0.00158 0.00449
Y9 -0.00020 0.00166 0.00096
Y10 -0.00171 -0.00191 -0.00168
Y11 -0.00393 0.00101 0.00094
Y12 0.00357 -0.00109 -0.00062
Y13 0.00000 -0.00033 0.00103
Y14 0.00012 -0.00147 0.00057
Y15 0.00274 -0.00035 0.00032
Y16 0.00186 0.00064 -0.00011
Y17 0.00427 0.00050 -0.00194
Y18 0.00202 0.00376 0.00196
Y19 0.00206 -0.00179 -0.00117
Y20 -0.00278 0.00079 -0.00027
Y21 0.00216 -0.00292 0.00181
Y22 0.00412 0.00063 -0.00118
Y23 0.00141 0.00206 -0.00111
Y24 0.00171 -0.00004 -0.00021
Sn1 -0.00073 0.00090 -0.00130
Sn2 -0.00221 0.00040 -0.00016
Sn3 0.01443 -0.00402 -0.01171
Sn4 0.00903 -0.00269 -0.00429
Sn5 0.01249 0.00550 0.00684
Sn6 0.01088 0.00448 0.00655
Sn7 0.00040 -0.00035 0.00420
Sn8 0.00067 -0.00302 -0.00081

Y8 moved by -0.01500 0.00001 -0.00001
Zn1 0.00226 -0.00100 0.00012
Zn2 -0.00422 0.00109 -0.00036
Y1 -0.00656 -0.00747 0.00545
Y2 -0.00319 0.00870 -0.00466
Y3 -0.00119 -0.00083 0.00000
Y4 0.00224 -0.00141 -0.00025
Y5 0.00190 0.00109 0.00125
Y6 0.00071 0.00234 -0.00195
Y7 0.00900 -0.00241 -0.00101
Y8 0.06155 -0.00124 -0.00274
Y9 0.00065 0.00096 0.00081
Y10 -0.00279 -0.00103 -0.00092
Y11 0.00060 0.00010 -0.00048
Y12 -0.00025 -0.00006 0.00008
Y13 -0.00176 -0.00253 0.00192
Y14 0.00195 -0.00027 -0.00013
Y15 0.00499 -0.00012 0.00031
Y16 -0.00125 -0.00006 0.00004
Y17 -0.00473 -0.00193 0.00105
Y18 -0.00467 -0.00063 0.00145
Y19 0.00062 -0.00128 -0.00231
Y20 -0.00493 -0.00028 -0.00038
Y21 -0.00425 0.00469 -0.00229
Y22 0.00040 0.00232 0.00379
Y23 -0.00069 0.00112 -0.00111
Y24 -0.00123 0.00158 0.00107
Sn1 -0.00069 -0.00023 -0.00074
Sn2 -0.00150 0.00047 0.00050
Sn3 -0.01114 0.00330 0.01193
Sn4 -0.01034 0.00590 0.00602
Sn5 -0.01143 -0.00647 -0.00503
Sn6 -0.01027 -0.00345 -0.01345
Sn7 -0.00067 -0.00053 0.00315
Sn8 0.00089 -0.00045 -0.00112

Y8 moved by -0.00285 0.01473 -0.00001
Zn1 0.00154 -0.00062 0.00058
Zn2 -0.00281 0.00720 -0.01028
Y1 0.00225 0.00443 -0.00442
Y2 -0.00481 0.00784 -0.00546
Y3 -0.00065 0.00044 -0.00110
Y4 0.00151 -0.00129 -0.00018
Y5 -0.00035 0.00197 0.00002
Y6 0.00086 0.00218 -0.00254
Y7 0.00117 -0.00050 -0.00220
Y8 0.01112 -0.05661 -0.00279
Y9 -0.00020 0.00195 0.00003
Y10 -0.00158 -0.00067 -0.00055
Y11 -0.00126 0.00014 0.00772
Y12 0.00099 -0.00095 0.00019
Y13 -0.00062 -0.00117 0.00177
Y14 0.00155 -0.00110 -0.00264
Y15 0.00389 -0.00202 0.00071
Y16 -0.00011 0.00220 0.00115
Y17 0.00110 0.00201 0.00213
Y18 -0.00191 0.00191 0.00188
Y19 0.00077 -0.00025 -0.00129
Y20 -0.00427 0.00031 -0.00157
Y21 -0.00383 0.00697 0.00021
Y22 0.00409 0.00246 0.00365
Y23 0.00063 0.00399 -0.00222
Y24 -0.00063 0.00115 0.00196
Sn1 -0.00036 0.00082 -0.00160
Sn2 -0.00182 0.00249 0.00092
Sn3 -0.00412 0.00306 0.00626
Sn4 -0.00888 0.00757 0.00530
Sn5 0.00560 0.00360 0.00386
Sn6 0.00134 0.00128 -0.00155
Sn7 -0.00051 0.00005 0.00365
Sn8 0.00032 -0.00086 -0.00160

Y8 moved by 0.00285 -0.01473 0.00001
Zn1 0.00186 -0.00058 -0.00043
Zn2 -0.00062 -0.00573 0.00970
Y1 -0.00561 -0.00267 0.00344
Y2 0.00824 -0.00973 0.00665
Y3 0.00005 -0.00110 0.00114
Y4 0.00075 -0.00089 -0.00068
Y5 -0.00191 0.00012 0.00089
Y6 0.00088 0.00068 -0.00044
Y7 -0.00159 -0.00215 0.00046
Y8 -0.01198 0.05359 0.00540
Y9 0.00064 0.00069 0.00174
Y10 -0.00294 -0.00224 -0.00204
Y11 -0.00207 0.00106 -0.00724
Y12 0.00235 -0.00018 -0.00062
Y13 -0.00111 -0.00166 0.00119
Y14 0.00053 -0.00061 0.00305
Y15 0.00383 0.00149 -0.00004
Y16 0.00073 -0.00158 -0.00119
Y17 -0.00156 -0.00337 -0.00295
Y18 -0.00083 0.00111 0.00159
Y19 0.00193 -0.00280 -0.00215
Y20 -0.00343 0.00020 0.00089
Y21 0.00165 -0.00502 -0.00063
Y22 0.00044 0.00044 -0.00104
Y23 0.00010 -0.00075 -0.00003
Y24 0.00110 0.00032 -0.00115
Sn1 -0.00106 -0.00017 -0.00044
Sn2 -0.00188 -0.00164 -0.00059
Sn3 0.00780 -0.00402 -0.00648
Sn4 0.00768 -0.00444 -0.00364
Sn5 -0.00431 -0.00432 -0.00189
Sn6 -0.00114 -0.00048 -0.00585
Sn7 0.00024 -0.00094 0.00370
Sn8 0.00123 -0.00263 -0.00030

Y8 moved by -0.00590 -0.00310 0.01344
Zn1 0.00206 -0.00017 -0.00007
Zn2 -0.00261 -0.00483 0.01092
Y1 -0.00612 -0.00760 0.00419
Y2 0.00296 -0.00290 0.00040
Y3 -0.00046 -0.00084 0.00243
Y4 0.00113 -0.00277 0.00045
Y5 -0.00012 0.00195 0.00054
Y6 0.00154 0.00081 -0.00069
Y7 0.00357 -0.00307 -0.00098
Y8 0.02753 0.00670 -0.06626
Y9 0.00041 0.00025 0.00128
Y10 -0.00208 -0.00152 -0.00020
Y11 -0.00050 0.00440 0.00895
Y12 0.00112 0.00073 0.00052
Y13 -0.00181 -0.00307 0.00268
Y14 0.00130 0.00131 -0.00036
Y15 0.00446 0.00186 0.00052
Y16 -0.00066 -0.00082 0.00039
Y17 -0.00289 0.00047 0.00092
Y18 -0.00460 -0.00122 0.00400
Y19 0.00050 -0.00176 -0.00060
Y20 -0.00537 -0.00002 0.00167
Y21 -0.00053 0.00224 0.00009
Y22 0.00161 0.00089 0.00140
Y23 -0.00016 -0.00010 -0.00115
Y24 -0.00027 0.00074 0.00055
Sn1 0.00008 -0.00034 0.00033
Sn2 -0.00196 0.00008 0.00063
Sn3 -0.01366 0.00407 0.01469
Sn4 -0.00695 0.00566 0.00623
Sn5 -0.00118 -0.00029 0.00220
Sn6 0.00370 0.00113 0.00071
Sn7 -0.00021 -0.00091 0.00368
Sn8 0.00017 -0.00108 -0.00006

Y8 moved by 0.00590 0.00310 -0.01344
Zn1 0.00134 -0.00103 0.00023
Zn2 -0.00085 0.00657 -0.01178
Y1 0.00272 0.00916 -0.00513
Y2 0.00029 0.00113 0.00062
Y3 -0.00017 0.00017 -0.00237
Y4 0.00114 0.00051 -0.00129
Y5 -0.00219 0.00023 0.00037
Y6 0.00019 0.00206 -0.00226
Y7 -0.00399 0.00041 -0.00075
Y8 -0.02777 -0.01035 0.06893
Y9 0.00005 0.00237 0.00048
Y10 -0.00241 -0.00137 -0.00239
Y11 -0.00286 -0.00341 -0.00872
Y12 0.00220 -0.00185 -0.00099
Y13 0.00009 0.00024 0.00027
Y14 0.00080 -0.00299 0.00082
Y15 0.00325 -0.00238 0.00011
Y16 0.00128 0.00146 -0.00043
Y17 0.00242 -0.00193 -0.00175
Y18 0.00212 0.00436 -0.00080
Y19 0.00219 -0.00128 -0.00289
Y20 -0.00235 0.00054 -0.00231
Y21 -0.00146 -0.00058 -0.00057
Y22 0.00289 0.00205 0.00115
Y23 0.00086 0.00330 -0.00107
Y24 0.00073 0.00075 0.00028
Sn1 -0.00151 0.00101 -0.00240
Sn2 -0.00175 0.00078 -0.00032
Sn3 0.01656 -0.00466 -0.01431
Sn4 0.00555 -0.00238 -0.00440
Sn5 0.00271 -0.00030 -0.00009
Sn6 -0.00339 -0.00022 -0.00804
Sn7 -0.00006 0.00003 0.00368
Sn8 0.00138 -0.00240 -0.00186

Y10 moved by 0.01500 -0.00001 0.00001
Zn1 0.02747 0.00860 0.00686
Zn2 -0.00150 0.00166 -0.00015
Y1 -0.00081 0.00035 0.00113
Y2 0.00105 -0.00072 -0.00086
Y3 0.00086 0.00100 0.00016
Y4 0.00111 -0.00297 -0.00052
Y5 0.00069 0.00264 0.00445
Y6 0.00232 -0.00494 -0.00141
Y7 -0.00014 -0.00177 -0.00142
Y8 0.00019 -0.00081 0.00171
Y9 0.00290 0.00516 -0.00277
Y10 -0.07308 -0.01311 -0.00115
Y11 0.00037 0.00543 0.00057
Y12 0.01000 -0.01363 -0.00505
Y13 -0.00092 0.00633 -0.00264
Y14 0.00096 0.00076 0.00275
Y15 -0.00046 -0.00041 -0.00060
Y16 0.00030 0.00093 -0.00122
Y17 -0.00004 -0.00127 0.00051
Y18 -0.00128 0.00089 0.00101
Y19 0.02341 0.00342 -0.00254
Y20 -0.00530 -0.00275 -0.00018
Y21 -0.00044 0.00067 0.00016
Y22 0.00366 0.00183 0.00083
Y23 0.00219 0.00383 -0.00052
Y24 0.00034 0.00105 0.00133
Sn1 0.00016 -0.00179 0.00009
Sn2 -0.00197 -0.00008 -0.00014
Sn3 0.00172 -0.00079 -0.00081
Sn4 0.00093 0.00225 0.00244
Sn5 0.00324 -0.00245 -0.00081
Sn6 -0.00033 0.00099 -0.00373
Sn7 -0.00041 -0.00085 0.00436
Sn8 0.00282 0.00051 -0.00185

Y10 moved by -0.01500 0.00001 -0.00001
Zn1 -0.02566 -0.01036 -0.00697
Zn2 -0.00189 -0.00048 -0.00005
Y1 -0.00246 0.00142 -0.00215
Y2 0.00222 -0.00105 0.00184
Y3 -0.00147 -0.00167 -0.00009
Y4 0.00115 0.00078 -0.00041
Y5 -0.00291 -0.00043 -0.00343
Y6 -0.00057 0.00779 -0.00152
Y7 -0.00032 -0.00086 -0.00034
Y8 -0.00090 -0.00240 0.00050
Y9 -0.00244 -0.00251 0.00440
Y10 0.06962 0.01011 -0.00117
Y11 -0.00376 -0.00421 -0.00006
Y12 -0.00676 0.01277 0.00471
Y13 -0.00076 -0.00907 0.00548
Y14 0.00114 -0.00246 -0.00220
Y15 0.00815 -0.00006 0.00124
Y16 0.00028 -0.00022 0.00119
Y17 -0.00044 -0.00023 -0.00129
Y18 -0.00146 0.00214 0.00245
Y19 -0.01993 -0.00639 -0.00098
Y20 -0.00238 0.00323 -0.00047
Y21 -0.00164 0.00107 -0.00062
Y22 0.00090 0.00106 0.00178
Y23 -0.00153 -0.00060 -0.00176
Y24 0.00007 0.00043 -0.00052
Sn1 -0.00159 0.00238 -0.00209
Sn2 -0.00175 0.00094 0.00044
Sn3 0.00200 -0.00006 0.00048
Sn4 -0.00251 0.00122 -0.00050
Sn5 -0.00186 0.00176 0.00281
Sn6 0.00059 -0.00011 -0.00363
Sn7 0.00016 -0.00001 0.00301
Sn8 -0.00129 -0.00394 -0.00008

Y10 moved by -0.00285 0.01473 -0.00001
Zn1 0.00923 0.00097 0.00195
Zn2 -0.00147 0.00049 -0.00008
Y1 -0.00208 0.00117 -0.00002
Y2 0.00148 -0.00065 -0.00014
Y3 -0.00027 0.00007 0.00010
Y4 0.00165 -0.00064 -0.00076
Y5 0.00155 0.00216 -0.00052
Y6 -0.00319 0.01186 -0.00056
Y7 0.00077 -0.00090 -0.00108
Y8 -0.00089 -0.00105 0.00088
Y9 0.00473 0.00343 -0.00232
Y10 -0.00007 -0.07783 -0.00721
Y11 0.01016 0.01602 0.00551
Y12 -0.01204 0.00546 0.00378
Y13 0.00288 0.01217 -0.00278
Y14 0.00134 0.00395 0.00531
Y15 0.00518 -0.00068 0.00138
Y16 -0.00079 0.00071 0.00007
Y17 -0.00104 -0.00125 0.00000
Y18 -0.00112 0.00022 0.00120
Y19 -0.00504 -0.00158 -0.00117
Y20 -0.00612 0.00099 -0.00007
Y21 -0.00128 -0.00017 -0.00127
Y22 0.00240 0.00539 0.00144
Y23 -0.00083 0.00201 -0.00202
Y24 0.00134 0.00053 -0.00047
Sn1 -0.00489 0.01307 -0.00897
Sn2 -0.00179 -0.00029 0.00015
Sn3 0.00211 -0.00039 0.00018
Sn4 -0.00104 0.00182 0.00111
Sn5 -0.00197 0.00339 0.00815
Sn6 -0.00017 0.00139 -0.00294
Sn7 -0.00021 -0.00053 0.00246
Sn8 0.00148 -0.00129 -0.00127

Y10 moved by 0.00285 -0.01473 0.00001
Zn1 -0.00582 -0.00205 -0.00178
Zn2 -0.00192 0.00069 -0.00009
Y1 -0.00121 0.00059 -0.00099
Y2 0.00179 -0.00112 0.00120
Y3 -0.00037 -0.00068 -0.00003
Y4 0.00064 -0.00149 -0.00017
Y5 -0.00377 0.00001 0.00152
Y6 0.00526 -0.00946 -0.00246
Y7 -0.00123 -0.00172 -0.00066
Y8 0.00017 -0.00215 0.00134
Y9 -0.00427 -0.00091 0.00408
Y10 -0.00431 0.07430 0.00463
Y11 -0.01332 -0.01460 -0.00489
Y12 0.01508 -0.00658 -0.00414
Y13 -0.00478 -0.01523 0.00584
Y14 0.00073 -0.00571 -0.00498
Y15 0.00246 0.00018 -0.00074
Y16 0.00139 -0.00004 -0.00010
Y17 0.00060 -0.00023 -0.00083
Y18 -0.00155 0.00282 0.00226
Y19 0.00775 -0.00142 -0.00235
Y20 -0.00154 -0.00045 -0.00059
Y21 -0.00080 0.00192 0.00084
Y22 0.00217 -0.00250 0.00116
Y23 0.00154 0.00116 -0.00017
Y24 -0.00088 0.00095 0.00132
Sn1 0.00329 -0.01162 0.00645
Sn2 -0.00190 0.00115 0.00016
Sn3 0.00161 -0.00047 -0.00052
Sn4 -0.00056 0.00164 0.00081
Sn5 0.00336 -0.00394 -0.00590
Sn6 0.00042 -0.00050 -0.00444
Sn7 -0.00005 -0.00031 0.00489
Sn8 0.00006 -0.00219 -0.00066

Y10 moved by -0.00590 -0.00310 0.01344
Zn1 -0.00694 -0.00322 -0.00182
Zn2 -0.00174 0.00049 -0.00025
Y1 -0.00175 0.00227 -0.00089
Y2 0.00191 -0.00167 0.00039
Y3 -0.00001 -0.00162 0.00027
Y4 -0.00007 -0.00071 -0.00053
Y5 0.00001 -0.00023 0.00598
Y6 0.00086 0.00337 -0.00147
Y7 0.00082 -0.00140 -0.00022
Y8 -0.00083 -0.00145 0.00197
Y9 -0.00744 -0.00455 0.01092
Y10 0.02814 0.01400 -0.04905
Y11 -0.00299 -0.00097 -0.00005
Y12 -0.00369 0.00606 -0.00184
Y13 -0.00479 -0.01508 0.01012
Y14 0.00305 0.00400 0.00726
Y15 0.00523 -0.00029 0.00072
Y16 0.00409 -0.00095 -0.00219
Y17 0.00033 -0.00019 -0.00016
Y18 -0.00080 0.00210 0.00206
Y19 -0.00751 -0.00372 0.00042
Y20 -0.00312 0.00125 -0.00120
Y21 -0.00104 0.00108 0.00166
Y22 0.00122 0.00050 0.00051
Y23 -0.00242 0.00227 -0.00168
Y24 0.00144 0.00108 0.00004
Sn1 0.00207 -0.00766 0.00377
Sn2 -0.00170 0.00030 0.00185
Sn3 0.00217 -0.00010 0.00051
Sn4 -0.00100 0.00234 0.00073
Sn5 -0.00189 0.00603 0.01033
Sn6 -0.00066 0.00061 -0.00345
Sn7 -0.00005 -0.00059 0.00559
Sn8 -0.00088 -0.00332 -0.00033

Y10 moved by 0.00590 0.00310 -0.01344
Zn1 0.01039 0.00203 0.00200
Zn2 -0.00166 0.00069 0.00006
Y1 -0.00154 -0.00049 -0.00010
Y2 0.00137 -0.00012 0.00062
Y3 -0.00058 0.00097 -0.00020
Y4 0.00235 -0.00152 -0.00039
Y5 -0.00218 0.00243 -0.00493
Y6 0.00093 -0.00049 -0.00151
Y7 -0.00127 -0.00123 -0.00155
Y8 0.00009 -0.00176 0.00023
Y9 0.00820 0.00737 -0.00966
Y10 -0.03290 -0.01724 0.04646
Y11 -0.00034 0.00205 0.00055
Y12 0.00709 -0.00718 0.00130
Y13 0.00302 0.01195 -0.00709
Y14 -0.00103 -0.00586 -0.00691
Y15 0.00251 -0.00019 -0.00008
Y16 -0.00351 0.00161 0.00218
Y17 -0.00081 -0.00130 -0.00061
Y18 -0.00189 0.00096 0.00139
Y19 0.01027 0.00069 -0.00386
Y20 -0.00464 -0.00078 0.00056
Y21 -0.00103 0.00069 -0.00208
Y22 0.00331 0.00240 0.00209
Y23 0.00315 0.00094 -0.00061
Y24 -0.00101 0.00042 0.00080
Sn1 -0.00359 0.00858 -0.00587
Sn2 -0.00203 0.00057 -0.00151
Sn3 0.00157 -0.00076 -0.00084
Sn4 -0.00058 0.00113 0.00123
Sn5 0.00320 -0.00639 -0.00795
Sn6 0.00091 0.00027 -0.00392
Sn7 -0.00020 -0.00026 0.00180
Sn8 0.00244 -0.00016 -0.00161

Y11 moved by 0.01500 -0.00001 0.00001
Zn1 0.00075 -0.00053 0.00035
Zn2 -0.00051 0.00018 0.00012
Y1 -0.00019 0.00158 -0.00261
Y2 0.00304 -0.00117 0.00185
Y3 -0.00356 -0.00040 0.00007
Y4 0.00322 -0.00097 -0.00090
Y5 -0.00264 0.00129 0.00054
Y6 0.00078 0.00138 -0.00197
Y7 0.00165 -0.00120 -0.00121
Y8 -0.00262 -0.00165 0.00139
Y9 -0.00148 0.00101 0.00102
Y10 -0.00018 0.01093 0.00098
Y11 -0.10002 -0.00236 0.00491
Y12 0.00231 -0.00082 -0.00006
Y13 -0.00013 -0.00277 0.00167
Y14 0.00095 -0.00168 -0.00052
Y15 0.00381 -0.00013 -0.00024
Y16 0.00176 0.00071 -0.00007
Y17 0.00003 -0.00017 -0.00058
Y18 0.00876 0.01443 0.00869
Y19 0.00515 -0.01413 -0.00554
Y20 -0.00314 0.00078 -0.00002
Y21 -0.00082 0.00038 -0.00007
Y22 0.01066 -0.01067 -0.00380
Y23 0.00227 0.00127 -0.00098
Y24 0.00040 0.00139 0.00117
Sn1 0.01785 0.00050 0.01790
Sn2 -0.00171 0.00084 -0.00065
Sn3 0.00178 -0.00081 0.00135
Sn4 0.01304 -0.00445 0.01401
Sn5 0.01777 0.00690 -0.01509
Sn6 0.00047 0.00078 -0.00505
Sn7 -0.00023 -0.00112 0.00451
Sn8 0.02079 0.00066 -0.02115

Y11 moved by -0.01500 0.00001 -0.00001
Zn1 0.00266 -0.00067 -0.00019
Zn2 -0.00292 0.00102 -0.00039
Y1 -0.00307 0.00021 0.00157
Y2 0.00022 -0.00060 -0.00085
Y3 0.00295 -0.00028 0.00010
Y4 -0.00093 -0.00125 -0.00007
Y5 0.00035 0.00095 0.00042
Y6 0.00098 0.00148 -0.00098
Y7 -0.00209 -0.00142 -0.00052
Y8 0.00191 -0.00161 0.00075
Y9 0.00191 0.00162 0.00076
Y10 -0.00433 -0.01377 -0.00357
Y11 0.09684 0.00350 -0.00422
Y12 0.00098 -0.00028 -0.00039
Y13 -0.00162 -0.00009 0.00127
Y14 0.00115 -0.00006 0.00096
Y15 0.00390 -0.00037 0.00088
Y16 -0.00115 -0.00011 0.00007
Y17 -0.00051 -0.00133 -0.00022
Y18 -0.01145 -0.01119 -0.00515
Y19 -0.00255 0.01117 0.00211
Y20 -0.00459 -0.00024 -0.00063
Y21 -0.00124 0.00132 -0.00037
Y22 -0.00610 0.01372 0.00650
Y23 -0.00155 0.00191 -0.00129
Y24 0.00006 0.00011 -0.00033
Sn1 -0.01999 0.00018 -0.02069
Sn2 -0.00200 0.00005 0.00099
Sn3 0.00194 -0.00006 -0.00166
Sn4 -0.01407 0.00765 -0.01162
Sn5 -0.01696 -0.00787 0.01777
Sn6 -0.00021 0.00010 -0.00231
Sn7 -0.00003 0.00026 0.00286
Sn8 -0.01848 -0.00407 0.01848

Y11 moved by -0.00285 0.01473 -0.00001
Zn1 0.00197 -0.00099 0.00007
Zn2 -0.00161 0.01163 0.00672
Y1 -0.00182 0.00106 -0.00079
Y2 0.00157 -0.00114 0.00002
Y3 -0.00044 0.00415 -0.00648
Y4 0.00145 0.00053 -0.00144
Y5 -0.00035 0.00326 0.00081
Y6 0.00064 0.00122 0.00012
Y7 -0.00105 -0.00122 -0.00061
Y8 0.00052 -0.00202 0.00535
Y9 0.00093 0.00285 0.00091
Y10 0.00199 0.01234 0.00238
Y11 0.01411 -0.07098 -0.00693
Y12 0.00125 0.00071 0.00059
Y13 -0.00022 -0.00130 0.00175
Y14 0.00160 -0.00039 -0.00065
Y15 0.00424 0.00335 0.00201
Y16 0.00022 0.00087 -0.00036
Y17 -0.00077 -0.00003 -0.00167
Y18 0.00991 0.00289 0.00452
Y19 -0.00508 0.01414 0.00309
Y20 -0.00357 -0.00155 0.00020
Y21 -0.00102 0.00202 -0.00061
Y22 -0.01237 0.00727 0.00468
Y23 -0.00050 0.00118 -0.00005
Y24 -0.00039 0.00152 0.00037
Sn1 -0.00527 0.00040 -0.00702
Sn2 -0.00172 0.00069 0.00049
Sn3 0.00181 0.00006 -0.00004
Sn4 -0.01023 0.00659 -0.00643
Sn5 0.00468 0.00188 -0.00153
Sn6 0.00033 0.00072 -0.00323
Sn7 -0.00008 -0.00055 0.00328
Sn8 -0.00076 -0.00116 0.00047

Y11 moved by 0.00285 -0.01473 0.00001
Zn1 0.00144 -0.00019 0.00012
Zn2 -0.00182 -0.00956 -0.00656
Y1 -0.00147 0.00073 -0.00024
Y2 0.00171 -0.00060 0.00100
Y3 -0.00016 -0.00474 0.00652
Y4 0.00082 -0.00275 0.00052
Y5 -0.00194 -0.00114 0.00023
Y6 0.00109 0.00161 -0.00309
Y7 0.00059 -0.00142 -0.00116
Y8 -0.00123 -0.00128 -0.00328
Y9 -0.00051 -0.00018 0.00087
Y10 -0.00670 -0.01541 -0.00509
Y11 -0.01744 0.07172 0.00698
Y12 0.00204 -0.00187 -0.00107
Y13 -0.00155 -0.00158 0.00120
Y14 0.00048 -0.00138 0.00104
Y15 0.00349 -0.00377 -0.00138
Y16 0.00039 -0.00020 0.00031
Y17 0.00029 -0.00147 0.00085
Y18 -0.01259 0.00002 -0.00109
Y19 0.00797 -0.01735 -0.00668
Y20 -0.00414 0.00203 -0.00083
Y21 -0.00104 -0.00033 0.00018
Y22 0.01673 -0.00439 -0.00202
Y23 0.00124 0.00202 -0.00216
Y24 0.00087 -0.00005 0.00045
Sn1 0.00394 0.00023 0.00501
Sn2 -0.00201 0.00018 -0.00017
Sn3 0.00191 -0.00091 -0.00027
Sn4 0.00886 -0.00307 0.00857
Sn5 -0.00316 -0.00242 0.00357
Sn6 -0.00007 0.00018 -0.00411
Sn7 -0.00018 -0.00032 0.00409
Sn8 0.00216 -0.00231 -0.00227

Y11 moved by -0.00590 -0.00310 0.01344
Zn1 0.00189 -0.00079 0.00087
Zn2 -0.00172 0.00164 0.00181
Y1 -0.00358 -0.00104 0.00544
Y2 0.00236 -0.00191 0.00453
Y3 0.00187 -0.00863 0.00854
Y4 0.00053 -0.00205 0.00038
Y5 -0.00165 -0.00229 0.00155
Y6 0.00091 0.00117 -0.00148
Y7 -0.00095 -0.00142 0.00010
Y8 0.00110 0.00549 0.01089
Y9 0.00068 0.00457 0.00202
Y10 -0.00374 -0.00481 -0.00212
Y11 0.04187 0.01141 -0.07781
Y12 0.00160 0.00006 -0.00270
Y13 -0.00160 -0.00086 0.00137
Y14 0.00109 -0.00065 0.00058
Y15 0.00401 -0.00135 0.00053
Y16 -0.00043 0.00060 0.00034
Y17 -0.00022 -0.00082 -0.00065
Y18 -0.00314 -0.00078 -0.00344
Y19 -0.00031 0.00616 -0.00064
Y20 -0.00425 -0.00025 -0.00103
Y21 -0.00134 0.00136 -0.00008
Y22 -0.00263 0.00824 -0.00009
Y23 -0.00058 0.00215 -0.00071
Y24 -0.00035 0.00076 -0.00010
Sn1 0.00696 -0.00003 0.00657
Sn2 -0.00150 0.00046 -0.00011
Sn3 0.00172 0.00025 -0.00198
Sn4 0.00678 -0.00214 0.00605
Sn5 -0.02264 -0.01071 0.02147
Sn6 0.00010 0.00064 -0.00426
Sn7 -0.00044 -0.00014 0.00283
Sn8 -0.02240 -0.00428 0.02131

Y11 moved by 0.00590 0.00310 -0.01344
Zn1 0.00151 -0.00039 -0.00070
Zn2 -0.00166 -0.00046 -0.00201
Y1 0.00032 0.00282 -0.00649
Y2 0.00090 0.00014 -0.00351
Y3 -0.00254 0.00818 -0.00862
Y4 0.00176 -0.00018 -0.00130
Y5 -0.00061 0.00437 -0.00053
Y6 0.00084 0.00167 -0.00148
Y7 0.00048 -0.00123 -0.00188
Y8 -0.00177 -0.00860 -0.00846
Y9 -0.00029 -0.00202 -0.00036
Y10 -0.00068 0.00214 -0.00044
Y11 -0.04513 -0.01001 0.07830
Y12 0.00171 -0.00121 0.00223
Y13 -0.00015 -0.00199 0.00157
Y14 0.00100 -0.00110 -0.00018
Y15 0.00371 0.00087 0.00010
Y16 0.00098 0.00003 -0.00039
Y17 -0.00027 -0.00068 -0.00015
Y18 0.00027 0.00367 0.00690
Y19 0.00290 -0.00907 -0.00268
Y20 -0.00346 0.00080 0.00037
Y21 -0.00071 0.00035 -0.00034
Y22 0.00725 -0.00542 0.00256
Y23 0.00134 0.00107 -0.00151
Y24 0.00081 0.00071 0.00091
Sn1 -0.00854 0.00066 -0.00863
Sn2 -0.00223 0.00040 0.00043
Sn3 0.00199 -0.00113 0.00168
Sn4 -0.00821 0.00558 -0.00413
Sn5 0.02278 0.00956 -0.01837
Sn6 0.00015 0.00026 -0.00309
Sn7 0.00019 -0.00071 0.00453
Sn8 0.02535 0.00090 -0.02434

Y14 moved by 0.01500 -0.00001 0.00001
Zn1 0.00211 0.00023 -0.00082
Zn2 -0.00209 0.00061 0.00014
Y1 -0.00161 0.00180 0.00025
Y2 0.00177 -0.00059 0.00054
Y3 0.00173 -0.00087 0.00021
Y4 -0.00048 -0.00205 -0.00069
Y5 0.00019 0.00044 0.00151
Y6 0.00599 -0.00090 0.00616
Y7 0.00133 -0.00117 -0.00066
Y8 -0.00126 -0.00126 0.00108
Y9 0.00149 0.00067 0.00015
Y10 -0.00236 -0.00119 0.00097
Y11 -0.00175 0.00110 0.00037
Y12 0.00187 -0.00051 -0.00046
Y13 -0.00047 -0.00106 0.00111
Y14 -0.05016 0.00068 -0.00018
Y15 0.00372 -0.00019 -0.00017
Y16 0.00035 0.00015 -0.00015
Y17 0.00304 -0.00004 -0.00706
Y18 -0.00098 0.00142 0.00256
Y19 0.00164 -0.00240 -0.00223
Y20 0.00287 0.00353 -0.00691
Y21 0.00174 -0.00031 0.00146
Y22 0.00287 0.00133 0.00153
Y23 0.00356 -0.00051 0.00029
Y24 -0.00435 0.00117 -0.00072
Sn1 -0.00116 0.00095 -0.00122
Sn2 -0.00027 0.00000 0.00067
Sn3 0.01488 0.01292 0.00567
Sn4 -0.00085 0.00179 0.00112
Sn5 0.00077 -0.00005 0.00058
Sn6 0.01398 -0.01195 -0.00893
Sn7 0.00089 -0.00099 0.00424
Sn8 0.00102 -0.00274 -0.00042

Y14 moved by -0.01500 0.00001 -0.00001
Zn1 0.00119 -0.00142 0.00113
Zn2 -0.00132 0.00057 -0.00031
Y1 -0.00168 -0.00003 -0.00131
Y2 0.00153 -0.00122 0.00048
Y3 -0.00235 0.00022 -0.00015
Y4 0.00276 -0.00010 -0.00025
Y5 -0.00248 0.00179 -0.00059
Y6 -0.00414 0.00368 -0.00897
Y7 -0.00178 -0.00153 -0.00116
Y8 0.00056 -0.00193 0.00117
Y9 -0.00100 0.00202 0.00156
Y10 -0.00218 -0.00177 -0.00364
Y11 -0.00155 0.00001 0.00010
Y12 0.00145 -0.00061 0.00003
Y13 -0.00127 -0.00177 0.00189
Y14 0.05240 -0.00126 0.00089
Y15 0.00401 -0.00031 0.00083
Y16 0.00026 0.00049 0.00009
Y17 -0.00355 -0.00139 0.00623
Y18 -0.00173 0.00165 0.00090
Y19 0.00105 -0.00064 -0.00125
Y20 -0.01070 -0.00315 0.00637
Y21 -0.00381 0.00207 -0.00190
Y22 0.00167 0.00159 0.00107
Y23 -0.00285 0.00383 -0.00257
Y24 0.00475 0.00030 0.00155
Sn1 -0.00028 -0.00029 -0.00086
Sn2 -0.00343 0.00088 -0.00034
Sn3 -0.01167 -0.01439 -0.00624
Sn4 -0.00071 0.00169 0.00081
Sn5 0.00066 -0.00062 0.00149
Sn6 -0.01324 0.01226 0.00135
Sn7 -0.00114 0.00011 0.00308
Sn8 0.00056 -0.00075 -0.00150

Y14 moved by -0.00285 0.01473 -0.00001
Zn1 0.00259 0.00019 0.00174
Zn2 -0.00186 0.00083 0.00021
Y1 -0.00097 0.00030 -0.00019
Y2 0.00105 0.00269 0.00084
Y3 -0.00098 0.00129 -0.00022
Y4 0.00156 0.00709 -0.00406
Y5 -0.00099 0.00195 -0.00077
Y6 -0.00338 0.00306 -0.00597
Y7 -0.00072 -0.00069 -0.00054
Y8 -0.00077 -0.00205 0.00310
Y9 -0.00006 0.00258 0.00149
Y10 -0.00066 0.00366 0.00561
Y11 -0.00244 0.00079 0.00018
Y12 0.00115 0.00054 0.00043
Y13 -0.00131 -0.00148 0.00306
Y14 0.01160 -0.06799 -0.00068
Y15 0.00381 0.00106 -0.00043
Y16 -0.00051 0.00098 -0.00016
Y17 0.00010 -0.00051 0.00079
Y18 -0.00057 0.00199 0.00104
Y19 0.00096 -0.00165 -0.00101
Y20 -0.00191 0.00148 -0.00263
Y21 -0.00275 0.00178 0.00103
Y22 0.00194 0.00041 0.00111
Y23 -0.00411 0.00744 -0.00025
Y24 0.00155 0.00046 -0.00159
Sn1 -0.00031 0.00198 -0.00027
Sn2 -0.00128 0.01007 -0.01084
Sn3 0.01119 0.00838 0.00394
Sn4 -0.00072 0.00200 0.00033
Sn5 0.00110 -0.00046 0.00114
Sn6 -0.01270 0.01355 0.00163
Sn7 -0.00066 0.00027 0.00244
Sn8 0.00105 -0.00200 -0.00049

Y14 moved by 0.00285 -0.01473 0.00001
Zn1 0.00075 -0.00139 -0.00146
Zn2 -0.00156 0.00038 -0.00038
Y1 -0.00229 0.00150 -0.00084
Y2 0.00223 -0.00446 0.00020
Y3 0.00036 -0.00194 0.00027
Y4 0.00070 -0.00972 0.00327
Y5 -0.00130 0.00027 0.00168
Y6 0.00521 -0.00018 0.00309
Y7 0.00028 -0.00194 -0.00125
Y8 0.00007 -0.00120 -0.00094
Y9 0.00060 0.00015 0.00029
Y10 -0.00385 -0.00651 -0.00809
Y11 -0.00088 0.00032 0.00028
Y12 0.00216 -0.00161 -0.00086
Y13 -0.00046 -0.00135 -0.00010
Y14 -0.00972 0.06642 0.00162
Y15 0.00392 -0.00154 0.00107
Y16 0.00112 -0.00036 0.00009
Y17 -0.00060 -0.00094 -0.00153
Y18 -0.00212 0.00104 0.00241
Y19 0.00175 -0.00138 -0.00247
Y20 -0.00587 -0.00097 0.00204
Y21 0.00065 -0.00008 -0.00141
Y22 0.00257 0.00253 0.00145
Y23 0.00459 -0.00393 -0.00195
Y24 -0.00108 0.00102 0.00242
Sn1 -0.00111 -0.00134 -0.00181
Sn2 -0.00237 -0.00877 0.01064
Sn3 -0.00782 -0.00942 -0.00440
Sn4 -0.00085 0.00148 0.00160
Sn5 0.00034 -0.00021 0.00093
Sn6 0.01369 -0.01323 -0.00931
Sn7 0.00039 -0.00116 0.00491
Sn8 0.00051 -0.00150 -0.00145

Y14 moved by -0.00590 -0.00310 0.01344
Zn1 -0.00011 -0.00044 0.00262
Zn2 -0.00151 -0.00007 0.00171
Y1 -0.00191 0.00140 -0.00093
Y2 0.00159 -0.00227 0.00015
Y3 -0.00053 -0.00072 0.00090
Y4 0.00160 -0.00387 -0.00218
Y5 -0.00195 0.00120 0.00145
Y6 0.00198 0.00077 0.00084
Y7 -0.00107 -0.00032 -0.00091
Y8 0.00043 -0.00418 -0.00032
Y9 -0.00164 0.00162 0.00224
Y10 -0.00032 0.00251 0.00552
Y11 -0.00211 -0.00065 0.00007
Y12 0.00181 -0.00113 -0.00014
Y13 0.00155 -0.00022 -0.00455
Y14 0.02061 0.01153 -0.04102
Y15 0.00302 -0.00011 0.00195
Y16 0.00079 0.00017 0.00014
Y17 -0.00402 0.00030 0.00671
Y18 -0.00322 0.00138 0.00272
Y19 0.00030 -0.00088 -0.00175
Y20 -0.01045 -0.00359 0.00664
Y21 -0.00039 0.00257 0.00227
Y22 0.00241 0.00084 0.00305
Y23 0.00175 0.00208 -0.00062
Y24 0.00247 -0.00101 0.00141
Sn1 -0.00039 0.00026 -0.00151
Sn2 -0.00259 -0.01094 0.00788
Sn3 -0.00063 -0.00299 -0.00032
Sn4 -0.00088 0.00210 0.00136
Sn5 0.00100 0.00002 0.00181
Sn6 -0.00778 0.00845 0.00038
Sn7 -0.00035 -0.00164 0.00364
Sn8 0.00055 -0.00214 -0.00121

Y14 moved by 0.00590 0.00310 -0.01344
Zn1 0.00334 -0.00072 -0.00223
Zn2 -0.00191 0.00125 -0.00189
Y1 -0.00138 0.00040 -0.00010
Y2 0.00170 0.00050 0.00087
Y3 -0.00006 0.00012 -0.00085
Y4 0.00067 0.00163 0.00117
Y5 -0.00032 0.00106 -0.00052
Y6 -0.00018 0.00208 -0.00375
Y7 0.00065 -0.00234 -0.00088
Y8 -0.00116 0.00100 0.00256
Y9 0.00212 0.00101 -0.00049
Y10 -0.00415 -0.00536 -0.00808
Y11 -0.00120 0.00173 0.00040
Y12 0.00151 0.00003 -0.00030
Y13 -0.00331 -0.00259 0.00753
Y14 -0.01845 -0.01359 0.04185
Y15 0.00468 -0.00037 -0.00130
Y16 -0.00018 0.00050 -0.00022
Y17 0.00367 -0.00177 -0.00769
Y18 0.00052 0.00166 0.00071
Y19 0.00239 -0.00213 -0.00171
Y20 0.00245 0.00392 -0.00718
Y21 -0.00171 -0.00089 -0.00272
Y22 0.00211 0.00207 -0.00046
Y23 -0.00097 0.00111 -0.00163
Y24 -0.00205 0.00246 -0.00059
Sn1 -0.00105 0.00039 -0.00057
Sn2 -0.00115 0.01244 -0.00800
Sn3 0.00431 0.00211 -0.00003
Sn4 -0.00068 0.00138 0.00057
Sn5 0.00043 -0.00070 0.00025
Sn6 0.00824 -0.00781 -0.00772
Sn7 0.00011 0.00077 0.00371
Sn8 0.00101 -0.00136 -0.00069

Y15 moved by 0.01500 -0.00001 0.00001
Zn1 0.00280 -0.00198 0.00112
Zn2 -0.00234 0.00712 0.00094
Y1 -0.00159 0.00121 -0.00116
Y2 0.00159 -0.00153 0.00079
Y3 -0.00029 0.00021 -0.00047
Y4 0.00119 -0.00088 -0.00055
Y5 0.00792 -0.00307 -0.00298
Y6 0.01364 0.00517 0.01045
Y7 -0.00021 -0.00188 -0.00120
Y8 -0.00147 -0.00181 0.00124
Y9 0.00118 0.00167 0.00127
Y10 -0.00656 -0.00092 -0.00155
Y11 -0.00169 0.00093 0.00047
Y12 0.00236 -0.00013 -0.00024
Y13 -0.00200 -0.00450 0.00202
Y14 0.00089 -0.00097 -0.00079
Y15 -0.04153 0.00133 -0.01560
Y16 0.00817 0.00904 0.00932
Y17 0.00788 -0.00446 0.00720
Y18 -0.00181 0.00422 0.00290
Y19 0.00076 -0.00624 0.00295
Y20 -0.00316 -0.00669 -0.01012
Y21 0.00564 0.00415 -0.00361
Y22 0.00080 -0.00115 0.00090
Y23 0.00144 0.00138 -0.00240
Y24 0.00055 0.00083 -0.00159
Sn1 -0.00060 0.00064 -0.00152
Sn2 -0.00038 0.00083 -0.00010
Sn3 0.00207 -0.00077 -0.00132
Sn4 -0.00041 0.00207 0.00067
Sn5 0.00139 -0.00077 0.00174
Sn6 0.00048 0.00032 -0.00314
Sn7 0.00209 -0.00078 0.00540
Sn8 0.00119 -0.00258 -0.00108

Y15 moved by -0.01500 0.00001 -0.00001
Zn1 0.00066 0.00078 -0.00093
Zn2 -0.00096 -0.00578 -0.00111
Y1 -0.00166 0.00053 0.00010
Y2 0.00165 -0.00019 0.00023
Y3 -0.00030 -0.00083 0.00052
Y4 0.00111 -0.00133 -0.00039
Y5 -0.01028 0.00548 0.00404
Y6 -0.01206 -0.00244 -0.01366
Y7 -0.00026 -0.00078 -0.00058
Y8 0.00078 -0.00144 0.00096
Y9 -0.00073 0.00099 0.00051
Y10 0.00205 -0.00202 -0.00106
Y11 -0.00160 0.00018 0.00000
Y12 0.00091 -0.00098 -0.00019
Y13 0.00071 0.00156 0.00089
Y14 0.00119 -0.00079 0.00123
Y15 0.04910 -0.00194 0.01601
Y16 -0.00754 -0.00818 -0.00925
Y17 -0.00845 0.00291 -0.00782
Y18 -0.00085 -0.00116 0.00057
Y19 0.00190 0.00316 -0.00631
Y20 -0.00472 0.00720 0.00958
Y21 -0.00792 -0.00250 0.00329
Y22 0.00372 0.00408 0.00170
Y23 -0.00070 0.00182 0.00013
Y24 -0.00004 0.00064 0.00232
Sn1 -0.00083 0.00000 -0.00056
Sn2 -0.00320 0.00002 0.00027
Sn3 0.00164 -0.00010 0.00099
Sn4 -0.00116 0.00143 0.00126
Sn5 0.00004 0.00011 0.00034
Sn6 -0.00021 0.00055 -0.00422
Sn7 -0.00236 -0.00009 0.00197
Sn8 0.00036 -0.00090 -0.00085

Y15 moved by -0.00285 0.01473 -0.00001
Zn1 0.00054 0.00089 0.00029
Zn2 0.00609 0.04156 0.00196
Y1 -0.00179 0.00076 -0.00040
Y2 0.00178 -0.00139 0.00082
Y3 -0.00020 -0.00102 0.00029
Y4 0.00093 -0.00169 0.00010
Y5 -0.01121 0.00776 0.00460
Y6 0.00261 0.00319 -0.00218
Y7 -0.00059 -0.00044 -0.00074
Y8 -0.00026 -0.00333 0.00294
Y9 0.00053 0.00118 0.00237
Y10 -0.00161 -0.00203 -0.00151
Y11 -0.00152 0.00404 -0.00017
Y12 0.00202 -0.00234 -0.00096
Y13 0.00047 -0.00176 0.00166
Y14 0.00111 0.00046 0.00089
Y15 0.01430 -0.07981 -0.00450
Y16 0.01021 0.01117 0.00771
Y17 -0.00806 0.00458 -0.00939
Y18 0.00007 -0.00079 0.00165
Y19 -0.00450 0.01371 -0.01754
Y20 -0.01083 0.00423 0.00976
Y21 0.00093 0.00210 -0.00181
Y22 -0.00041 0.00209 0.00125
Y23 0.00066 0.00179 -0.00092
Y24 -0.00001 0.00062 0.00138
Sn1 -0.00095 0.00055 -0.00149
Sn2 -0.00305 0.00167 0.00430
Sn3 0.00190 -0.00088 0.00045
Sn4 -0.00040 -0.00322 0.00045
Sn5 0.00080 -0.00115 0.00087
Sn6 -0.00001 0.00028 -0.00418
Sn7 -0.00069 -0.00104 0.00347
Sn8 0.00112 -0.00175 -0.00142

Y15 moved by 0.00285 -0.01473 0.00001
Zn1 0.00289 -0.00205 -0.00008
Zn2 -0.00997 -0.04239 -0.00227
Y1 -0.00148 0.00104 -0.00066
Y2 0.00148 -0.00042 0.00015
Y3 -0.00039 0.00040 -0.00023
Y4 0.00134 -0.00051 -0.00106
Y5 0.00867 -0.00538 -0.00352
Y6 -0.00087 -0.00040 -0.00077
Y7 0.00016 -0.00218 -0.00101
Y8 -0.00045 0.00015 -0.00074
Y9 -0.00004 0.00144 -0.00057
Y10 -0.00291 -0.00089 -0.00112
Y11 -0.00178 -0.00299 0.00059
Y12 0.00129 0.00121 0.00051
Y13 -0.00214 -0.00115 0.00121
Y14 0.00094 -0.00220 -0.00043
Y15 -0.00606 0.08158 0.00541
Y16 -0.00948 -0.01049 -0.00773
Y17 0.00764 -0.00617 0.00884
Y18 -0.00275 0.00380 0.00183
Y19 0.00710 -0.01665 0.01382
Y20 0.00310 -0.00375 -0.01046
Y21 -0.00305 -0.00037 0.00138
Y22 0.00491 0.00079 0.00138
Y23 0.00002 0.00139 -0.00131
Y24 0.00050 0.00085 -0.00051
Sn1 -0.00047 0.00012 -0.00060
Sn2 -0.00063 -0.00088 -0.00411
Sn3 0.00181 0.00000 -0.00079
Sn4 -0.00115 0.00661 0.00147
Sn5 0.00062 0.00046 0.00122
Sn6 0.00029 0.00058 -0.00319
Sn7 0.00042 0.00017 0.00385
Sn8 0.00044 -0.00173 -0.00051

Y15 moved by -0.00590 -0.00310 0.01344
Zn1 0.00173 0.00100 -0.00121
Zn2 -0.00202 -0.00865 -0.00031
Y1 -0.00141 -0.00062 -0.00035
Y2 0.00179 0.00028 -0.00066
Y3 -0.00067 -0.00096 0.00010
Y4 0.00095 -0.00150 -0.00064
Y5 -0.00660 0.00383 0.00190
Y6 0.00621 0.00243 0.00399
Y7 -0.00034 -0.00142 -0.00060
Y8 0.00013 -0.00081 0.00096
Y9 -0.00048 0.00128 0.00169
Y10 -0.00135 -0.00078 -0.00093
Y11 -0.00215 0.00110 0.00053
Y12 0.00153 0.00017 -0.00051
Y13 0.00118 0.00028 0.00268
Y14 0.00063 -0.00190 0.00176
Y15 0.00739 0.00880 -0.06764
Y16 0.00359 0.00109 -0.00180
Y17 0.00894 -0.00842 0.00710
Y18 -0.00102 0.00055 0.00113
Y19 0.00665 -0.01087 0.00801
Y20 -0.01150 0.00983 0.01994
Y21 -0.01049 -0.00420 0.00526
Y22 0.00356 0.00270 0.00072
Y23 -0.00012 0.00056 0.00114
Y24 0.00021 0.00114 -0.00472
Sn1 -0.00101 0.00001 -0.00053
Sn2 -0.00583 0.00309 0.02109
Sn3 0.00183 -0.00001 0.00108
Sn4 -0.00072 0.00208 0.00145
Sn5 0.00005 0.00032 0.00105
Sn6 -0.00061 0.00041 -0.00376
Sn7 -0.00087 0.00055 0.00282
Sn8 0.00081 -0.00136 -0.00076

Y15 moved by 0.00590 0.00310 -0.01344
Zn1 0.00176 -0.00218 0.00131
Zn2 -0.00132 0.00993 0.00009
Y1 -0.00184 0.00239 -0.00069
Y2 0.00147 -0.00204 0.00168
Y3 0.00009 0.00036 -0.00004
Y4 0.00130 -0.00070 -0.00028
Y5 0.00438 -0.00160 -0.00100
Y6 -0.00451 0.00038 -0.00696
Y7 -0.00012 -0.00120 -0.00116
Y8 -0.00082 -0.00239 0.00128
Y9 0.00095 0.00137 0.00013
Y10 -0.00316 -0.00217 -0.00167
Y11 -0.00114 0.00000 -0.00009
Y12 0.00176 -0.00126 0.00008
Y13 -0.00297 -0.00318 0.00020
Y14 0.00143 0.00013 -0.00133
Y15 0.00062 -0.00916 0.06721
Y16 -0.00309 -0.00049 0.00161
Y17 -0.00938 0.00687 -0.00780
Y18 -0.00165 0.00244 0.00233
Y19 -0.00414 0.00795 -0.01139
Y20 0.00390 -0.00957 -0.02085
Y21 0.00813 0.00575 -0.00549
Y22 0.00092 0.00019 0.00187
Y23 0.00084 0.00267 -0.00339
Y24 0.00028 0.00032 0.00554
Sn1 -0.00042 0.00066 -0.00153
Sn2 0.00206 -0.00197 -0.01954
Sn3 0.00186 -0.00086 -0.00141
Sn4 -0.00084 0.00145 0.00049
Sn5 0.00139 -0.00097 0.00103
Sn6 0.00089 0.00046 -0.00360
Sn7 0.00061 -0.00142 0.00453
Sn8 0.00075 -0.00214 -0.00117

Y17 moved by 0.01500 -0.00001 0.00001
Zn1 0.00123 -0.00056 -0.00026
Zn2 -0.00326 -0.00031 -0.00263
Y1 -0.00077 0.00009 -0.00014
Y2 0.00233 -0.00115 -0.00007
Y3 0.00041 -0.00038 0.00077
Y4 0.00130 -0.00112 -0.00127
Y5 0.00074 0.00129 0.00095
Y6 0.00023 0.00067 -0.00162
Y7 0.00263 -0.00265 0.00002
Y8 0.00414 0.00058 0.00068
Y9 -0.00104 0.00165 0.00131
Y10 -0.00206 -0.00225 -0.00076
Y11 -0.00139 0.00007 0.00025
Y12 0.00183 -0.00116 -0.00094
Y13 0.00589 0.00416 -0.01120
Y14 0.00436 0.00010 -0.00240
Y15 0.01204 -0.00664 0.01261
Y16 -0.00072 0.00084 -0.00107
Y17 -0.05345 0.00051 0.00088
Y18 -0.00266 0.00173 0.00048
Y19 0.00152 -0.00076 -0.00271
Y20 -0.00356 0.00004 -0.00032
Y21 -0.00563 0.00129 0.00041
Y22 0.00237 0.00261 0.00301
Y23 0.00183 0.00104 -0.00114
Y24 0.00477 0.00075 0.00934
Sn1 -0.00096 0.00058 -0.00029
Sn2 0.01212 -0.01343 -0.00614
Sn3 0.00304 0.00036 -0.00099
Sn4 -0.00150 0.00242 0.00060
Sn5 0.00083 -0.00037 0.00110
Sn6 -0.00027 0.00153 -0.00470
Sn7 0.01277 0.01053 0.00791
Sn8 0.00090 -0.00205 -0.00167

Y17 moved by -0.01500 0.00001 -0.00001
Zn1 0.00217 -0.00062 0.00043
Zn2 -0.00019 0.00152 0.00242
Y1 -0.00251 0.00171 -0.00087
Y2 0.00095 -0.00059 0.00110
Y3 -0.00100 -0.00026 -0.00072
Y4 0.00097 -0.00110 0.00033
Y5 -0.00301 0.00095 0.00000
Y6 0.00150 0.00218 -0.00136
Y7 -0.00303 -0.00002 -0.00170
Y8 -0.00487 -0.00388 0.00163
Y9 0.00150 0.00096 0.00045
Y10 -0.00246 -0.00067 -0.00184
Y11 -0.00192 0.00105 0.00019
Y12 0.00148 0.00005 0.00048
Y13 -0.00765 -0.00698 0.01400
Y14 -0.00223 -0.00189 0.00283
Y15 -0.00429 0.00619 -0.01207
Y16 0.00136 -0.00020 0.00102
Y17 0.05307 -0.00295 -0.00209
Y18 -0.00001 0.00133 0.00304
Y19 0.00119 -0.00230 -0.00076
Y20 -0.00414 0.00045 -0.00039
Y21 0.00347 0.00038 -0.00085
Y22 0.00211 0.00030 -0.00038
Y23 -0.00111 0.00223 -0.00105
Y24 -0.00442 0.00067 -0.00850
Sn1 -0.00047 0.00007 -0.00178
Sn2 -0.01630 0.01490 0.00667
Sn3 0.00067 -0.00123 0.00069
Sn4 -0.00005 0.00105 0.00134
Sn5 0.00061 -0.00029 0.00097
Sn6 0.00057 -0.00072 -0.00263
Sn7 -0.01258 -0.01086 -0.00035
Sn8 0.00065 -0.00142 -0.00025

Y17 moved by -0.00285 0.01473 -0.00001
Zn1 0.00185 -0.00002 -0.00047
Zn2 -0.00224 0.00141 0.00024
Y1 -0.00084 0.00052 0.00004
Y2 0.00043 0.00207 0.00066
Y3 0.00000 0.00043 -0.00071
Y4 0.00074 -0.00080 -0.00122
Y5 -0.00175 0.00257 0.00000
Y6 0.00154 0.00252 -0.00131
Y7 0.00002 0.00054 0.00008
Y8 -0.00005 0.00083 0.00369
Y9 0.00138 0.00185 0.00297
Y10 -0.00280 -0.00191 -0.00116
Y11 -0.00113 0.00147 0.00058
Y12 0.00226 0.00047 0.00042
Y13 0.00010 0.00162 -0.00075
Y14 0.00109 -0.00072 0.00218
Y15 -0.00133 0.00565 -0.01101
Y16 0.00119 0.00390 -0.00361
Y17 0.01182 -0.07015 0.00770
Y18 -0.00259 0.00782 0.01021
Y19 0.00126 -0.00265 -0.00226
Y20 -0.00383 0.00019 0.00014
Y21 0.00024 0.00058 -0.00210
Y22 0.00254 0.00108 0.00144
Y23 -0.00072 0.00198 -0.00140
Y24 -0.00061 0.00056 -0.00089
Sn1 -0.00070 0.00044 -0.00207
Sn2 -0.01679 0.01498 0.00735
Sn3 0.00166 -0.00066 -0.00103
Sn4 -0.00133 0.00389 0.00208
Sn5 0.00124 -0.00023 0.00143
Sn6 0.00015 0.01353 -0.01764
Sn7 0.00660 0.00772 0.00691
Sn8 0.00063 -0.00148 -0.00051

Y17 moved by 0.00285 -0.01473 0.00001
Zn1 0.00155 -0.00118 0.00064
Zn2 -0.00118 -0.00022 -0.00044
Y1 -0.00245 0.00127 -0.00108
Y2 0.00285 -0.00381 0.00037
Y3 -0.00060 -0.00107 0.00078
Y4 0.00154 -0.00143 0.00029
Y5 -0.00056 -0.00032 0.00093
Y6 0.00023 0.00030 -0.00162
Y7 -0.00033 -0.00342 -0.00187
Y8 -0.00073 -0.00416 -0.00151
Y9 -0.00091 0.00079 -0.00113
Y10 -0.00170 -0.00100 -0.00145
Y11 -0.00218 -0.00037 -0.00015
Y12 0.00106 -0.00157 -0.00087
Y13 -0.00186 -0.00450 0.00370
Y14 0.00102 -0.00103 -0.00180
Y15 0.00899 -0.00614 0.01146
Y16 -0.00056 -0.00285 0.00344
Y17 -0.01174 0.06869 -0.00889
Y18 -0.00011 -0.00489 -0.00694
Y19 0.00143 -0.00039 -0.00120
Y20 -0.00392 0.00031 -0.00079
Y21 -0.00234 0.00115 0.00166
Y22 0.00198 0.00182 0.00116
Y23 0.00143 0.00123 -0.00082
Y24 0.00107 0.00088 0.00162
Sn1 -0.00073 0.00022 0.00000
Sn2 0.01232 -0.01353 -0.00674
Sn3 0.00208 -0.00022 0.00071
Sn4 -0.00023 -0.00043 -0.00014
Sn5 0.00019 -0.00044 0.00064
Sn6 0.00004 -0.01324 0.01096
Sn7 -0.00660 -0.00846 0.00052
Sn8 0.00092 -0.00198 -0.00142

Y17 moved by -0.00590 -0.00310 0.01344
Zn1 0.00170 -0.00112 0.00112
Zn2 -0.00167 0.00081 -0.00047
Y1 -0.00174 0.00161 -0.00039
Y2 0.00099 -0.00128 0.00067
Y3 -0.00028 -0.00113 0.00053
Y4 0.00085 -0.00181 0.00136
Y5 -0.00330 0.00029 0.00092
Y6 0.00102 0.00094 -0.00214
Y7 0.00053 -0.00087 -0.00124
Y8 -0.00369 -0.00100 0.00199
Y9 0.00089 0.00171 -0.00011
Y10 -0.00143 -0.00050 -0.00088
Y11 -0.00204 -0.00062 -0.00046
Y12 0.00214 -0.00040 -0.00024
Y13 -0.00977 -0.01150 0.01595
Y14 -0.00644 -0.00142 0.00559
Y15 0.00809 -0.00570 0.00612
Y16 0.00103 0.00168 0.00099
Y17 0.02178 0.02112 -0.05600
Y18 -0.00139 0.00777 0.01174
Y19 0.00115 -0.00203 -0.00142
Y20 -0.00572 0.00087 -0.00618
Y21 -0.00034 -0.00130 0.00000
Y22 0.00295 0.00038 0.00037
Y23 -0.00062 0.00310 -0.00083
Y24 0.00639 0.00117 0.00462
Sn1 -0.00069 0.00033 -0.00076
Sn2 -0.00971 0.00970 0.00447
Sn3 0.00142 -0.00103 -0.00007
Sn4 -0.00050 0.00147 0.00075
Sn5 0.00059 -0.00063 0.00082
Sn6 -0.00032 -0.01708 0.00866
Sn7 -0.00281 -0.00239 0.00461
Sn8 0.00094 -0.00114 -0.00007

Y17 moved by 0.00590 0.00310 -0.01344
Zn1 0.00168 -0.00007 -0.00096
Zn2 -0.00176 0.00040 0.00026
Y1 -0.00153 0.00016 -0.00062
Y2 0.00231 -0.00053 0.00036
Y3 -0.00033 0.00048 -0.00046
Y4 0.00142 -0.00045 -0.00230
Y5 0.00104 0.00192 0.00002
Y6 0.00071 0.00189 -0.00077
Y7 -0.00102 -0.00174 -0.00051
Y8 0.00303 -0.00214 0.00022
Y9 -0.00043 0.00089 0.00187
Y10 -0.00310 -0.00244 -0.00175
Y11 -0.00127 0.00171 0.00090
Y12 0.00119 -0.00069 -0.00021
Y13 0.00837 0.00890 -0.01341
Y14 0.00834 -0.00031 -0.00496
Y15 -0.00044 0.00525 -0.00548
Y16 -0.00043 -0.00101 -0.00105
Y17 -0.02217 -0.02222 0.05483
Y18 -0.00135 -0.00483 -0.00836
Y19 0.00156 -0.00099 -0.00206
Y20 -0.00195 -0.00038 0.00560
Y21 -0.00171 0.00303 -0.00042
Y22 0.00153 0.00255 0.00223
Y23 0.00134 0.00013 -0.00137
Y24 -0.00595 0.00033 -0.00387
Sn1 -0.00076 0.00033 -0.00129
Sn2 0.00583 -0.00864 -0.00417
Sn3 0.00229 0.00015 -0.00025
Sn4 -0.00106 0.00201 0.00120
Sn5 0.00084 -0.00002 0.00125
Sn6 0.00065 0.01713 -0.01541
Sn7 0.00252 0.00150 0.00276
Sn8 0.00061 -0.00231 -0.00185

Y18 moved by 0.01500 -0.00001 0.00001
Zn1 0.00210 -0.00122 -0.00048
Zn2 0.02528 -0.00915 -0.00414
Y1 -0.00105 0.00089 -0.00270
Y2 0.00118 -0.00090 0.00185
Y3 -0.00093 -0.00078 0.00035
Y4 0.00141 -0.00346 -0.00061
Y5 -0.00002 0.00187 0.00020
Y6 -0.00034 0.00169 -0.00075
Y7 0.00511 -0.00627 0.00468
Y8 0.00295 -0.00155 -0.00109
Y9 0.00042 0.00208 0.00152
Y10 -0.00218 -0.00121 -0.00060
Y11 0.00840 0.01384 0.00579
Y12 0.00545 -0.00649 -0.00172
Y13 0.00141 0.00570 0.00276
Y14 0.00143 0.00000 -0.00150
Y15 0.00336 0.00111 0.00076
Y16 0.00016 -0.00085 -0.00036
Y17 -0.00157 -0.00230 -0.00144
Y18 -0.08195 0.00995 -0.00411
Y19 0.00200 -0.00178 -0.00064
Y20 -0.00443 -0.00584 0.00413
Y21 -0.00076 0.00051 -0.00134
Y22 0.02434 -0.00085 0.00037
Y23 0.00108 0.00114 -0.00183
Y24 0.00040 0.00069 0.00024
Sn1 0.00105 0.00000 -0.00269
Sn2 -0.00188 0.00101 0.00051
Sn3 0.00177 -0.00015 -0.00011
Sn4 0.00066 0.00385 0.00001
Sn5 0.00333 -0.00213 0.00242
Sn6 -0.00055 0.00134 -0.00394
Sn7 -0.00042 -0.00047 0.00413
Sn8 0.00283 -0.00027 0.00032

Y18 moved by -0.01500 0.00001 -0.00001
Zn1 0.00132 0.00004 0.00067
Zn2 -0.03029 0.01101 0.00414
Y1 -0.00221 0.00090 0.00164
Y2 0.00208 -0.00088 -0.00077
Y3 0.00034 0.00009 -0.00031
Y4 0.00090 0.00121 -0.00039
Y5 -0.00225 0.00033 0.00074
Y6 0.00208 0.00113 -0.00218
Y7 -0.00556 0.00356 -0.00629
Y8 -0.00374 -0.00174 0.00343
Y9 0.00003 0.00056 0.00023
Y10 -0.00236 -0.00169 -0.00200
Y11 -0.01182 -0.01300 -0.00547
Y12 -0.00224 0.00532 0.00121
Y13 -0.00307 -0.00854 0.00020
Y14 0.00067 -0.00173 0.00194
Y15 0.00432 -0.00158 -0.00014
Y16 0.00048 0.00150 0.00028
Y17 0.00108 0.00073 0.00047
Y18 0.08032 -0.00696 0.00731
Y19 0.00070 -0.00125 -0.00283
Y20 -0.00328 0.00622 -0.00465
Y21 -0.00135 0.00120 0.00090
Y22 -0.01899 0.00380 0.00224
Y23 -0.00036 0.00206 -0.00036
Y24 0.00007 0.00080 0.00057
Sn1 -0.00249 0.00066 0.00059
Sn2 -0.00183 -0.00015 -0.00017
Sn3 0.00195 -0.00072 -0.00021
Sn4 -0.00220 -0.00029 0.00186
Sn5 -0.00192 0.00143 -0.00032
Sn6 0.00080 -0.00046 -0.00340
Sn7 0.00015 -0.00042 0.00322
Sn8 -0.00132 -0.00316 -0.00216

Y18 moved by -0.00285 0.01473 -0.00001
Zn1 0.00152 0.00027 -0.00040
Zn2 -0.02088 0.00661 0.00165
Y1 -0.00173 0.00087 0.00043
Y2 0.00221 -0.00156 -0.00044
Y3 0.00040 -0.00074 -0.00035
Y4 -0.00095 0.00032 0.00002
Y5 -0.00238 0.00178 0.00080
Y6 0.00069 0.00177 -0.00210
Y7 -0.00675 0.00179 -0.00683
Y8 0.00120 -0.00077 -0.00041
Y9 0.00000 0.00174 0.00081
Y10 -0.00289 -0.00291 -0.00138
Y11 0.00898 0.00192 0.00311
Y12 -0.01142 0.01375 0.00588
Y13 0.00298 0.00976 0.00102
Y14 0.00085 -0.00059 0.00044
Y15 0.00659 -0.00229 -0.00005
Y16 0.00024 0.00314 0.00038
Y17 0.00020 0.00594 0.00828
Y18 0.02239 -0.08020 0.00240
Y19 0.00097 0.00083 -0.00083
Y20 -0.00840 0.01577 -0.01033
Y21 -0.00194 0.00063 0.00023
Y22 0.00298 0.00274 0.00138
Y23 -0.00002 0.00291 -0.00105
Y24 0.00097 -0.00023 -0.00003
Sn1 -0.00079 0.00051 -0.00030
Sn2 -0.00235 0.00069 -0.00017
Sn3 0.00249 -0.00066 -0.00149
Sn4 0.00356 0.01523 -0.00662
Sn5 -0.00069 0.00040 0.00005
Sn6 -0.00021 -0.00044 -0.00363
Sn7 0.00031 0.00026 0.00433
Sn8 0.00188 0.00077 0.00521

Y18 moved by 0.00285 -0.01473 0.00001
Zn1 0.00189 -0.00143 0.00056
Zn2 0.01702 -0.00538 -0.00177
Y1 -0.00154 0.00093 -0.00146
Y2 0.00104 -0.00022 0.00149
Y3 -0.00099 0.00010 0.00041
Y4 0.00322 -0.00252 -0.00096
Y5 0.00012 0.00040 0.00014
Y6 0.00106 0.00105 -0.00084
Y7 0.00634 -0.00435 0.00515
Y8 -0.00185 -0.00237 0.00258
Y9 0.00045 0.00090 0.00093
Y10 -0.00163 0.00001 -0.00118
Y11 -0.01233 -0.00072 -0.00271
Y12 0.01487 -0.01518 -0.00662
Y13 -0.00447 -0.01230 0.00195
Y14 0.00123 -0.00117 -0.00002
Y15 0.00112 0.00178 0.00069
Y16 0.00040 -0.00248 -0.00044
Y17 -0.00069 -0.00742 -0.00899
Y18 -0.02494 0.08373 0.00110
Y19 0.00174 -0.00385 -0.00266
Y20 0.00059 -0.01512 0.00944
Y21 -0.00010 0.00110 -0.00066
Y22 0.00158 0.00015 0.00124
Y23 0.00075 0.00028 -0.00115
Y24 -0.00048 0.00172 0.00084
Sn1 -0.00065 0.00016 -0.00177
Sn2 -0.00138 0.00018 0.00052
Sn3 0.00124 -0.00022 0.00117
Sn4 -0.00527 -0.01260 0.00891
Sn5 0.00212 -0.00105 0.00203
Sn6 0.00047 0.00129 -0.00371
Sn7 -0.00058 -0.00112 0.00305
Sn8 -0.00035 -0.00430 -0.00726

Y18 moved by -0.00590 -0.00310 0.01344
Zn1 0.00089 -0.00033 0.00076
Zn2 -0.01277 0.00460 0.00203
Y1 -0.00204 0.00192 0.00073
Y2 0.00208 -0.00093 -0.00061
Y3 -0.00202 0.00057 -0.00238
Y4 -0.00031 0.00005 0.00031
Y5 -0.00103 0.00062 0.00068
Y6 0.00199 0.00088 -0.00068
Y7 0.00500 -0.00304 0.00711
Y8 -0.00204 -0.00169 0.00509
Y9 -0.00073 0.00071 0.00114
Y10 -0.00280 -0.00184 -0.00167
Y11 -0.00202 -0.00174 -0.00439
Y12 -0.00072 0.00282 -0.00050
Y13 -0.00221 -0.00560 0.00176
Y14 0.00166 -0.00178 0.00214
Y15 0.00452 -0.00027 0.00010
Y16 0.00043 0.00047 0.00070
Y17 -0.00092 0.00622 0.00954
Y18 0.02392 0.01479 -0.05161
Y19 0.00213 -0.00087 -0.00342
Y20 0.00137 -0.01384 0.00829
Y21 -0.00140 0.00165 0.00009
Y22 -0.00792 0.00259 0.00365
Y23 0.00063 0.00202 0.00069
Y24 -0.00086 0.00032 0.00034
Sn1 -0.00214 0.00087 -0.00010
Sn2 -0.00232 -0.00035 -0.00025
Sn3 0.00162 -0.00046 0.00172
Sn4 -0.00494 -0.01033 0.00632
Sn5 0.00043 -0.00067 0.00095
Sn6 0.00049 -0.00046 -0.00213
Sn7 0.00063 0.00025 0.00371
Sn8 0.00139 0.00286 0.00989

Y18 moved by 0.00590 0.00310 -0.01344
Zn1 0.00252 -0.00087 -0.00059
Zn2 0.00921 -0.00333 -0.00226
Y1 -0.00122 -0.00014 -0.00181
Y2 0.00119 -0.00084 0.00165
Y3 0.00143 -0.00120 0.00245
Y4 0.00278 -0.00226 -0.00156
Y5 -0.00127 0.00157 0.00023
Y6 -0.00027 0.00196 -0.00223
Y7 -0.00537 0.00037 -0.00875
Y8 0.00105 -0.00163 -0.00259
Y9 0.00121 0.00193 0.00063
Y10 -0.00170 -0.00104 -0.00093
Y11 -0.00117 0.00294 0.00487
Y12 0.00393 -0.00379 0.00009
Y13 0.00051 0.00276 0.00123
Y14 0.00043 0.00005 -0.00170
Y15 0.00317 -0.00021 0.00056
Y16 0.00019 0.00015 -0.00077
Y17 0.00042 -0.00749 -0.01025
Y18 -0.02629 -0.01153 0.05503
Y19 0.00057 -0.00217 -0.00005
Y20 -0.00930 0.01443 -0.00889
Y21 -0.00065 0.00009 -0.00053
Y22 0.01256 0.00031 -0.00098
Y23 0.00007 0.00119 -0.00290
Y24 0.00133 0.00117 0.00044
Sn1 0.00071 -0.00021 -0.00198
Sn2 -0.00140 0.00121 0.00059
Sn3 0.00210 -0.00040 -0.00208
Sn4 0.00333 0.01341 -0.00431
Sn5 0.00097 -0.00001 0.00113
Sn6 -0.00021 0.00132 -0.00527
Sn7 -0.00090 -0.00113 0.00364
Sn8 0.00008 -0.00661 -0.01210

Sn1 moved by 0.01500 -0.00001 0.00001
Zn1 0.00229 0.00078 -0.00040
Zn2 -0.00077 0.00112 0.00056
Y1 0.00068 0.00111 -0.00035
Y2 0.00032 -0.00146 0.00175
Y3 0.01619 0.01269 -0.00515
Y4 0.01623 -0.01637 0.00331
Y5 -0.00084 0.00092 0.00108
Y6 0.00033 0.00135 -0.00167
Y7 0.00049 -0.00123 -0.00128
Y8 -0.00038 -0.00125 0.00207
Y9 0.01394 -0.00697 -0.00658
Y10 -0.00141 -0.00544 0.00130
Y11 0.01760 -0.00050 0.01737
Y12 0.01874 0.00662 -0.01587
Y13 -0.00046 -0.00174 0.00147
Y14 0.00060 -0.00056 0.00045
Y15 0.00398 -0.00047 -0.00001
Y16 0.00056 0.00059 -0.00045
Y17 -0.00048 -0.00078 -0.00049
Y18 0.00042 0.00178 0.00099
Y19 0.00397 -0.00244 -0.00108
Y20 -0.00318 0.00046 -0.00072
Y21 -0.00099 0.00125 0.00022
Y22 0.00482 -0.00077 -0.00097
Y23 0.01215 0.00876 0.00352
Y24 0.00035 0.00129 0.00045
Sn1 -0.11124 0.00376 -0.00120
Sn2 -0.00230 0.00030 -0.00046
Sn3 0.00247 -0.00042 0.00006
Sn4 0.00081 0.00128 0.00095
Sn5 0.00006 -0.00033 0.00110
Sn6 -0.00021 -0.00039 -0.00294
Sn7 0.00021 -0.00027 0.00382
Sn8 0.00503 -0.00268 -0.00086

Sn1 moved by -0.01500 0.00001 -0.00001
Zn1 0.00112 -0.00198 0.00056
Zn2 -0.00264 0.00009 -0.00074
Y1 -0.00394 0.00068 -0.00068
Y2 0.00298 -0.00033 -0.00062
Y3 -0.01639 -0.01274 0.00500
Y4 -0.01445 0.01491 -0.00442
Y5 -0.00143 0.00130 -0.00014
Y6 0.00143 0.00151 -0.00128
Y7 -0.00094 -0.00138 -0.00050
Y8 -0.00034 -0.00195 0.00015
Y9 -0.01301 0.00916 0.00792
Y10 -0.00316 0.00256 -0.00395
Y11 -0.02024 0.00156 -0.01610
Y12 -0.01599 -0.00807 0.01615
Y13 -0.00129 -0.00109 0.00148
Y14 0.00147 -0.00120 -0.00004
Y15 0.00375 -0.00003 0.00065
Y16 0.00005 0.00006 0.00040
Y17 0.00001 -0.00071 -0.00034
Y18 -0.00311 0.00124 0.00249
Y19 -0.00129 -0.00059 -0.00237
Y20 -0.00453 0.00002 0.00008
Y21 -0.00110 0.00045 -0.00065
Y22 -0.00029 0.00367 0.00349
Y23 -0.01177 -0.00597 -0.00604
Y24 0.00012 0.00018 0.00037
Sn1 0.10965 -0.00318 -0.00134
Sn2 -0.00142 0.00059 0.00083
Sn3 0.00125 -0.00044 -0.00040
Sn4 -0.00236 0.00218 0.00100
Sn5 0.00137 -0.00033 0.00096
Sn6 0.00047 0.00125 -0.00440
Sn7 -0.00047 -0.00061 0.00354
Sn8 -0.00349 -0.00079 -0.00107

Sn1 moved by -0.00285 0.01473 -0.00001
Zn1 0.00355 0.00080 -0.00042
Zn2 -0.00135 0.00102 0.00046
Y1 -0.00225 0.00018 -0.00074
Y2 0.00125 -0.00032 -0.00561
Y3 0.01079 0.00998 -0.00550
Y4 -0.02083 0.01971 -0.00731
Y5 -0.00145 0.00113 -0.00048
Y6 -0.00025 0.00283 -0.00100
Y7 -0.00087 -0.00080 -0.00019
Y8 0.00021 -0.00107 0.00057
Y9 -0.01102 0.00957 0.00891
Y10 -0.00439 0.01083 -0.00859
Y11 -0.00512 0.00091 -0.00327
Y12 0.00563 0.00164 -0.00433
Y13 -0.00052 -0.00091 0.00071
Y14 0.00175 0.00087 0.00078
Y15 0.00415 0.00007 0.00023
Y16 0.00048 0.00022 0.00037
Y17 0.00006 -0.00057 -0.00025
Y18 -0.00200 0.00157 0.00235
Y19 -0.00089 -0.00095 -0.00289
Y20 -0.00442 -0.00068 0.00006
Y21 -0.00077 0.00072 0.00020
Y22 -0.00030 0.00520 0.00852
Y23 0.00387 0.00527 0.00169
Y24 0.00018 0.00073 0.00008
Sn1 0.02375 -0.07270 0.01693
Sn2 -0.00188 0.00166 0.00276
Sn3 0.00169 -0.00029 -0.00114
Sn4 -0.00086 0.00200 0.00037
Sn5 0.00084 0.00011 -0.00082
Sn6 0.00034 0.00348 -0.00602
Sn7 -0.00004 -0.00035 0.00462
Sn8 0.00067 -0.00184 -0.00105

Sn1 moved by 0.00285 -0.01473 0.00001
Zn1 -0.00016 -0.00200 0.00060
Zn2 -0.00205 0.00016 -0.00064
Y1 -0.00102 0.00159 -0.00027
Y2 0.00204 -0.00152 0.00668
Y3 -0.01099 -0.01038 0.00543
Y4 0.02204 -0.02103 0.00608
Y5 -0.00080 0.00109 0.00143
Y6 0.00198 -0.00008 -0.00196
Y7 0.00039 -0.00183 -0.00158
Y8 -0.00091 -0.00214 0.00166
Y9 0.01194 -0.00717 -0.00748
Y10 0.00001 -0.01458 0.00650
Y11 0.00177 0.00029 0.00367
Y12 -0.00229 -0.00267 0.00381
Y13 -0.00122 -0.00192 0.00224
Y14 0.00036 -0.00256 -0.00035
Y15 0.00357 -0.00056 0.00041
Y16 0.00010 0.00043 -0.00040
Y17 -0.00053 -0.00090 -0.00056
Y18 -0.00068 0.00145 0.00112
Y19 0.00359 -0.00207 -0.00057
Y20 -0.00329 0.00118 -0.00071
Y21 -0.00131 0.00102 -0.00063
Y22 0.00480 -0.00217 -0.00563
Y23 -0.00333 -0.00214 -0.00403
Y24 0.00029 0.00075 0.00075
Sn1 -0.02494 0.07318 -0.01881
Sn2 -0.00185 -0.00079 -0.00247
Sn3 0.00203 -0.00058 0.00080
Sn4 -0.00069 0.00147 0.00157
Sn5 0.00059 -0.00078 0.00287
Sn6 -0.00009 -0.00257 -0.00138
Sn7 -0.00022 -0.00052 0.00273
Sn8 0.00088 -0.00165 -0.00087

Sn1 moved by -0.00590 -0.00310 0.01344
Zn1 0.00010 -0.00210 0.00045
Zn2 -0.00101 0.00098 0.00019
Y1 -0.00191 0.00026 0.00034
Y2 0.00321 -0.00666 0.02786
Y3 -0.01358 -0.01194 0.00618
Y4 0.00110 -0.00260 0.00011
Y5 -0.00167 0.00240 0.00106
Y6 0.00162 0.00111 -0.00240
Y7 -0.00060 -0.00240 0.00004
Y8 -0.00072 -0.00245 0.00192
Y9 -0.01002 0.00856 0.00779
Y10 -0.00116 -0.00938 0.00284
Y11 0.00822 -0.00120 0.00842
Y12 -0.02210 -0.00962 0.02035
Y13 -0.00124 -0.00143 0.00190
Y14 0.00093 -0.00071 -0.00039
Y15 0.00331 -0.00071 0.00069
Y16 0.00059 0.00138 0.00137
Y17 0.00048 -0.00157 -0.00004
Y18 -0.00344 0.00176 0.00230
Y19 0.00189 -0.00190 -0.00148
Y20 -0.00341 0.00030 0.00004
Y21 -0.00154 0.00074 0.00010
Y22 0.00005 0.00792 0.01081
Y23 -0.00021 0.00132 0.00057
Y24 0.00026 0.00088 0.00037
Sn1 0.04229 0.03046 -0.10734
Sn2 -0.00148 0.00168 0.00334
Sn3 0.00167 -0.00056 -0.00014
Sn4 -0.00142 0.00124 0.00427
Sn5 0.00104 -0.00211 0.00721
Sn6 0.00030 -0.00186 -0.00232
Sn7 -0.00056 -0.00051 0.00405
Sn8 -0.00097 -0.00128 -0.00045

Sn1 moved by 0.00590 0.00310 -0.01344
Zn1 0.00334 0.00090 -0.00029
Zn2 -0.00239 0.00023 -0.00037
Y1 -0.00136 0.00152 -0.00136
Y2 -0.00015 0.00519 -0.02843
Y3 0.01340 0.01180 -0.00613
Y4 0.00135 0.00024 -0.00099
Y5 -0.00060 -0.00016 -0.00013
Y6 0.00015 0.00176 -0.00054
Y7 0.00017 -0.00023 -0.00183
Y8 0.00001 -0.00077 0.00028
Y9 0.01080 -0.00626 -0.00621
Y10 -0.00328 0.00618 -0.00540
Y11 -0.01137 0.00232 -0.00793
Y12 0.02409 0.00799 -0.01976
Y13 -0.00052 -0.00139 0.00106
Y14 0.00116 -0.00105 0.00082
Y15 0.00440 0.00022 -0.00003
Y16 0.00003 -0.00073 -0.00145
Y17 -0.00094 0.00010 -0.00078
Y18 0.00075 0.00126 0.00115
Y19 0.00077 -0.00112 -0.00200
Y20 -0.00432 0.00018 -0.00070
Y21 -0.00056 0.00099 -0.00056
Y22 0.00444 -0.00465 -0.00782
Y23 0.00104 0.00196 -0.00273
Y24 0.00021 0.00061 0.00046
Sn1 -0.04349 -0.02977 0.10545
Sn2 -0.00224 -0.00083 -0.00299
Sn3 0.00205 -0.00031 -0.00018
Sn4 -0.00015 0.00223 -0.00234
Sn5 0.00040 0.00141 -0.00505
Sn6 -0.00004 0.00276 -0.00505
Sn7 0.00030 -0.00037 0.00331
Sn8 0.00254 -0.00219 -0.00150

Sn2 moved by 0.01500 -0.00001 0.00001
Zn1 0.00129 -0.00007 -0.00034
Zn2 -0.00168 0.00076 0.00026
Y1 0.00016 0.00061 -0.00059
Y2 0.00297 -0.00183 0.00057
Y3 0.00037 0.00025 0.00029
Y4 0.00161 -0.00169 -0.00042
Y5 0.00383 -0.00156 0.00472
Y6 0.00039 0.00102 -0.00162
Y7 0.00097 -0.00097 -0.00047
Y8 -0.00071 -0.00162 0.00084
Y9 0.01162 0.00415 0.00918
Y10 -0.00237 -0.00142 -0.00117
Y11 -0.00151 0.00074 0.00074
Y12 0.00158 -0.00061 -0.00042
Y13 0.00152 -0.00150 0.00148
Y14 0.00263 0.00005 0.00027
Y15 0.00522 -0.00119 -0.00359
Y16 0.00596 0.00386 -0.00357
Y17 0.01420 -0.01312 -0.00575
Y18 -0.00136 0.00101 0.00109
Y19 0.00126 -0.00089 -0.00189
Y20 -0.00364 0.00034 -0.00021
Y21 0.01201 0.01282 0.00554
Y22 0.00212 0.00167 0.00163
Y23 0.01292 -0.00191 -0.01288
Y24 0.00142 0.00075 0.00045
Sn1 -0.00115 0.00023 -0.00084
Sn2 -0.07862 0.00105 0.00711
Sn3 0.00121 -0.00050 -0.00090
Sn4 -0.00088 0.00225 0.00031
Sn5 0.00132 -0.00038 0.00108
Sn6 -0.00022 0.00038 -0.00364
Sn7 0.00465 -0.00065 0.00323
Sn8 0.00092 -0.00204 -0.00047

Sn2 moved by -0.01500 0.00001 -0.00001
Zn1 0.00210 -0.00114 0.00052
Zn2 -0.00172 0.00044 -0.00043
Y1 -0.00342 0.00118 -0.00043
Y2 0.00034 -0.00013 0.00044
Y3 -0.00097 -0.00088 -0.00024
Y4 0.00067 -0.00053 -0.00053
Y5 -0.00634 0.00401 -0.00406
Y6 0.00136 0.00182 -0.00132
Y7 -0.00143 -0.00166 -0.00130
Y8 0.00000 -0.00155 0.00140
Y9 -0.01075 -0.00133 -0.00690
Y10 -0.00214 -0.00149 -0.00146
Y11 -0.00181 0.00038 -0.00028
Y12 0.00173 -0.00048 -0.00002
Y13 -0.00325 -0.00135 0.00145
Y14 -0.00052 -0.00166 0.00007
Y15 0.00240 0.00072 0.00440
Y16 -0.00503 -0.00292 0.00323
Y17 -0.01422 0.01105 0.00468
Y18 -0.00131 0.00202 0.00237
Y19 0.00144 -0.00213 -0.00157
Y20 -0.00407 0.00015 -0.00042
Y21 -0.01454 -0.01169 -0.00626
Y22 0.00240 0.00122 0.00098
Y23 -0.01265 0.00530 0.01127
Y24 -0.00095 0.00072 0.00038
Sn1 -0.00027 0.00043 -0.00126
Sn2 0.07485 0.00013 -0.00687
Sn3 0.00248 -0.00038 0.00058
Sn4 -0.00068 0.00119 0.00164
Sn5 0.00010 -0.00028 0.00099
Sn6 0.00049 0.00048 -0.00371
Sn7 -0.00492 -0.00024 0.00412
Sn8 0.00064 -0.00142 -0.00147

Sn2 moved by -0.00285 0.01473 -0.00001
Zn1 0.00194 -0.00043 -0.00015
Zn2 -0.00219 0.00129 0.00086
Y1 -0.00254 0.00290 -0.00007
Y2 0.00163 0.02268 0.00489
Y3 0.00029 -0.00008 0.00008
Y4 0.00094 -0.00066 0.00021
Y5 -0.00522 0.00525 -0.00315
Y6 0.00070 0.00163 -0.00157
Y7 -0.00045 -0.00050 -0.00131
Y8 -0.00032 0.00047 0.00125
Y9 0.00129 0.00409 0.00234
Y10 -0.00274 -0.00228 -0.00189
Y11 -0.00130 0.00084 0.00041
Y12 0.00130 -0.00013 0.00051
Y13 -0.00142 -0.00191 0.00201
Y14 0.00031 0.00811 -0.01041
Y15 0.00399 0.00132 0.00434
Y16 0.00225 0.00390 -0.00171
Y17 -0.01645 0.01282 0.00702
Y18 -0.00077 0.00199 0.00133
Y19 0.00164 -0.00180 -0.00165
Y20 -0.00423 -0.00028 -0.00013
Y21 0.00966 0.00992 0.00433
Y22 0.00193 0.00139 0.00145
Y23 -0.00569 0.00509 0.00507
Y24 0.00079 0.00067 0.00008
Sn1 -0.00077 0.00155 0.00051
Sn2 0.01306 -0.08332 -0.01338
Sn3 0.00191 0.00057 -0.00023
Sn4 -0.00019 0.00489 -0.00144
Sn5 0.00062 -0.00018 0.00093
Sn6 0.00002 0.00282 -0.00339
Sn7 -0.00060 -0.00108 0.00402
Sn8 0.00062 -0.00156 -0.00113

Sn2 moved by 0.00285 -0.01473 0.00001
Zn1 0.00146 -0.00077 0.00033
Zn2 -0.00122 -0.00008 -0.00105
Y1 -0.00074 -0.00113 -0.00095
Y2 0.00167 -0.02299 -0.00354
Y3 -0.00090 -0.00055 -0.00004
Y4 0.00134 -0.00156 -0.00115
Y5 0.00270 -0.00291 0.00388
Y6 0.00105 0.00120 -0.00137
Y7 -0.00001 -0.00212 -0.00047
Y8 -0.00038 -0.00366 0.00098
Y9 -0.00087 -0.00151 -0.00058
Y10 -0.00178 -0.00063 -0.00071
Y11 -0.00202 0.00025 0.00004
Y12 0.00200 -0.00098 -0.00095
Y13 -0.00036 -0.00093 0.00094
Y14 0.00175 -0.01023 0.01133
Y15 0.00374 -0.00175 -0.00366
Y16 -0.00156 -0.00321 0.00159
Y17 0.01674 -0.01490 -0.00817
Y18 -0.00192 0.00107 0.00213
Y19 0.00105 -0.00123 -0.00182
Y20 -0.00350 0.00077 -0.00050
Y21 -0.01210 -0.00840 -0.00491
Y22 0.00260 0.00153 0.00118
Y23 0.00635 -0.00196 -0.00722
Y24 -0.00032 0.00081 0.00073
Sn1 -0.00066 -0.00089 -0.00259
Sn2 -0.01693 0.08379 0.01355
Sn3 0.00178 -0.00147 -0.00010
Sn4 -0.00137 -0.00139 0.00336
Sn5 0.00082 -0.00049 0.00115
Sn6 0.00025 -0.00196 -0.00395
Sn7 0.00035 0.00021 0.00336
Sn8 0.00095 -0.00191 -0.00081

Sn2 moved by -0.00590 -0.00310 0.01344
Zn1 0.00186 -0.00124 0.00161
Zn2 -0.00126 0.00130 0.00072
Y1 -0.00239 0.00090 -0.00100
Y2 0.00083 -0.00181 -0.00101
Y3 -0.00057 -0.00028 0.00003
Y4 0.00138 -0.00155 -0.00026
Y5 -0.00115 -0.00019 0.00269
Y6 0.00227 0.00240 0.00011
Y7 -0.00029 -0.00160 -0.00073
Y8 -0.00050 -0.00138 0.00170
Y9 0.00373 0.00227 0.00396
Y10 -0.00238 -0.00136 0.00028
Y11 -0.00253 0.00057 -0.00059
Y12 0.00311 -0.00024 -0.00143
Y13 -0.00381 -0.00010 0.00216
Y14 0.00098 -0.01317 0.00857
Y15 0.00305 0.00353 0.02171
Y16 -0.00543 -0.00422 0.00550
Y17 -0.00861 0.00683 0.00331
Y18 -0.00115 0.00139 0.00175
Y19 0.00137 -0.00293 -0.00004
Y20 -0.00492 0.00069 0.00048
Y21 -0.00373 -0.00152 -0.00044
Y22 0.00181 0.00158 0.00161
Y23 -0.01493 0.00636 0.01392
Y24 -0.00115 -0.00020 0.00002
Sn1 -0.00109 0.00241 0.00198
Sn2 0.03465 0.00685 -0.07215
Sn3 0.00144 -0.00082 0.00043
Sn4 -0.00111 -0.00200 0.00358
Sn5 0.00068 -0.00119 0.00095
Sn6 0.00105 -0.00028 -0.00318
Sn7 -0.00180 -0.00020 0.00442
Sn8 0.00057 -0.00080 -0.00066

Sn2 moved by 0.00590 0.00310 -0.01344
Zn1 0.00154 0.00005 -0.00141
Zn2 -0.00215 -0.00012 -0.00089
Y1 -0.00088 0.00090 -0.00001
Y2 0.00245 -0.00009 0.00205
Y3 -0.00005 -0.00036 0.00001
Y4 0.00089 -0.00068 -0.00067
Y5 -0.00117 0.00246 -0.00176
Y6 -0.00052 0.00043 -0.00305
Y7 -0.00017 -0.00100 -0.00104
Y8 -0.00021 -0.00181 0.00052
Y9 -0.00325 0.00037 -0.00217
Y10 -0.00216 -0.00156 -0.00295
Y11 -0.00079 0.00053 0.00104
Y12 0.00020 -0.00085 0.00100
Y13 0.00211 -0.00276 0.00076
Y14 0.00116 0.01085 -0.00771
Y15 0.00467 -0.00428 -0.02231
Y16 0.00651 0.00522 -0.00588
Y17 0.00821 -0.00845 -0.00407
Y18 -0.00154 0.00165 0.00172
Y19 0.00133 -0.00010 -0.00344
Y20 -0.00281 -0.00019 -0.00110
Y21 0.00170 0.00328 -0.00001
Y22 0.00271 0.00133 0.00100
Y23 0.01481 -0.00283 -0.01539
Y24 0.00162 0.00166 0.00082
Sn1 -0.00034 -0.00172 -0.00405
Sn2 -0.03818 -0.00570 0.07285
Sn3 0.00225 -0.00006 -0.00077
Sn4 -0.00044 0.00550 -0.00168
Sn5 0.00075 0.00052 0.00112
Sn6 -0.00077 0.00114 -0.00418
Sn7 0.00152 -0.00067 0.00292
Sn8 0.00098 -0.00266 -0.00127

Sn4 moved by 0.01500 -0.00001 0.00001
Zn1 0.00245 -0.00153 -0.00072
Zn2 -0.00134 -0.00077 0.00036
Y1 0.00083 0.00060 -0.00087
Y2 0.00053 -0.00068 -0.00097
Y3 0.00004 -0.00043 0.00053
Y4 0.00111 -0.00087 -0.00062
Y5 0.01420 0.01385 -0.00400
Y6 0.00082 0.00197 -0.00161
Y7 0.00860 0.00333 0.00382
Y8 0.00920 -0.00798 -0.00300
Y9 0.00056 0.00126 0.00124
Y10 -0.00053 -0.00136 -0.00076
Y11 0.01165 -0.00638 0.01263
Y12 0.02164 0.00181 -0.01812
Y13 -0.00086 -0.00177 0.00149
Y14 0.00097 -0.00081 0.00008
Y15 0.00424 0.00019 0.00066
Y16 0.01425 -0.00934 0.00472
Y17 -0.00096 -0.00144 -0.00057
Y18 0.00006 0.00623 -0.00110
Y19 0.00342 0.00003 0.00030
Y20 -0.00344 0.00067 -0.00001
Y21 -0.00081 0.00118 -0.00029
Y22 0.00430 0.00258 0.00061
Y23 0.00025 0.00111 -0.00195
Y24 0.00037 0.00063 0.00062
Sn1 0.00087 0.00055 -0.00101
Sn2 -0.00196 0.00102 -0.00012
Sn3 0.00200 -0.00058 -0.00037
Sn4 -0.09873 -0.00171 0.00893
Sn5 0.00496 0.00039 0.00111
Sn6 -0.00010 0.00045 -0.00328
Sn7 0.00079 -0.00045 0.00330
Sn8 0.00061 -0.00176 -0.00102

Sn4 moved by -0.01500 0.00001 -0.00001
Zn1 0.00094 0.00033 0.00089
Zn2 -0.00206 0.00197 -0.00053
Y1 -0.00410 0.00116 -0.00015
Y2 0.00278 -0.00107 0.00186
Y3 -0.00065 -0.00021 -0.00048
Y4 0.00117 -0.00134 -0.00033
Y5 -0.01705 -0.01233 0.00514
Y6 0.00093 0.00087 -0.00134
Y7 -0.00871 -0.00562 -0.00529
Y8 -0.01016 0.00515 0.00547
Y9 -0.00010 0.00135 0.00053
Y10 -0.00397 -0.00154 -0.00185
Y11 -0.01546 0.00781 -0.01277
Y12 -0.01762 -0.00280 0.01684
Y13 -0.00088 -0.00108 0.00145
Y14 0.00111 -0.00091 0.00035
Y15 0.00349 -0.00072 -0.00001
Y16 -0.01318 0.00945 -0.00454
Y17 0.00049 -0.00004 -0.00024
Y18 -0.00281 -0.00329 0.00465
Y19 -0.00072 -0.00306 -0.00369
Y20 -0.00427 -0.00018 -0.00064
Y21 -0.00128 0.00055 -0.00013
Y22 0.00020 0.00034 0.00199
Y23 0.00046 0.00209 -0.00028
Y24 0.00012 0.00087 0.00019
Sn1 -0.00230 0.00012 -0.00108
Sn2 -0.00176 -0.00013 0.00043
Sn3 0.00172 -0.00030 0.00003
Sn4 0.09699 0.00535 -0.00651
Sn5 -0.00356 -0.00105 0.00096
Sn6 0.00035 0.00042 -0.00410
Sn7 -0.00105 -0.00043 0.00406
Sn8 0.00094 -0.00171 -0.00087

Sn4 moved by -0.00285 0.01473 -0.00001
Zn1 0.00104 0.00002 0.00083
Zn2 -0.00319 0.00316 -0.00080
Y1 -0.00201 0.00044 -0.00060
Y2 0.00231 -0.00179 -0.00566
Y3 -0.00060 -0.00037 0.00067
Y4 0.00146 -0.00137 -0.00078
Y5 0.01048 0.01135 -0.00384
Y6 0.00055 0.00190 -0.00173
Y7 0.00338 0.00369 0.00231
Y8 -0.00662 0.00500 0.00581
Y9 0.00095 0.00181 0.00140
Y10 -0.00208 -0.00128 -0.00048
Y11 -0.01027 0.00558 -0.00827
Y12 0.00020 0.00002 0.00157
Y13 -0.00067 -0.00056 0.00239
Y14 0.00111 -0.00061 0.00072
Y15 0.00410 -0.00517 -0.00037
Y16 -0.01271 0.00995 -0.00514
Y17 0.00058 0.00166 0.00016
Y18 0.00051 0.01535 -0.00678
Y19 0.00235 0.00097 0.00428
Y20 -0.00476 -0.00001 -0.00036
Y21 -0.00206 0.00036 -0.00116
Y22 0.00405 0.00211 0.00086
Y23 -0.00087 0.00234 -0.00064
Y24 -0.00010 0.00095 0.00093
Sn1 -0.00146 0.00047 -0.00175
Sn2 -0.00132 0.00355 -0.00290
Sn3 0.00152 -0.00029 0.00079
Sn4 0.01437 -0.05924 0.01932
Sn5 -0.00102 -0.00074 0.00104
Sn6 0.00028 0.00174 -0.00188
Sn7 -0.00031 0.00004 0.00294
Sn8 0.00079 -0.00103 -0.00289

Sn4 moved by 0.00285 -0.01473 0.00001
Zn1 0.00237 -0.00123 -0.00067
Zn2 -0.00025 -0.00194 0.00063
Y1 -0.00126 0.00133 -0.00044
Y2 0.00095 0.00009 0.00664
Y3 -0.00002 -0.00026 -0.00063
Y4 0.00083 -0.00084 -0.00017
Y5 -0.01303 -0.00930 0.00483
Y6 0.00119 0.00093 -0.00123
Y7 -0.00369 -0.00627 -0.00398
Y8 0.00549 -0.00787 -0.00330
Y9 -0.00051 0.00082 0.00037
Y10 -0.00243 -0.00163 -0.00212
Y11 0.00675 -0.00449 0.00854
Y12 0.00299 -0.00115 -0.00189
Y13 -0.00107 -0.00229 0.00054
Y14 0.00098 -0.00113 -0.00029
Y15 0.00362 0.00471 0.00102
Y16 0.01392 -0.00975 0.00528
Y17 -0.00104 -0.00318 -0.00096
Y18 -0.00304 -0.01145 0.00977
Y19 0.00030 -0.00406 -0.00787
Y20 -0.00294 0.00049 -0.00029
Y21 -0.00002 0.00136 0.00073
Y22 0.00046 0.00079 0.00174
Y23 0.00161 0.00087 -0.00160
Y24 0.00057 0.00052 -0.00009
Sn1 0.00003 0.00019 -0.00034
Sn2 -0.00241 -0.00271 0.00326
Sn3 0.00218 -0.00058 -0.00112
Sn4 -0.01579 0.06220 -0.01736
Sn5 0.00245 0.00008 0.00102
Sn6 -0.00002 -0.00087 -0.00544
Sn7 0.00005 -0.00092 0.00441
Sn8 0.00077 -0.00245 0.00099

Sn4 moved by -0.00590 -0.00310 0.01344
Zn1 0.00030 0.00034 0.00110
Zn2 -0.00082 0.00015 -0.00019
Y1 -0.00327 0.00076 0.00106
Y2 0.00094 -0.00755 0.03776
Y3 -0.00081 0.00039 0.00100
Y4 0.00128 -0.00042 0.00055
Y5 -0.01288 -0.01021 0.00376
Y6 0.00121 0.00204 -0.00143
Y7 -0.00105 -0.00143 0.00073
Y8 -0.00798 0.00319 0.00603
Y9 0.00023 0.00038 0.00152
Y10 -0.00172 -0.00114 -0.00129
Y11 0.00565 -0.00203 0.00553
Y12 -0.02361 -0.00379 0.02094
Y13 -0.00128 -0.00176 0.00145
Y14 0.00119 -0.00150 0.00050
Y15 0.00338 0.00006 0.00056
Y16 0.00172 -0.00029 0.00136
Y17 -0.00043 0.00002 -0.00061
Y18 -0.00317 -0.01038 0.00796
Y19 0.00129 0.00306 0.00880
Y20 -0.00395 -0.00033 -0.00039
Y21 -0.00044 0.00136 0.00010
Y22 0.00019 0.00039 0.00189
Y23 0.00081 0.00111 -0.00002
Y24 -0.00039 0.00104 0.00088
Sn1 -0.00127 -0.00035 0.00227
Sn2 -0.00253 -0.00279 0.00277
Sn3 0.00232 -0.00046 0.00021
Sn4 0.04522 0.03413 -0.11387
Sn5 -0.00068 -0.00062 0.00155
Sn6 0.00032 0.00106 -0.00155
Sn7 -0.00054 -0.00080 0.00390
Sn8 0.00078 -0.00364 0.00516

Sn4 moved by 0.00590 0.00310 -0.01344
Zn1 0.00309 -0.00155 -0.00091
Zn2 -0.00257 0.00104 0.00003
Y1 -0.00002 0.00102 -0.00209
Y2 0.00242 0.00546 -0.03473
Y3 0.00021 -0.00103 -0.00093
Y4 0.00100 -0.00181 -0.00147
Y5 0.01022 0.01204 -0.00287
Y6 0.00055 0.00080 -0.00152
Y7 0.00047 -0.00126 -0.00252
Y8 0.00711 -0.00617 -0.00376
Y9 0.00023 0.00226 0.00026
Y10 -0.00279 -0.00177 -0.00132
Y11 -0.00913 0.00318 -0.00513
Y12 0.02835 0.00280 -0.02253
Y13 -0.00047 -0.00108 0.00150
Y14 0.00089 -0.00024 -0.00006
Y15 0.00434 -0.00060 0.00007
Y16 -0.00118 0.00098 -0.00145
Y17 -0.00006 -0.00147 -0.00021
Y18 0.00048 0.01389 -0.00457
Y19 0.00130 -0.00636 -0.01260
Y20 -0.00377 0.00081 -0.00025
Y21 -0.00164 0.00037 -0.00052
Y22 0.00431 0.00250 0.00072
Y23 -0.00009 0.00212 -0.00220
Y24 0.00085 0.00043 -0.00007
Sn1 -0.00016 0.00100 -0.00433
Sn2 -0.00120 0.00364 -0.00244
Sn3 0.00141 -0.00041 -0.00054
Sn4 -0.04726 -0.03053 0.11548
Sn5 0.00210 -0.00004 0.00052
Sn6 -0.00005 -0.00017 -0.00582
Sn7 0.00028 -0.00007 0.00347
Sn8 0.00077 0.00020 -0.00719

Sn6 moved by 0.01500 -0.00001 0.00001
Zn1 0.00208 -0.00025 -0.00008
Zn2 -0.00206 0.00010 0.00017
Y1 0.00074 0.00044 -0.00047
Y2 0.00320 0.00023 0.00082
Y3 0.01393 -0.01223 0.01020
Y4 0.01087 0.00562 -0.00786
Y5 -0.00061 0.00163 0.00039
Y6 0.00356 0.00244 0.00032
Y7 0.01186 -0.00455 -0.00922
Y8 0.01004 0.00163 0.01023
Y9 0.00020 0.00081 0.00027
Y10 -0.00272 -0.00185 -0.00247
Y11 -0.00132 0.00083 0.00040
Y12 0.00156 -0.00052 -0.00062
Y13 -0.00072 -0.00159 0.00132
Y14 0.01442 -0.01138 -0.00511
Y15 0.00421 -0.00033 -0.00038
Y16 0.00076 -0.00008 -0.00006
Y17 -0.00066 -0.00083 -0.00109
Y18 -0.00202 0.00104 0.00172
Y19 0.00106 -0.00112 -0.00091
Y20 -0.00163 0.00012 -0.00022
Y21 -0.00002 0.00052 -0.00011
Y22 0.00198 0.00132 0.00123
Y23 0.00089 0.00132 -0.00103
Y24 0.01314 0.01019 0.00522
Sn1 -0.00105 0.00050 -0.00097
Sn2 -0.00221 0.00026 0.00098
Sn3 0.00664 0.00000 0.00020
Sn4 -0.00100 0.00185 0.00111
Sn5 0.00106 -0.00017 0.00074
Sn6 -0.08707 0.00605 -0.00706
Sn7 -0.00082 -0.00024 0.00336
Sn8 0.00170 -0.00175 -0.00103

Sn6 moved by -0.01500 0.00001 -0.00001
Zn1 0.00133 -0.00094 0.00026
Zn2 -0.00134 0.00110 -0.00035
Y1 -0.00400 0.00134 -0.00056
Y2 0.00009 -0.00192 0.00021
Y3 -0.01406 0.01103 -0.00965
Y4 -0.00894 -0.00817 0.00733
Y5 -0.00166 0.00059 0.00056
Y6 -0.00184 0.00037 -0.00334
Y7 -0.01195 0.00174 0.00697
Y8 -0.01110 -0.00500 -0.00851
Y9 0.00025 0.00183 0.00150
Y10 -0.00180 -0.00107 -0.00013
Y11 -0.00199 0.00028 0.00004
Y12 0.00175 -0.00059 0.00016
Y13 -0.00103 -0.00125 0.00163
Y14 -0.01280 0.01025 0.00580
Y15 0.00352 -0.00016 0.00102
Y16 -0.00016 0.00070 0.00001
Y17 0.00017 -0.00076 0.00036
Y18 -0.00067 0.00199 0.00175
Y19 0.00163 -0.00192 -0.00255
Y20 -0.00608 0.00038 -0.00046
Y21 -0.00205 0.00120 -0.00034
Y22 0.00255 0.00159 0.00136
Y23 -0.00018 0.00188 -0.00120
Y24 -0.01221 -0.00817 -0.00420
Sn1 -0.00038 0.00019 -0.00113
Sn2 -0.00151 0.00063 -0.00066
Sn3 -0.00292 -0.00088 -0.00051
Sn4 -0.00055 0.00163 0.00084
Sn5 0.00037 -0.00049 0.00133
Sn6 0.08716 -0.00504 -0.00064
Sn7 0.00056 -0.00063 0.00399
Sn8 -0.00014 -0.00173 -0.00091

Sn6 moved by -0.00285 0.01473 -0.00001
Zn1 0.00181 -0.00053 0.00046
Zn2 -0.00156 0.00101 0.00006
Y1 -0.00179 0.00250 -0.00019
Y2 0.00141 0.00862 0.00193
Y3 -0.01302 0.01137 -0.00871
Y4 0.00603 0.00426 -0.00339
Y5 -0.00118 0.00117 0.00134
Y6 0.00016 0.00303 -0.00105
Y7 -0.00686 0.00236 0.00369
Y8 0.00154 -0.00059 0.00218
Y9 0.00027 0.00293 0.00106
Y10 -0.00163 -0.00034 -0.00040
Y11 -0.00139 0.00083 0.00062
Y12 0.00100 -0.00080 -0.00020
Y13 -0.00124 -0.00097 0.00149
Y14 -0.01379 0.01258 0.00764
Y15 0.00369 -0.00041 0.00034
Y16 -0.00012 0.00092 0.00053
Y17 0.00098 0.01313 -0.01573
Y18 -0.00033 0.00091 0.00098
Y19 0.00138 -0.00091 -0.00098
Y20 -0.00463 -0.00040 0.00043
Y21 -0.00177 0.00154 -0.00165
Y22 0.00190 0.00129 0.00091
Y23 0.00034 0.00216 -0.00149
Y24 0.00845 0.00920 0.00436
Sn1 -0.00145 0.00315 -0.00326
Sn2 -0.00185 0.00286 -0.00025
Sn3 0.00075 -0.00121 -0.00023
Sn4 -0.00073 0.00302 0.00191
Sn5 0.00082 -0.00024 0.00112
Sn6 0.02200 -0.08165 0.00441
Sn7 0.00020 0.00047 0.00332
Sn8 0.00060 -0.00126 -0.00125

Sn6 moved by 0.00285 -0.01473 0.00001
Zn1 0.00159 -0.00066 -0.00028
Zn2 -0.00184 0.00018 -0.00023
Y1 -0.00148 -0.00072 -0.00083
Y2 0.00179 -0.01124 -0.00112
Y3 0.01299 -0.01231 0.00921
Y4 -0.00385 -0.00647 0.00254
Y5 -0.00108 0.00104 -0.00040
Y6 0.00160 -0.00020 -0.00185
Y7 0.00653 -0.00497 -0.00559
Y8 -0.00221 -0.00259 0.00010
Y9 0.00019 -0.00033 0.00074
Y10 -0.00289 -0.00258 -0.00218
Y11 -0.00193 0.00026 -0.00018
Y12 0.00232 -0.00030 -0.00026
Y13 -0.00051 -0.00187 0.00147
Y14 0.01514 -0.01371 -0.00693
Y15 0.00404 -0.00009 0.00032
Y16 0.00072 -0.00030 -0.00058
Y17 -0.00141 -0.01408 0.01425
Y18 -0.00236 0.00212 0.00247
Y19 0.00132 -0.00212 -0.00248
Y20 -0.00311 0.00089 -0.00108
Y21 -0.00031 0.00019 0.00123
Y22 0.00262 0.00161 0.00169
Y23 0.00038 0.00104 -0.00074
Y24 -0.00774 -0.00755 -0.00348
Sn1 0.00003 -0.00252 0.00121
Sn2 -0.00189 -0.00197 0.00056
Sn3 0.00297 0.00033 -0.00012
Sn4 -0.00084 0.00044 0.00000
Sn5 0.00061 -0.00042 0.00096
Sn6 -0.02190 0.08248 -0.01177
Sn7 -0.00045 -0.00133 0.00403
Sn8 0.00097 -0.00222 -0.00068

Sn6 moved by -0.00590 -0.00310 0.01344
Zn1 0.00151 -0.00084 0.00058
Zn2 -0.00199 0.00037 0.00042
Y1 -0.00290 0.00101 -0.00121
Y2 0.00131 -0.00073 0.00076
Y3 0.00559 -0.00533 0.00452
Y4 -0.00997 -0.00996 0.00903
Y5 -0.00108 0.00114 0.00076
Y6 -0.00074 0.00199 0.00238
Y7 -0.01233 0.00260 0.00810
Y8 0.00358 0.00044 0.00598
Y9 -0.00021 0.00141 0.00152
Y10 -0.00224 -0.00084 -0.00061
Y11 -0.00309 0.00053 -0.00103
Y12 0.00258 -0.00074 -0.00064
Y13 -0.00208 -0.00097 0.00290
Y14 -0.00649 0.00524 0.00400
Y15 0.00423 -0.00054 0.00068
Y16 -0.00023 0.00001 -0.00024
Y17 -0.00128 -0.01643 0.01137
Y18 -0.00151 0.00184 0.00339
Y19 0.00188 -0.00115 -0.00189
Y20 -0.00312 0.00057 -0.00070
Y21 -0.00080 -0.00016 -0.00001
Y22 0.00306 0.00055 0.00334
Y23 0.00060 0.00167 -0.00085
Y24 -0.00328 -0.00138 0.00093
Sn1 0.00025 -0.00234 0.00061
Sn2 -0.00169 0.00028 0.00047
Sn3 -0.00039 -0.00024 0.00033
Sn4 -0.00033 0.00310 0.00339
Sn5 0.00067 0.00046 0.00177
Sn6 0.03056 0.02204 -0.06344
Sn7 -0.00017 -0.00108 0.00438
Sn8 0.00008 -0.00256 -0.00098

Sn6 moved by 0.00590 0.00310 -0.01344
Zn1 0.00190 -0.00036 -0.00042
Zn2 -0.00142 0.00082 -0.00060
Y1 -0.00036 0.00075 0.00019
Y2 0.00197 -0.00102 0.00030
Y3 -0.00615 0.00464 -0.00447
Y4 0.01153 0.00717 -0.00947
Y5 -0.00119 0.00109 0.00019
Y6 0.00254 0.00098 -0.00496
Y7 0.01254 -0.00553 -0.01043
Y8 -0.00437 -0.00366 -0.00378
Y9 0.00065 0.00122 0.00025
Y10 -0.00229 -0.00206 -0.00200
Y11 -0.00022 0.00056 0.00147
Y12 0.00074 -0.00036 0.00019
Y13 0.00032 -0.00187 0.00008
Y14 0.00843 -0.00680 -0.00362
Y15 0.00349 0.00004 -0.00002
Y16 0.00083 0.00062 0.00019
Y17 0.00074 0.01571 -0.01271
Y18 -0.00118 0.00119 0.00015
Y19 0.00082 -0.00188 -0.00160
Y20 -0.00459 -0.00007 0.00003
Y21 -0.00127 0.00188 -0.00042
Y22 0.00146 0.00236 -0.00074
Y23 0.00012 0.00153 -0.00138
Y24 0.00372 0.00284 -0.00011
Sn1 -0.00167 0.00296 -0.00266
Sn2 -0.00205 0.00061 -0.00014
Sn3 0.00410 -0.00063 -0.00064
Sn4 -0.00123 0.00034 -0.00147
Sn5 0.00076 -0.00113 0.00029
Sn6 -0.03007 -0.02129 0.05625
Sn7 -0.00007 0.00023 0.00299
Sn8 0.00147 -0.00089 -0.00095
```

### The modes' shifts

Each relaxed mode's eigenvector was applied to the two cells' dynamical matrices, which gives its frequency in each to first order and keeps the modes paired. The bulk modulus from the two cells is 1.3273/0.02400 = 55.3 GPa. For the highest mode the slope is (195.61 − 188.85)/1.3273 = 5.09 cm⁻¹ per GPa, and its Grüneisen parameter, the modulus times the slope over the frequency, is 55.3 × 5.09/192.2 = 1.46. An error bar is half the difference between the slopes from squeezing and from stretching, so it holds both the noise and the curvature.

| cm⁻¹ | Symmetry | Squeezed | Stretched | Slope (cm⁻¹ per GPa) | Grüneisen parameter | Kinetic energy and motion |
| --- | --- | --- | --- | --- | --- | --- |
| 34.22 | Ag | 34.24 | 34.25 | 0.00 ± 0.04 | -0.01 | Y 85% |
| 40.25 | Au | 40.95 | 39.57 | 1.04 ± 0.02 | 1.43 | Y 80% |
| 48.23 | Ag | 48.68 | 47.81 | 0.65 ± 0.01 | 0.75 | Y 73%, Sn 17% |
| 51.77 | Au | 52.19 | 51.36 | 0.63 ± 0.01 | 0.67 | Y 67%, Sn 27% |
| 53.73 | Au | 54.83 | 52.63 | 1.66 ± 0.04 | 1.71 | Y 79%, Sn 15% |
| 53.80 | Ag | 54.30 | 53.30 | 0.75 ± 0.02 | 0.77 | Y 79%, Sn 16% |
| 56.82 | Ag | 57.59 | 56.06 | 1.15 ± 0.01 | 1.12 | Y 47%, Sn 34%, Zn 19% |
| 57.79 | Au | 59.19 | 56.46 | 2.05 ± 0.01 | 1.97 | Y 51%, Zn 40% |
| 59.45 | Ag | 60.07 | 58.85 | 0.92 ± 0.01 | 0.86 | Y 57%, Zn 29% |
| 61.30 | Au | 62.10 | 60.53 | 1.19 ± 0.01 | 1.07 | Y 63%, Sn 30% |
| 62.91 | Au | 63.68 | 62.15 | 1.15 ± 0.03 | 1.01 | Y 77%, Sn 22% |
| 64.03 | Au | 64.86 | 63.22 | 1.23 ± 0.02 | 1.06 | Y 76% |
| 64.43 | Ag | 65.51 | 63.38 | 1.61 ± 0.02 | 1.38 | Y 78%, Sn 19% |
| 65.86 | Ag | 66.45 | 65.29 | 0.87 ± 0.02 | 0.73 | Y 61%, Zn 22%, Sn 17% |
| 69.54 | Ag | 70.43 | 68.67 | 1.33 ± 0.03 | 1.06 | Y 75%, Sn 23% |
| 71.80 | Ag | 72.45 | 71.15 | 0.98 ± 0.03 | 0.76 | Y 53%, Sn 39% |
| 74.15 | Ag | 75.09 | 73.22 | 1.41 ± 0.03 | 1.05 | Y 76%, Sn 23% |
| 75.07 | Au | 75.72 | 74.43 | 0.97 ± 0.03 | 0.71 | Y 66%, Sn 33% |
| 76.84 | Ag | 77.74 | 75.95 | 1.35 ± 0.03 | 0.97 | Y 55%, Sn 40% |
| 77.94 | Au | 78.64 | 77.23 | 1.06 ± 0.04 | 0.75 | Y 68%, Sn 26% |
| 79.46 | Ag | 80.26 | 78.66 | 1.21 ± 0.04 | 0.84 | Y 64%, Sn 33% |
| 81.25 | Au | 82.17 | 80.34 | 1.37 ± 0.03 | 0.94 | Y 55%, Sn 34% |
| 82.12 | Ag | 82.96 | 81.27 | 1.27 ± 0.03 | 0.86 | Y 70%, Sn 29% |
| 84.37 | Au | 85.23 | 83.50 | 1.31 ± 0.04 | 0.86 | Y 72%, Sn 21% |
| 85.15 | Ag | 86.08 | 84.23 | 1.39 ± 0.03 | 0.90 | Y 57%, Sn 38% |
| 86.15 | Ag | 86.67 | 85.62 | 0.79 ± 0.03 | 0.51 | Y 55%, Sn 41% |
| 87.80 | Au | 89.13 | 86.48 | 2.00 ± 0.05 | 1.26 | Y 65%, Sn 34% |
| 88.96 | Ag | 90.03 | 87.89 | 1.61 ± 0.04 | 1.00 | Y 63%, Sn 36% |
| 90.24 | Au | 91.19 | 89.29 | 1.43 ± 0.04 | 0.88 | Y 66%, Sn 31% |
| 91.07 | Au | 92.47 | 89.68 | 2.10 ± 0.05 | 1.28 | Y 76%, Sn 22% |
| 91.67 | Ag | 92.81 | 90.52 | 1.73 ± 0.05 | 1.04 | Y 76%, Sn 23% |
| 92.27 | Au | 93.43 | 91.12 | 1.74 ± 0.04 | 1.04 | Y 76%, Sn 24% |
| 93.59 | Ag | 94.92 | 92.26 | 2.00 ± 0.04 | 1.18 | Y 69%, Sn 29% |
| 94.84 | Ag | 96.37 | 93.31 | 2.31 ± 0.05 | 1.35 | Y 63%, Sn 35% |
| 98.61 | Au | 99.96 | 97.25 | 2.04 ± 0.06 | 1.15 | Y 73%, Sn 25% |
| 99.08 | Au | 100.66 | 97.50 | 2.38 ± 0.05 | 1.33 | Y 81% |
| 99.74 | Au | 101.19 | 98.28 | 2.19 ± 0.06 | 1.22 | Y 60%, Sn 39% |
| 101.39 | Ag | 102.53 | 100.26 | 1.71 ± 0.04 | 0.93 | Y 62%, Sn 36% |
| 101.92 | Ag | 103.23 | 100.62 | 1.97 ± 0.05 | 1.07 | Y 81%, Sn 18% |
| 102.54 | Au | 104.15 | 100.94 | 2.42 ± 0.05 | 1.31 | Y 83%, Sn 15% |
| 105.27 | Ag | 106.78 | 103.75 | 2.28 ± 0.06 | 1.20 | Y 84% |
| 105.51 | Au | 106.80 | 104.21 | 1.95 ± 0.05 | 1.02 | Y 73%, Sn 22% |
| 106.67 | Au | 108.25 | 105.11 | 2.37 ± 0.05 | 1.23 | Y 65%, Sn 29% |
| 109.67 | Ag | 111.16 | 108.18 | 2.25 ± 0.06 | 1.13 | Y 85% |
| 109.69 | Au | 110.99 | 108.40 | 1.95 ± 0.05 | 0.98 | Y 75%, Sn 24% |
| 110.56 | Ag | 112.34 | 108.79 | 2.68 ± 0.06 | 1.34 | Y 94% |
| 113.48 | Au | 115.27 | 111.70 | 2.69 ± 0.06 | 1.31 | Y 82%, Sn 17% |
| 114.59 | Ag | 116.55 | 112.65 | 2.94 ± 0.07 | 1.42 | Y 84% |
| 114.77 | Ag | 116.60 | 112.94 | 2.75 ± 0.06 | 1.33 | Y 82%, Sn 15% |
| 115.15 | Ag | 116.92 | 113.39 | 2.66 ± 0.06 | 1.28 | Y 77%, Sn 22% |
| 115.45 | Au | 117.09 | 113.82 | 2.46 ± 0.06 | 1.18 | Y 71%, Sn 20% |
| 116.50 | Au | 118.46 | 114.54 | 2.95 ± 0.07 | 1.40 | Y 86% |
| 118.40 | Ag | 120.39 | 116.42 | 2.99 ± 0.07 | 1.40 | Y 63%, Sn 36% |
| 119.34 | Ag | 121.48 | 117.22 | 3.20 ± 0.07 | 1.48 | Y 76%, Sn 23% |
| 119.61 | Ag | 121.23 | 117.98 | 2.45 ± 0.07 | 1.13 | Y 74%, Sn 19% |
| 120.18 | Au | 122.07 | 118.30 | 2.84 ± 0.06 | 1.31 | Y 72%, Sn 28% |
| 124.04 | Ag | 125.89 | 122.20 | 2.78 ± 0.07 | 1.24 | Y 83% |
| 124.31 | Au | 126.19 | 122.44 | 2.82 ± 0.07 | 1.26 | Y 83% |
| 126.12 | Au | 128.14 | 124.10 | 3.04 ± 0.08 | 1.33 | Y 81%, Sn 15% |
| 126.65 | Ag | 128.54 | 124.75 | 2.85 ± 0.07 | 1.25 | Y 75%, Sn 20% |
| 128.04 | Au | 129.93 | 126.16 | 2.84 ± 0.07 | 1.23 | Y 75%, Sn 24% |
| 129.69 | Au | 131.62 | 127.76 | 2.91 ± 0.08 | 1.24 | Y 79%, Sn 17% |
| 130.16 | Ag | 132.24 | 128.10 | 3.12 ± 0.07 | 1.32 | Y 87% |
| 133.39 | Au | 135.57 | 131.22 | 3.28 ± 0.08 | 1.36 | Y 79%, Sn 17% |
| 133.76 | Au | 136.18 | 131.36 | 3.63 ± 0.08 | 1.50 | Y 70%, Sn 30% |
| 134.00 | Ag | 136.16 | 131.86 | 3.24 ± 0.07 | 1.34 | Y 67%, Sn 30% |
| 134.83 | Ag | 137.31 | 132.36 | 3.73 ± 0.08 | 1.53 | Y 66%, Sn 32% |
| 136.52 | Au | 138.90 | 134.14 | 3.58 ± 0.08 | 1.45 | Y 69%, Sn 25% |
| 138.28 | Ag | 140.54 | 136.01 | 3.41 ± 0.09 | 1.36 | Y 72%, Sn 26% |
| 139.57 | Ag | 142.00 | 137.17 | 3.64 ± 0.08 | 1.44 | Y 77% |
| 140.38 | Au | 142.91 | 137.87 | 3.80 ± 0.08 | 1.50 | Y 73%, Sn 25% |
| 143.17 | Ag | 145.99 | 140.37 | 4.24 ± 0.10 | 1.64 | Y 74%, Sn 24% |
| 144.18 | Ag | 146.92 | 141.45 | 4.12 ± 0.09 | 1.58 | Y 73%, Sn 26% |
| 144.24 | Au | 146.69 | 141.81 | 3.68 ± 0.08 | 1.41 | Y 72%, Sn 28% |
| 145.65 | Au | 148.49 | 142.83 | 4.26 ± 0.09 | 1.62 | Y 69%, Sn 31% |
| 146.86 | Au | 149.36 | 144.37 | 3.76 ± 0.09 | 1.42 | Y 72%, Sn 27% |
| 146.99 | Ag | 149.83 | 144.17 | 4.26 ± 0.09 | 1.60 | Y 72%, Sn 27% |
| 147.69 | Au | 150.23 | 145.16 | 3.82 ± 0.09 | 1.43 | Y 77%, Sn 21% |
| 150.40 | Au | 152.90 | 147.92 | 3.75 ± 0.08 | 1.38 | Y 73%, Sn 27% |
| 151.50 | Ag | 153.84 | 149.17 | 3.52 ± 0.09 | 1.28 | Y 72%, Sn 22% |
| 152.42 | Ag | 154.84 | 150.00 | 3.64 ± 0.09 | 1.32 | Y 64%, Sn 35% |
| 152.76 | Au | 155.66 | 149.87 | 4.36 ± 0.09 | 1.58 | Y 55%, Sn 44% |
| 152.98 | Au | 155.62 | 150.34 | 3.98 ± 0.10 | 1.44 | Y 70%, Sn 27% |
| 155.57 | Ag | 158.15 | 152.99 | 3.89 ± 0.09 | 1.38 | Y 68%, Sn 25% |
| 156.25 | Au | 158.91 | 153.60 | 4.00 ± 0.09 | 1.42 | Y 76%, Sn 23% |
| 156.47 | Ag | 159.13 | 153.82 | 4.00 ± 0.09 | 1.41 | Y 59%, Sn 38% |
| 159.18 | Au | 161.71 | 156.67 | 3.80 ± 0.09 | 1.32 | Y 61%, Sn 29% |
| 160.13 | Ag | 162.82 | 157.46 | 4.03 ± 0.09 | 1.39 | Y 72%, Zn 16% |
| 161.60 | Ag | 163.91 | 159.29 | 3.48 ± 0.08 | 1.19 | Y 64%, Sn 25% |
| 165.69 | Au | 168.14 | 163.24 | 3.70 ± 0.09 | 1.23 | Y 80% |
| 167.82 | Au | 170.42 | 165.24 | 3.90 ± 0.09 | 1.29 | Y 64%, Zn 25% |
| 171.05 | Ag | 173.30 | 168.79 | 3.40 ± 0.10 | 1.10 | Y 83% |
| 171.72 | Ag | 175.08 | 168.37 | 5.05 ± 0.10 | 1.63 | Y 59%, Sn 37% |
| 174.93 | Au | 177.86 | 172.02 | 4.40 ± 0.10 | 1.39 | Y 64%, Sn 30% |
| 177.55 | Ag | 179.90 | 175.20 | 3.54 ± 0.09 | 1.10 | Y 77%, Zn 18% |
| 180.05 | Au | 183.33 | 176.79 | 4.93 ± 0.10 | 1.51 | Y 54%, Sn 37% |
| 187.56 | Au | 190.35 | 184.78 | 4.19 ± 0.10 | 1.24 | Y 48%, Zn 47% |
| 188.65 | Ag | 191.30 | 186.01 | 3.99 ± 0.10 | 1.17 | Y 56%, Zn 39% |
| 192.22 | Ag | 195.61 | 188.85 | 5.09 ± 0.11 | 1.46 | Y 59%, Sn 36% |

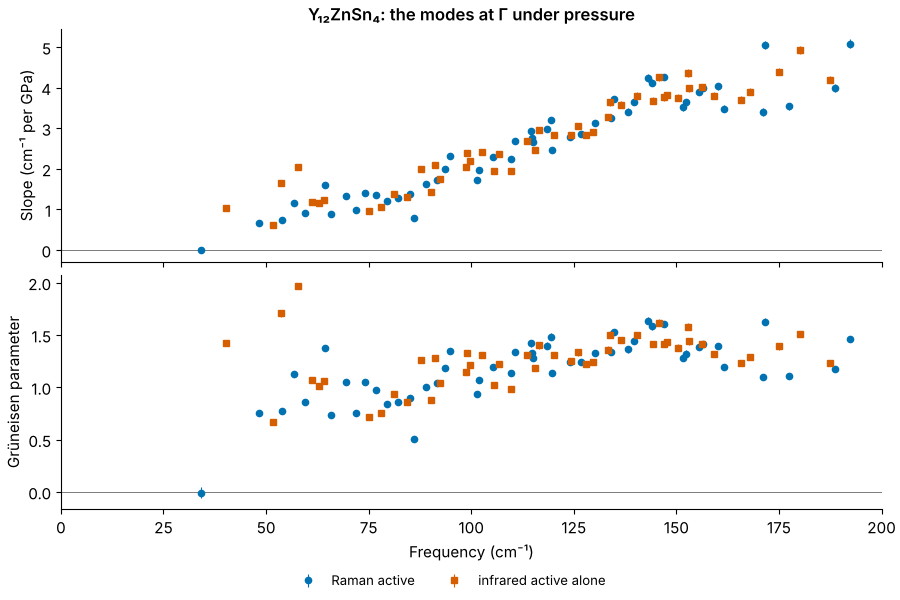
The slope with pressure (top) and the Grüneisen parameter (bottom) of each mode at Γ of polymorph F3 of Y12ZnSn4. An error bar is half the difference between the slopes from squeezing and from stretching.

The error bars are numerical, and rounded up. They leave out the functional's own error, which is usually the larger, and all effects of temperature.


```
Our DFT code, r²SCAN+rVV10, the stress and forces of a strained cell: 34 atoms (P-1 at rest), 5×4×4 k-points, 500 eV, 13 s (median of 12 runs) on one NVIDIA H100 GPU
Our DFT code, r²SCAN+rVV10, the forces in the squeezed cell: 34 atoms (P-1 at rest), 5×4×4 k-points, 500 eV, 7 s (median of 103 runs) on one NVIDIA H100 GPU
Our DFT code, r²SCAN+rVV10, the forces in the stretched cell: 34 atoms (P-1 at rest), 5×4×4 k-points, 500 eV, 7 s (median of 103 runs) on one NVIDIA H100 GPU
```

## Thermal expansion and heat capacity of polymorph F3

The phonons here are calculated in the learned interatomic potential that was used for the structure search.

A harmonic crystal doesn't expand. A real one does because its frequencies change with strain, so that straining it can lower the phonons' free energy at the cost of some elastic energy. Two routes are taken. The first expands to first order about the static structure, which gives every direction. The second finds the least of the free energy over several volumes, which also gives the bulk modulus against temperature, but it keeps the static shape of the cell at each volume. Neither includes the change of frequency that the phonons' own amplitudes bring.

Polymorph F3's values are those of ordering F3-1 (P-1, 34 atoms) alone. It stands for 100% of the weight at 300 K, which is its own and that of any other orderings that weren't calculated and are assigned to it. It is periodic, so disorder among the sites isn't included.

### Polymorph F3

The ordering (P-1, 34 atoms) was taken from DFT and relaxed again in the learned potential, since phonons need a structure at rest in the forces that are used. Its volume went from 29.124 to 28.679 Å³ per atom, a change of −1.5%, and the furthest that an atom moved within the cell was 0.066 Å. The conventional cell is then a = 8.926, b = 11.043 and c = 11.250 Å, with α = 97.7°, β = 113.0° and γ = 100.9°.

The force constants come from moving each of the 34 atoms of the primitive cell by ±0.02 Å along three axes, in a supercell of 1564 atoms whose shortest repeat is 36.7 Å. On a mesh of 10×8×8 wave vectors, which avoids Γ, the frequencies reach 5.92 THz and average 3.44 THz. The lowest is 0.18 THz, so none is imaginary.

The mesh's modes are spread as follows, per atom of the crystal. Each mode is divided among the elements by their shares of its kinetic energy.

| Frequency (THz) | All | Zn | Y | Sn |
| --- | --- | --- | --- | --- |
| 0.00 to 0.20 | 0.0002 | 0.0000 | 0.0001 | 0.0001 |
| 0.20 to 0.39 | 0.0011 | 0.0000 | 0.0007 | 0.0003 |
| 0.39 to 0.59 | 0.0036 | 0.0002 | 0.0024 | 0.0010 |
| 0.59 to 0.79 | 0.0133 | 0.0009 | 0.0091 | 0.0034 |
| 0.79 to 0.99 | 0.0240 | 0.0020 | 0.0167 | 0.0053 |
| 0.99 to 1.18 | 0.0383 | 0.0043 | 0.0272 | 0.0068 |
| 1.18 to 1.38 | 0.0584 | 0.0068 | 0.0398 | 0.0117 |
| 1.38 to 1.58 | 0.0687 | 0.0093 | 0.0452 | 0.0142 |
| 1.58 to 1.78 | 0.0988 | 0.0134 | 0.0637 | 0.0217 |
| 1.78 to 1.97 | 0.1072 | 0.0134 | 0.0672 | 0.0266 |
| 1.97 to 2.17 | 0.1165 | 0.0078 | 0.0761 | 0.0326 |
| 2.17 to 2.37 | 0.1315 | 0.0055 | 0.0846 | 0.0414 |
| 2.37 to 2.57 | 0.1393 | 0.0054 | 0.0878 | 0.0461 |
| 2.57 to 2.76 | 0.1460 | 0.0048 | 0.0975 | 0.0437 |
| 2.76 to 2.96 | 0.1535 | 0.0047 | 0.1088 | 0.0400 |
| 2.96 to 3.16 | 0.1596 | 0.0053 | 0.1185 | 0.0358 |
| 3.16 to 3.36 | 0.1525 | 0.0061 | 0.1175 | 0.0288 |
| 3.36 to 3.55 | 0.1625 | 0.0053 | 0.1267 | 0.0305 |
| 3.55 to 3.75 | 0.1760 | 0.0058 | 0.1399 | 0.0303 |
| 3.75 to 3.95 | 0.1570 | 0.0043 | 0.1225 | 0.0302 |
| 3.95 to 4.15 | 0.1458 | 0.0033 | 0.1102 | 0.0323 |
| 4.15 to 4.34 | 0.1664 | 0.0035 | 0.1211 | 0.0417 |
| 4.34 to 4.54 | 0.1494 | 0.0028 | 0.1103 | 0.0362 |
| 4.54 to 4.74 | 0.1723 | 0.0039 | 0.1218 | 0.0466 |
| 4.74 to 4.94 | 0.1080 | 0.0028 | 0.0743 | 0.0309 |
| 4.94 to 5.13 | 0.0726 | 0.0046 | 0.0518 | 0.0162 |
| 5.13 to 5.33 | 0.0806 | 0.0060 | 0.0562 | 0.0184 |
| 5.33 to 5.53 | 0.0627 | 0.0126 | 0.0423 | 0.0078 |
| 5.53 to 5.73 | 0.0512 | 0.0034 | 0.0327 | 0.0151 |
| 5.73 to 5.92 | 0.0832 | 0.0283 | 0.0447 | 0.0102 |

#### Heat capacity and entropy

With x = hν/kT, a mode adds k·x²eˣ/(eˣ − 1)² to the heat capacity, k[x/(eˣ − 1) − ln(1 − e⁻ˣ)] to the entropy, and hν/2 + kT ln(1 − e⁻ˣ) to the free energy. These are averaged over the mesh, and given per atom. The mean square frequency is 13.32 THz², which corresponds to a Debye temperature of (h/k)·√(5⟨ν²⟩/3) = 226 K.

| T (K) | Free energy (meV) | Energy (meV) | Entropy (k) | Cv (k) | Cv (J/(g K)) |
| --- | --- | --- | --- | --- | --- |
| 0 | 21.32 | 21.32 | 0.0000 | 0.0000 | 0.0000 |
| 30 | 21.14 | 21.79 | 0.2530 | 0.6148 | 0.0541 |
| 40 | 20.82 | 22.50 | 0.4853 | 1.0176 | 0.0895 |
| 50 | 20.29 | 23.54 | 0.7525 | 1.3818 | 0.1215 |
| 75 | 17.92 | 27.27 | 1.4460 | 2.0203 | 0.1777 |
| 100 | 14.11 | 32.03 | 2.0802 | 2.3708 | 0.2085 |
| 125 | 9.02 | 37.37 | 2.6326 | 2.5694 | 0.2260 |
| 150 | 2.82 | 43.05 | 3.1125 | 2.6893 | 0.2365 |
| 200 | −12.37 | 54.95 | 3.9062 | 2.8182 | 0.2479 |
| 250 | −30.62 | 67.24 | 4.5426 | 2.8814 | 0.2534 |
| 300 | −51.36 | 79.74 | 5.0713 | 2.9168 | 0.2565 |
| 350 | −74.21 | 92.36 | 5.5227 | 2.9385 | 0.2584 |
| 400 | −98.87 | 105.05 | 5.9161 | 2.9527 | 0.2597 |
| 450 | −125.13 | 117.80 | 6.2645 | 2.9625 | 0.2606 |
| 500 | −152.80 | 130.58 | 6.5770 | 2.9696 | 0.2612 |
| 600 | −211.89 | 156.21 | 7.1193 | 2.9788 | 0.2620 |
| 700 | −275.27 | 181.91 | 7.5790 | 2.9844 | 0.2625 |
| 800 | −342.33 | 207.64 | 7.9777 | 2.9881 | 0.2628 |
| 900 | −412.63 | 233.40 | 8.3298 | 2.9906 | 0.2630 |
| 1000 | −485.79 | 259.18 | 8.6450 | 2.9923 | 0.2632 |

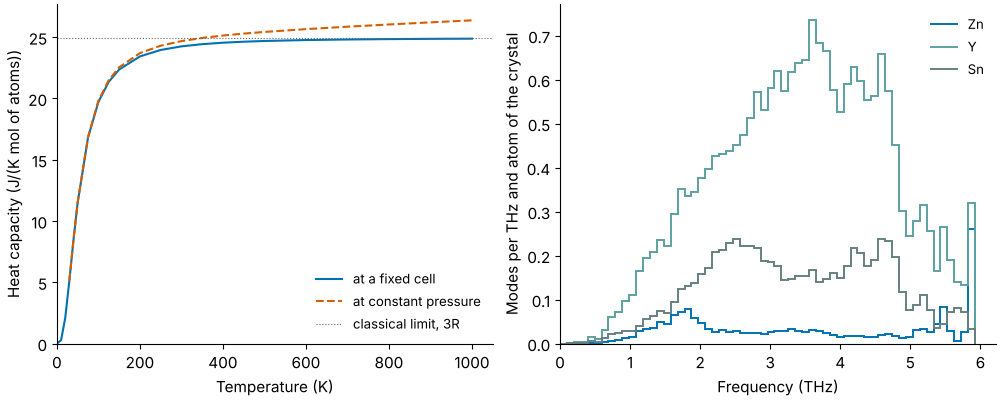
The lattice's heat capacity in F3 (left), and the density of the phonons from which it comes, divided among the elements by their shares of each mode's kinetic energy (right).

#### Stiffness

The cell was strained by ±0.6% in each of the six Voigt directions, with shears as engineering strains, and its atoms were relaxed each time. x, y and z are the Cartesian axes in which the conventional cell's unit vectors are a = (1.000, 0.000, 0.000), b = (−0.190, 0.982, 0.000), c = (−0.391, −0.212, 0.896). Stresses are in GPa, and positive in tension.

| Strain | xx | yy | zz | yz | xz | xy | Energy (meV/atom) | Largest shift (Å) |
| --- | --- | --- | --- | --- | --- | --- | --- | --- |
| +xx | 0.459 | 0.247 | 0.245 | 0.020 | −0.015 | −0.010 | 0.252 | 0.017 |
| −xx | −0.515 | −0.265 | −0.241 | −0.015 | 0.018 | 0.015 | 0.275 | 0.009 |
| +yy | 0.257 | 0.525 | 0.254 | −0.022 | 0.020 | 0.010 | 0.284 | 0.019 |
| −yy | −0.263 | −0.530 | −0.256 | 0.027 | −0.018 | −0.012 | 0.283 | 0.021 |
| +zz | 0.237 | 0.252 | 0.556 | −0.021 | −0.016 | 0.002 | 0.301 | 0.023 |
| −zz | −0.246 | −0.254 | −0.565 | 0.019 | 0.018 | −0.006 | 0.303 | 0.020 |
| +yz | 0.014 | −0.028 | −0.024 | 0.202 | −0.003 | −0.008 | 0.108 | 0.011 |
| −yz | −0.016 | 0.027 | 0.019 | −0.201 | 0.003 | 0.008 | 0.108 | 0.011 |
| +xz | −0.018 | 0.017 | −0.019 | −0.003 | 0.241 | −0.012 | 0.129 | 0.012 |
| −xz | 0.016 | −0.020 | 0.018 | 0.002 | −0.239 | 0.011 | 0.128 | 0.012 |
| +xy | −0.015 | 0.007 | 0.003 | −0.008 | −0.009 | 0.167 | 0.090 | 0.023 |
| −xy | 0.014 | −0.014 | −0.002 | 0.008 | 0.012 | −0.166 | 0.089 | 0.023 |

Each column of the stiffness is the difference between two such stresses over 0.012. So C₁₁ = (0.459 − (−0.515))/0.012 = 81.2 GPa. Making the matrix symmetric and giving it the relaxed structure's symmetry changes no entry by more than 0.4 GPa.

| C (GPa) | xx | yy | zz | yz | xz | xy |
| --- | --- | --- | --- | --- | --- | --- |
| xx | 81.2 | 43.0 | 40.3 | 2.7 | −2.8 | −2.2 |
| yy | 43.0 | 87.9 | 42.3 | −4.3 | 3.1 | 1.8 |
| zz | 40.3 | 42.3 | 93.4 | −3.4 | −3.0 | 0.5 |
| yz | 2.7 | −4.3 | −3.4 | 33.6 | −0.4 | −1.4 |
| xz | −2.8 | 3.1 | −3.0 | −0.4 | 40.0 | −1.8 |
| xy | −2.2 | 1.8 | 0.5 | −1.4 | −1.8 | 27.8 |

Its least eigenvalue is 26.6 GPa, so it resists every strain. Its inverse is the compliance S, and one over the sum of S's upper left nine entries is the static bulk modulus under even pressure, 56.8 GPa.

#### Grüneisen parameters

The force constants were calculated again in each of the twelve strained cells. A mode with eigenvector e and angular frequency ω then has γᵢ = −⟨e|∂D/∂εᵢ|e⟩/(2ω²) = −∂ln ω/∂εᵢ, where D is the dynamical matrix, and its volume parameter is the mean of γ along x, y and z. The optical modes at Γ are these. Modes within 0.005 THz share their mean.

| Mode | THz | Mostly | γ xx | γ yy | γ zz | γ volume |
| --- | --- | --- | --- | --- | --- | --- |
| 4 | 1.21 | Y 80% | −0.06 | 4.09 | −3.71 | 0.11 |
| 5 | 1.28 | Y 70% | 1.81 | 1.17 | −0.02 | 0.99 |
| 6 | 1.48 | Y 67% | 6.98 | 3.67 | −1.36 | 3.09 |
| 7 | 1.53 | Y 76% | 10.64 | 5.64 | −2.52 | 4.59 |
| 8 | 1.67 | Y 70% | 2.78 | 0.41 | 0.70 | 1.30 |
| 9 | 1.72 | Zn 49% | 2.14 | 3.69 | 2.53 | 2.79 |
| 10 | 1.73 | Y 44% | 1.62 | 3.45 | 4.40 | 3.16 |
| 11 | 1.79 | Y 74% | 2.71 | 0.40 | −2.42 | 0.23 |
| 12 | 1.85 | Y 51% | 1.66 | 0.25 | 1.88 | 1.26 |
| 13 | 1.89 | Y 64% | 0.66 | 2.06 | 2.23 | 1.65 |
| 14 | 1.96 | Y 71% | 2.75 | 0.42 | 0.67 | 1.28 |
| 15 | 1.99 | Y 77% | 2.06 | 1.13 | −0.37 | 0.94 |
| 16 | 2.03 | Y 65% | 0.56 | 1.26 | 0.59 | 0.80 |
| 17 | 2.07 | Y 76% | 1.88 | 1.95 | 1.15 | 1.66 |
| 18 | 2.17 | Y 53% | 1.71 | 1.00 | 1.17 | 1.29 |
| 19 | 2.21 | Y 71% | 1.74 | 1.17 | 0.43 | 1.11 |
| 20 | 2.28 | Y 64% | 1.09 | 0.71 | 0.76 | 0.86 |
| 21 | 2.29 | Y 66% | 2.06 | 1.13 | 1.54 | 1.58 |
| 22 | 2.33 | Y 74% | 2.22 | 0.40 | 1.28 | 1.30 |
| 23 | 2.35 | Y 56% | 1.79 | 0.76 | 0.62 | 1.05 |
| 24 | 2.39 | Y 69% | 0.57 | 1.16 | 0.56 | 0.76 |
| 25 | 2.42 | Y 54% | 0.99 | 1.68 | 0.23 | 0.97 |
| 26 | 2.48 | Y 55% | 0.47 | 1.11 | 1.07 | 0.88 |
| 27 | 2.54 | Y 61% | 1.37 | 1.10 | 1.41 | 1.29 |
| 28 | 2.55 | Y 68% | 1.04 | 0.96 | 1.36 | 1.12 |
| 29 | 2.62 | Y 71% | 0.99 | 0.98 | −0.41 | 0.52 |
| 30 | 2.66 | Y 59% | 1.45 | 1.88 | 0.58 | 1.30 |
| 31 | 2.70 | Y 64% | 1.07 | 0.82 | 1.07 | 0.98 |
| 32 | 2.75 | Y 64% | 1.03 | 0.90 | 0.51 | 0.81 |
| 33 | 2.79 | Y 78% | 1.82 | 1.06 | 0.75 | 1.21 |
| 34 | 2.81 | Y 67% | 1.86 | 0.82 | 1.01 | 1.23 |
| 35 | 2.82 | Y 81% | 1.86 | 0.65 | 0.14 | 0.88 |
| 36 | 2.87 | Y 67% | 1.98 | 0.87 | 0.44 | 1.10 |
| 37 | 2.89 | Y 72% | 2.42 | 0.97 | 0.59 | 1.33 |
| 38 | 2.94 | Y 74% | 1.52 | 0.53 | 0.73 | 0.93 |
| 39 | 3.04 | Y 61% | 1.32 | 1.68 | 0.85 | 1.28 |
| 40 | 3.07 | Y 84% | 1.42 | 1.69 | 1.02 | 1.38 |
| 41 | 3.10 | Y 75% | 1.82 | 1.55 | 0.54 | 1.30 |
| 42 | 3.15 | Y 80% | 1.75 | 1.53 | 0.90 | 1.39 |
| 43 | 3.15 | Y 89% | 1.75 | 1.53 | 0.90 | 1.39 |
| 44 | 3.20 | Y 69% | 1.14 | 0.91 | 0.49 | 0.85 |
| 45 | 3.20 | Y 71% | 1.14 | 0.91 | 0.49 | 0.85 |
| 46 | 3.25 | Y 80% | 2.01 | 1.59 | 0.66 | 1.42 |
| 47 | 3.29 | Y 66% | 1.17 | 1.79 | 1.53 | 1.50 |
| 48 | 3.38 | Y 83% | 1.54 | 1.10 | 1.14 | 1.26 |
| 49 | 3.43 | Y 78% | 1.22 | 1.73 | 0.85 | 1.27 |
| 50 | 3.43 | Y 81% | 1.22 | 1.73 | 0.85 | 1.27 |
| 51 | 3.46 | Y 80% | 1.45 | 1.02 | 1.54 | 1.34 |
| 52 | 3.49 | Y 75% | 1.14 | 1.51 | 1.42 | 1.36 |
| 53 | 3.52 | Y 89% | 1.53 | 1.54 | 1.16 | 1.41 |
| 54 | 3.53 | Y 83% | 1.39 | 1.38 | 1.62 | 1.46 |
| 55 | 3.57 | Y 82% | 0.94 | 1.88 | 1.00 | 1.27 |
| 56 | 3.60 | Y 80% | 1.37 | 1.63 | 1.22 | 1.41 |
| 57 | 3.63 | Y 81% | 1.34 | 1.35 | 1.14 | 1.28 |
| 58 | 3.68 | Y 63% | 1.72 | 1.17 | 1.01 | 1.30 |
| 59 | 3.69 | Y 78% | 1.65 | 1.48 | 1.64 | 1.59 |
| 60 | 3.79 | Y 89% | 1.58 | 1.44 | 1.59 | 1.54 |
| 61 | 3.81 | Y 82% | 1.55 | 1.69 | 1.06 | 1.44 |
| 62 | 3.83 | Y 80% | 1.20 | 1.54 | 0.96 | 1.23 |
| 63 | 3.87 | Y 82% | 0.98 | 1.99 | 1.11 | 1.36 |
| 64 | 3.93 | Y 81% | 1.52 | 1.36 | 1.41 | 1.43 |
| 65 | 3.96 | Y 79% | 1.26 | 1.73 | 0.97 | 1.32 |
| 66 | 4.01 | Y 86% | 0.91 | 2.06 | 0.80 | 1.26 |
| 67 | 4.08 | Y 76% | 1.09 | 1.96 | 0.89 | 1.31 |
| 68 | 4.11 | Y 62% | 1.99 | 1.75 | 1.19 | 1.65 |
| 69 | 4.11 | Y 69% | 1.99 | 1.75 | 1.19 | 1.65 |
| 70 | 4.13 | Y 69% | 1.39 | 2.02 | 1.63 | 1.68 |
| 71 | 4.18 | Y 79% | 2.03 | 1.40 | 1.56 | 1.66 |
| 72 | 4.23 | Y 69% | 1.72 | 1.44 | 1.18 | 1.45 |
| 73 | 4.27 | Y 73% | 1.40 | 1.56 | 1.32 | 1.42 |
| 74 | 4.29 | Y 73% | 1.84 | 1.78 | 1.06 | 1.56 |
| 75 | 4.37 | Y 73% | 1.97 | 1.65 | 1.36 | 1.66 |
| 76 | 4.42 | Y 72% | 1.50 | 1.48 | 1.57 | 1.52 |
| 77 | 4.43 | Y 72% | 1.57 | 1.50 | 1.62 | 1.56 |
| 78 | 4.49 | Y 81% | 1.71 | 1.12 | 1.76 | 1.53 |
| 79 | 4.50 | Y 78% | 1.85 | 2.05 | 1.16 | 1.69 |
| 80 | 4.50 | Y 59% | 1.85 | 2.05 | 1.16 | 1.69 |
| 81 | 4.51 | Y 69% | 1.27 | 1.84 | 1.48 | 1.53 |
| 82 | 4.61 | Y 69% | 1.72 | 1.52 | 1.05 | 1.43 |
| 83 | 4.62 | Y 74% | 1.75 | 1.74 | 1.20 | 1.56 |
| 84 | 4.65 | Y 51% | 1.72 | 1.67 | 1.31 | 1.57 |
| 85 | 4.68 | Y 78% | 1.79 | 1.51 | 0.95 | 1.42 |
| 86 | 4.68 | Y 64% | 1.79 | 1.51 | 0.95 | 1.42 |
| 87 | 4.76 | Y 67% | 1.41 | 1.96 | 1.12 | 1.50 |
| 88 | 4.76 | Y 69% | 1.22 | 1.91 | 1.38 | 1.51 |
| 89 | 4.84 | Y 78% | 1.90 | 1.24 | 1.33 | 1.49 |
| 90 | 4.86 | Y 64% | 1.47 | 1.54 | 1.05 | 1.35 |
| 91 | 4.92 | Y 76% | 1.47 | 1.50 | 1.32 | 1.43 |
| 92 | 4.96 | Y 65% | 2.06 | 0.59 | 1.28 | 1.31 |
| 93 | 5.10 | Y 84% | 1.42 | 1.10 | 1.46 | 1.32 |
| 94 | 5.19 | Y 65% | 1.77 | 1.02 | 1.36 | 1.38 |
| 95 | 5.25 | Y 71% | 1.84 | 0.83 | 1.67 | 1.45 |
| 96 | 5.28 | Y 71% | 1.66 | 1.04 | 1.95 | 1.55 |
| 97 | 5.40 | Y 64% | 1.83 | 0.59 | 1.65 | 1.36 |
| 98 | 5.47 | Y 76% | 1.64 | 0.50 | 1.46 | 1.20 |
| 99 | 5.57 | Y 57% | 1.11 | 0.54 | 3.48 | 1.71 |
| 100 | 5.84 | Y 57% | 1.61 | 0.75 | 2.14 | 1.50 |
| 101 | 5.87 | Y 49% | 1.88 | 0.85 | 1.37 | 1.37 |
| 102 | 5.93 | Y 58% | 1.60 | 0.83 | 1.99 | 1.47 |

Over the whole mesh, with the branches numbered by frequency at each wave vector:

| Branch | Range (THz) | Mean γ | Its standard deviation | Heat capacity at 300 K (k) | Mostly |
| --- | --- | --- | --- | --- | --- |
| 1 | 0.18 to 1.04 | 1.34 | 0.63 | 0.999 | Y 70% |
| 2 | 0.20 to 1.23 | 1.36 | 0.49 | 0.998 | Y 69% |
| 3 | 0.38 to 1.32 | 1.55 | 0.54 | 0.997 | Y 69% |
| 4 | 1.05 to 1.43 | 1.69 | 0.61 | 0.997 | Y 69% |
| 5 | 1.24 to 1.47 | 1.70 | 0.64 | 0.996 | Y 67% |
| 6 | 1.35 to 1.55 | 2.22 | 0.90 | 0.996 | Y 67% |
| 7 | 1.41 to 1.65 | 2.10 | 0.76 | 0.995 | Y 66% |
| 8 | 1.51 to 1.70 | 1.91 | 0.62 | 0.994 | Y 64% |
| 9 | 1.57 to 1.76 | 1.80 | 0.61 | 0.994 | Y 64% |
| 10 | 1.65 to 1.81 | 1.62 | 0.52 | 0.994 | Y 66% |
| 11 | 1.68 to 1.88 | 1.59 | 0.48 | 0.993 | Y 62% |
| 12 | 1.75 to 1.91 | 1.57 | 0.42 | 0.993 | Y 62% |
| 13 | 1.82 to 1.97 | 1.44 | 0.40 | 0.992 | Y 63% |
| 14 | 1.86 to 2.03 | 1.36 | 0.32 | 0.992 | Y 64% |
| 15 | 1.91 to 2.10 | 1.22 | 0.26 | 0.992 | Y 64% |
| 16 | 1.95 to 2.13 | 1.14 | 0.24 | 0.991 | Y 66% |
| 17 | 2.01 to 2.17 | 1.12 | 0.23 | 0.991 | Y 65% |
| 18 | 2.06 to 2.21 | 1.08 | 0.24 | 0.990 | Y 67% |
| 19 | 2.13 to 2.26 | 1.09 | 0.23 | 0.990 | Y 65% |
| 20 | 2.18 to 2.30 | 1.06 | 0.21 | 0.989 | Y 65% |
| 21 | 2.21 to 2.35 | 1.09 | 0.18 | 0.989 | Y 64% |
| 22 | 2.25 to 2.39 | 1.06 | 0.18 | 0.989 | Y 64% |
| 23 | 2.29 to 2.44 | 1.05 | 0.18 | 0.988 | Y 64% |
| 24 | 2.35 to 2.46 | 1.05 | 0.19 | 0.988 | Y 63% |
| 25 | 2.39 to 2.52 | 1.05 | 0.17 | 0.987 | Y 63% |
| 26 | 2.45 to 2.56 | 1.01 | 0.18 | 0.987 | Y 62% |
| 27 | 2.48 to 2.61 | 1.04 | 0.17 | 0.986 | Y 62% |
| 28 | 2.52 to 2.66 | 1.08 | 0.18 | 0.986 | Y 66% |
| 29 | 2.56 to 2.69 | 1.05 | 0.17 | 0.985 | Y 66% |
| 30 | 2.60 to 2.72 | 1.10 | 0.18 | 0.985 | Y 66% |
| 31 | 2.63 to 2.75 | 1.07 | 0.15 | 0.985 | Y 67% |
| 32 | 2.66 to 2.79 | 1.07 | 0.16 | 0.984 | Y 67% |
| 33 | 2.73 to 2.82 | 1.06 | 0.14 | 0.984 | Y 69% |
| 34 | 2.76 to 2.86 | 1.10 | 0.13 | 0.983 | Y 70% |
| 35 | 2.81 to 2.89 | 1.15 | 0.12 | 0.983 | Y 71% |
| 36 | 2.83 to 2.94 | 1.14 | 0.12 | 0.982 | Y 70% |
| 37 | 2.88 to 2.99 | 1.15 | 0.11 | 0.982 | Y 73% |
| 38 | 2.91 to 3.03 | 1.17 | 0.12 | 0.981 | Y 73% |
| 39 | 2.95 to 3.08 | 1.22 | 0.12 | 0.981 | Y 73% |
| 40 | 3.00 to 3.10 | 1.25 | 0.13 | 0.980 | Y 74% |
| 41 | 3.03 to 3.14 | 1.26 | 0.12 | 0.980 | Y 74% |
| 42 | 3.06 to 3.18 | 1.29 | 0.12 | 0.980 | Y 75% |
| 43 | 3.08 to 3.21 | 1.29 | 0.13 | 0.979 | Y 76% |
| 44 | 3.11 to 3.24 | 1.29 | 0.12 | 0.979 | Y 77% |
| 45 | 3.16 to 3.28 | 1.26 | 0.13 | 0.978 | Y 76% |
| 46 | 3.21 to 3.32 | 1.29 | 0.14 | 0.978 | Y 78% |
| 47 | 3.24 to 3.35 | 1.30 | 0.11 | 0.977 | Y 78% |
| 48 | 3.28 to 3.39 | 1.27 | 0.12 | 0.977 | Y 77% |
| 49 | 3.32 to 3.43 | 1.24 | 0.12 | 0.976 | Y 77% |
| 50 | 3.34 to 3.46 | 1.23 | 0.13 | 0.976 | Y 78% |
| 51 | 3.39 to 3.50 | 1.24 | 0.14 | 0.975 | Y 77% |
| 52 | 3.41 to 3.54 | 1.30 | 0.11 | 0.975 | Y 78% |
| 53 | 3.46 to 3.58 | 1.30 | 0.10 | 0.974 | Y 78% |
| 54 | 3.50 to 3.61 | 1.33 | 0.11 | 0.974 | Y 77% |
| 55 | 3.53 to 3.65 | 1.34 | 0.12 | 0.973 | Y 79% |
| 56 | 3.57 to 3.66 | 1.37 | 0.10 | 0.973 | Y 79% |
| 57 | 3.61 to 3.69 | 1.39 | 0.10 | 0.972 | Y 80% |
| 58 | 3.63 to 3.72 | 1.40 | 0.09 | 0.972 | Y 80% |
| 59 | 3.66 to 3.76 | 1.39 | 0.09 | 0.971 | Y 80% |
| 60 | 3.71 to 3.79 | 1.38 | 0.09 | 0.971 | Y 81% |
| 61 | 3.73 to 3.85 | 1.38 | 0.09 | 0.970 | Y 80% |
| 62 | 3.76 to 3.89 | 1.39 | 0.09 | 0.969 | Y 79% |
| 63 | 3.79 to 3.94 | 1.42 | 0.10 | 0.969 | Y 78% |
| 64 | 3.81 to 3.97 | 1.46 | 0.09 | 0.968 | Y 76% |
| 65 | 3.85 to 4.01 | 1.44 | 0.09 | 0.968 | Y 77% |
| 66 | 3.90 to 4.05 | 1.46 | 0.09 | 0.967 | Y 75% |
| 67 | 3.95 to 4.08 | 1.49 | 0.08 | 0.966 | Y 75% |
| 68 | 3.97 to 4.12 | 1.48 | 0.09 | 0.966 | Y 75% |
| 69 | 4.04 to 4.16 | 1.51 | 0.09 | 0.965 | Y 76% |
| 70 | 4.07 to 4.19 | 1.52 | 0.09 | 0.964 | Y 74% |
| 71 | 4.11 to 4.21 | 1.53 | 0.08 | 0.964 | Y 74% |
| 72 | 4.16 to 4.25 | 1.53 | 0.09 | 0.963 | Y 72% |
| 73 | 4.19 to 4.28 | 1.55 | 0.08 | 0.963 | Y 73% |
| 74 | 4.22 to 4.33 | 1.55 | 0.08 | 0.962 | Y 73% |
| 75 | 4.24 to 4.38 | 1.57 | 0.10 | 0.961 | Y 73% |
| 76 | 4.29 to 4.41 | 1.56 | 0.09 | 0.961 | Y 73% |
| 77 | 4.33 to 4.45 | 1.59 | 0.11 | 0.960 | Y 74% |
| 78 | 4.36 to 4.48 | 1.54 | 0.09 | 0.959 | Y 75% |
| 79 | 4.40 to 4.52 | 1.55 | 0.09 | 0.959 | Y 73% |
| 80 | 4.45 to 4.56 | 1.54 | 0.08 | 0.958 | Y 73% |
| 81 | 4.50 to 4.58 | 1.54 | 0.08 | 0.957 | Y 73% |
| 82 | 4.52 to 4.61 | 1.54 | 0.08 | 0.957 | Y 72% |
| 83 | 4.54 to 4.64 | 1.51 | 0.07 | 0.956 | Y 73% |
| 84 | 4.58 to 4.68 | 1.51 | 0.08 | 0.955 | Y 70% |
| 85 | 4.62 to 4.72 | 1.51 | 0.08 | 0.955 | Y 70% |
| 86 | 4.64 to 4.78 | 1.52 | 0.08 | 0.954 | Y 69% |
| 87 | 4.69 to 4.80 | 1.50 | 0.08 | 0.953 | Y 68% |
| 88 | 4.71 to 4.85 | 1.50 | 0.07 | 0.952 | Y 69% |
| 89 | 4.78 to 4.88 | 1.55 | 0.08 | 0.952 | Y 66% |
| 90 | 4.83 to 5.00 | 1.45 | 0.09 | 0.951 | Y 72% |
| 91 | 4.88 to 5.03 | 1.41 | 0.05 | 0.949 | Y 72% |
| 92 | 4.97 to 5.12 | 1.45 | 0.10 | 0.947 | Y 70% |
| 93 | 5.05 to 5.18 | 1.40 | 0.07 | 0.946 | Y 71% |
| 94 | 5.14 to 5.25 | 1.48 | 0.10 | 0.944 | Y 68% |
| 95 | 5.19 to 5.40 | 1.45 | 0.08 | 0.943 | Y 70% |
| 96 | 5.25 to 5.47 | 1.41 | 0.06 | 0.941 | Y 69% |
| 97 | 5.40 to 5.55 | 1.35 | 0.05 | 0.939 | Y 66% |
| 98 | 5.43 to 5.61 | 1.38 | 0.11 | 0.937 | Y 69% |
| 99 | 5.57 to 5.74 | 1.63 | 0.03 | 0.935 | Y 62% |
| 100 | 5.69 to 5.84 | 1.55 | 0.05 | 0.932 | Y 58% |
| 101 | 5.85 to 5.88 | 1.35 | 0.03 | 0.930 | Y 51% |
| 102 | 5.85 to 5.92 | 1.38 | 0.06 | 0.929 | Y 54% |

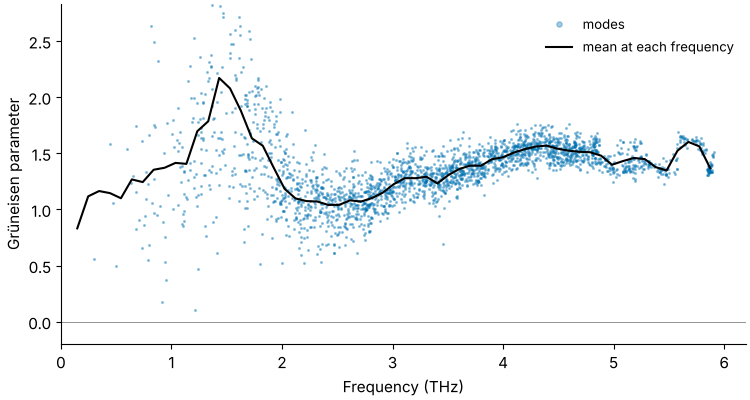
The volume Grüneisen parameters of 2,500 modes of F3 picked at random from the mesh, of which 20 lie outside the plot. A positive one softens as the crystal swells. Modes with a negative one hold 0.0% of the heat capacity at 300 K.

#### Expansion to first order

Warming at a fixed cell builds up a thermal pressure, positive in compression, whose slope with temperature is Σ c·γᵢ/V over the modes, where c is a mode's heat capacity. Letting the cell yield turns that into α = S·Σ c·γ/V. At 300 K, Cv = 2.9168 k per atom and V = 28.679 Å³ per atom, so Cv/V = 1.4042 MPa/K.

| Direction | γ, weighted by heat capacity | Thermal pressure's slope (MPa/K) | α (10⁻⁶/K) |
| --- | --- | --- | --- |
| xx | 1.715 | 2.408 | 25.06 |
| yy | 1.429 | 2.007 | 10.33 |
| zz | 0.987 | 1.386 | −0.75 |
| yz | −0.145 | −0.203 | −6.61 |
| xz | 0.133 | 0.187 | 5.65 |
| xy | 0.043 | 0.060 | 3.59 |

The first three add up to a volume coefficient of 34.6×10⁻⁶/K, and the shears are engineering strains. The tensor's principal values are −2.0, 11.2, 25.5×10⁻⁶/K. Zero-point motion alone swells the static cell by 0.30% in volume. The heat capacity at constant pressure adds T·V·α·C·α, which is 0.0515 k per atom at 300 K.

| T (K) | γ = αBV/Cv | α along a (10⁻⁶/K) | along b | along c | α volume | Volume over the static one (%) | Cp (J/(K mol of atoms)) |
| --- | --- | --- | --- | --- | --- | --- | --- |
| 30 | 1.434 | 7.73 | 2.86 | −0.92 | 7.47 | 0.302 | 5.115 |
| 40 | 1.406 | 11.17 | 4.23 | −0.60 | 12.12 | 0.312 | 8.470 |
| 50 | 1.398 | 13.99 | 5.47 | −0.11 | 16.36 | 0.326 | 11.508 |
| 75 | 1.397 | 18.68 | 7.57 | 1.07 | 23.90 | 0.377 | 16.853 |
| 100 | 1.398 | 21.18 | 8.64 | 1.86 | 28.08 | 0.443 | 19.810 |
| 125 | 1.400 | 22.60 | 9.23 | 2.35 | 30.46 | 0.516 | 21.504 |
| 150 | 1.400 | 23.45 | 9.57 | 2.66 | 31.90 | 0.594 | 22.544 |
| 200 | 1.401 | 24.36 | 9.93 | 3.00 | 33.45 | 0.758 | 23.700 |
| 250 | 1.402 | 24.81 | 10.10 | 3.17 | 34.21 | 0.928 | 24.306 |
| 300 | 1.402 | 25.06 | 10.19 | 3.27 | 34.64 | 1.100 | 24.680 |
| 350 | 1.402 | 25.21 | 10.25 | 3.33 | 34.90 | 1.274 | 24.938 |
| 400 | 1.402 | 25.31 | 10.29 | 3.37 | 35.07 | 1.449 | 25.134 |
| 450 | 1.402 | 25.38 | 10.32 | 3.40 | 35.19 | 1.624 | 25.293 |
| 500 | 1.402 | 25.43 | 10.34 | 3.42 | 35.28 | 1.801 | 25.428 |
| 600 | 1.403 | 25.50 | 10.36 | 3.44 | 35.39 | 2.154 | 25.658 |
| 700 | 1.403 | 25.54 | 10.37 | 3.46 | 35.46 | 2.508 | 25.856 |
| 800 | 1.403 | 25.56 | 10.38 | 3.47 | 35.50 | 2.863 | 26.038 |
| 900 | 1.403 | 25.58 | 10.39 | 3.47 | 35.53 | 3.218 | 26.210 |
| 1000 | 1.403 | 25.59 | 10.40 | 3.48 | 35.55 | 3.574 | 26.376 |

Under 30 K the mesh is too coarse for the few modes that count.

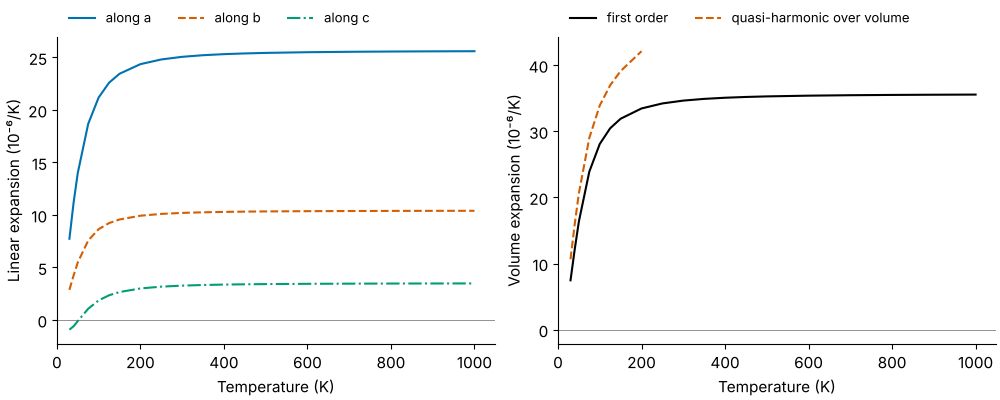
The coefficients of thermal expansion of F3, along the conventional cell's axes to first order (left) and of its volume (right). The quasi-harmonic curve ends where its least free energy leaves the volumes in the fit, or at 1,000 K.

#### The quasi-harmonic approximation over volume

At each of these volumes the cell's shape and the atoms were relaxed in the static potential, and the phonons were calculated again. Energies are in meV per atom, the static one being measured from the static minimum.

| Change (%) | Volume (Å³/atom) | Static energy | Static pressure (GPa) | Lowest mode (THz) | Mean (THz) | Phonons' free energy at 0 K | 300 K | 600 K | 900 K | In the fit |
| --- | --- | --- | --- | --- | --- | --- | --- | --- | --- | --- |
| −3.5 | 27.675 | 6.63 | 2.177 | 0.18 | 3.606 | 22.37 | −47.58 | −204.49 | −401.57 | yes |
| −2.0 | 28.106 | 2.11 | 1.199 | 0.18 | 3.534 | 21.92 | −49.16 | −207.57 | −406.18 | yes |
| −1.0 | 28.392 | 0.52 | 0.583 | 0.18 | 3.482 | 21.60 | −50.35 | −209.91 | −409.68 | yes |
| 0.0 | 28.679 | 0.00 | 0.000 | 0.18 | 3.436 | 21.32 | −51.36 | −211.89 | −412.63 | yes |
| 1.0 | 28.966 | 0.50 | −0.554 | 0.16 | 3.383 | 20.98 | −52.78 | −214.68 | −416.80 | yes |
| 2.0 | 29.253 | 1.96 | −1.082 | 0.18 | 3.349 | 20.78 | −53.22 | −215.51 | −418.03 | no |
| 3.5 | 29.683 | 5.89 | −1.830 | 0.17 | 3.281 | 20.36 | −54.81 | −218.62 | −422.68 | no |
| 5.0 | 30.113 | 11.76 | −2.541 | 0.18 | 3.225 | 20.01 | −55.96 | −220.87 | −426.05 | no |
| 7.0 | 30.687 | 22.45 | −3.413 | 0.17 | 3.132 | 19.43 | −58.37 | −225.62 | −433.15 | no |
| 9.5 | 31.404 | 39.95 | −4.389 | 0.17 | 3.020 | 18.73 | −61.33 | −231.43 | −441.84 | no |

Modes that are imaginary or under 0.1 THz are left out of the sums, and take their entropy with them. So the fit uses the longest run of volumes round the static one in which a real lowest mode keeps a third of its frequency, the share that is left out changes by under 0.05%, the cell relaxed, and the results lie on smooth curves.

The static energy is fitted by a third-order Birch–Murnaghan curve, which gives the calculated pressures within 0.01 GPa, and the phonons' free energy by a parabola, which misses it at 300 K by at most 0.112 meV per atom. Their sum F is least at the equilibrium volume. There B = V·∂²F/∂V², α = (∂s/∂V)/B with s the entropy, and Cp = Cv + T·V·B·α².

| T (K) | Volume (Å³/atom) | B (GPa) | α volume (10⁻⁶/K) | The same to first order | Cp (J/(K mol of atoms)) |
| --- | --- | --- | --- | --- | --- |
| 0 | 28.7675 | 56.3 | 0.0 | 0.0 | 0.000 |
| 50 | 28.7797 | 55.8 | 20.6 | 16.4 | 11.589 |
| 75 | 28.7978 | 55.4 | 29.0 | 23.9 | 16.933 |
| 100 | 28.8207 | 54.9 | 33.9 | 28.1 | 19.886 |
| 125 | 28.8462 | 54.3 | 37.0 | 30.5 | 21.579 |
| 150 | 28.8736 | 53.8 | 39.1 | 31.9 | 22.622 |
| 200 | 28.9327 | 52.7 | 42.1 | 33.5 | 23.795 |

By 250 K the least free energy has left the volumes in the fit, and no value is given.

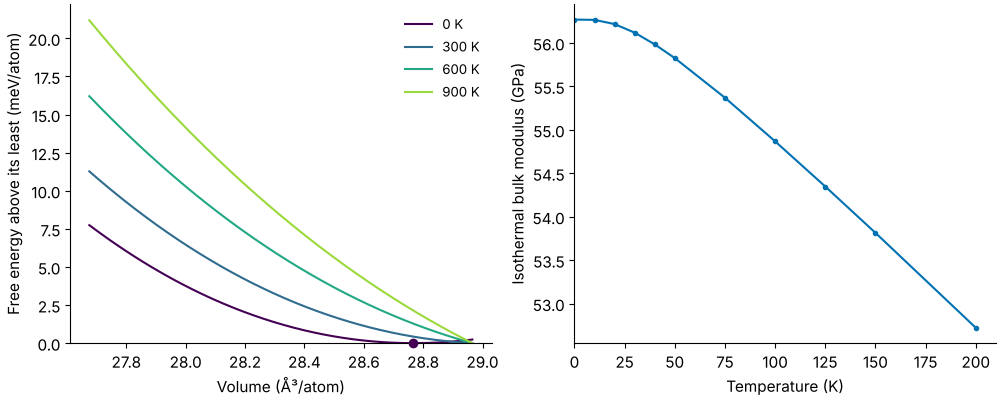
The fitted quasi-harmonic free energy of F3 against volume, each curve measured from its own lowest value, with a dot on each minimum that lies inside the range (left). The bulk modulus is the curvature at the minimum (right).

#### Error bars

The first-order calculation was repeated with a supercell of 612 atoms, a mesh of 6×6×6 and strains of ±1.0%. Its lowest mode is 0.24 THz. At 300 K the two runs give the following.

| Run | α along a (10⁻⁶/K) | along b | along c | α volume | γ = αBV/Cv | Static B (GPa) | Cp (J/(K mol of atoms)) | Entropy (J/(K mol of atoms)) |
| --- | --- | --- | --- | --- | --- | --- | --- | --- |
| Main | 25.06 | 10.19 | 3.27 | 34.64 | 1.40 | 56.83 | 24.68 | 42.17 |
| Repeated | 16.80 | 15.47 | 3.67 | 32.14 | 1.30 | 56.99 | 24.60 | 42.16 |

The route over volume ends at 200 K, so the two theories' difference there is carried to 300 K in proportion to the temperature.

The potential was tested against r²SCAN+rVV10 in a cell of 34 atoms of F3, at rest and with every atom moved at random by about 0.06 Å along each axis, one way and then the opposite way. The part of the forces that changes sign is harmonic, and the part that keeps its sign is anharmonic.

| Part | DFT's rms force (eV/Å) | The potential's over DFT's, by least squares | Rms miss |
| --- | --- | --- | --- |
| Harmonic | 0.3314 | 1.01 | 5% |
| Anharmonic | 0.0438 | 1.02 | 14% |

Scaling each set of constants to match DFT gives a further row. The expansion goes as the cubic constants over the square of the harmonic ones, γ as their plain ratio, B as the harmonic ones, and the entropy as −1.5R times their logarithm.

| Value | Source | Arithmetic | Change |
| --- | --- | --- | --- |
| Volume expansion, first order (10⁻⁶/K) | supercell, mesh and strain | 32.14 − 34.64 | −2.50 |
| Volume expansion, first order (10⁻⁶/K) | the two theories | (42.11 − 33.45) × 300/200 | 12.99 |
| Volume expansion, first order (10⁻⁶/K) | the potential against DFT | 34.64 × (1.01²/1.02 − 1) | 0.00 |
| Grüneisen parameter, αBV/Cv | supercell, mesh and strain | 1.30 − 1.40 | −0.10 |
| Grüneisen parameter, αBV/Cv | the two theories | 12.99 × 0.0405, which is BV/Cv in 10⁶ K | 0.53 |
| Grüneisen parameter, αBV/Cv | the potential against DFT | 1.40 × (1.01/1.02 − 1) | −0.01 |
| Cp (J/(K mol of atoms)) | supercell, mesh and strain | 24.60 − 24.68 | −0.08 |
| Cp (J/(K mol of atoms)) | the expansion's bar | 2 × 13.23/38.72 × 0.43, which is Cp − Cv; 38.72 is the sum of the principal expansions without their signs | 0.29 |
| Vibrational entropy (J/(K mol of atoms)) | supercell, mesh and strain | 42.16 − 42.17 | −0.01 |
| Vibrational entropy (J/(K mol of atoms)) | the potential against DFT | 1.5R × ln 1.01 | 0.12 |
| Static bulk modulus (GPa) | supercell, mesh and strain | 56.99 − 56.83 | 0.16 |
| Static bulk modulus (GPa) | the potential against DFT | 56.83 × (1/1.01 − 1) | −0.56 |

A value's bar is the root of the sum of the squares of its changes, and at least one in the last place that is printed.

### The polymorph's values

| At 300 K | Value | Error bar | The bar covers |
| --- | --- | --- | --- |
| Volume expansion, first order (10⁻⁶/K) | 34.6 | ±13.2 | supercell, mesh and strain; the two theories; the potential against DFT |
| Grüneisen parameter, αBV/Cv | 1.40 | ±0.54 | supercell, mesh and strain; the two theories; the potential against DFT |
| Cp (J/(K mol of atoms)) | 24.68 | ±0.30 | supercell, mesh and strain; the expansion's bar |
| Vibrational entropy (J/(K mol of atoms)) | 42.17 | ±0.12 | supercell, mesh and strain; the potential against DFT |
| Static bulk modulus (GPa) | 56.8 | ±0.6 | supercell, mesh and strain; the potential against DFT |
| Cp (J/(g K)) | 0.261 | ±0.003 | supercell, mesh and strain; the expansion's bar |
| Debye temperature of the hot limit, from the mean square frequency (K) | 226 | not calculated | nothing |

The linear expansion of F3 at 300 K, to first order and in 10⁻⁶/K, is:

| Run | Along a | Along b | Along c | Least principal value | Middle | Greatest |
| --- | --- | --- | --- | --- | --- | --- |
| Main | 25.1 | 10.2 | 3.3 | −2.0 | 11.2 | 25.5 |
| Repeated with other settings | 16.8 | 15.5 | 3.7 | −0.1 | 14.5 | 17.7 |

No bar covers anharmonicity beyond the quasi-harmonic level or the functional's error. The test against DFT enters only as overall ratios of the forces in a fixed cell, and strains nothing, so the potential's error can be far over these bars, most of all in the bulk modulus. Values above room temperature assume that the phase survives. The electrons' heat capacity is left out.

## Inelastic neutron scattering of polymorph F3

The phonons here are calculated in the learned interatomic potential that was used for the structure search.

A neutron that creates a phonon loses that phonon's energy, so the scattering at each momentum transfer Q maps the spectrum. For one mode of angular frequency ω and eigenvector e, the strength is |Σ b·exp(−Q·U·Q/2)·(Q·e)/√m|²·(n + 1)·ħ/(2ω). Σ runs over the primitive cell's N atoms, b is the natural element's coherent scattering length in pymatgen's table, U the atom's mean square displacement, m its mass and n the mode's occupation. The dynamical matrix is taken at Q with the atoms' positions in its phases, so e already holds the phase factor through which the atoms interfere. S(Q, E) is the sum of the strengths in an energy bin, averaged over the directions of Q, and divided by N and by the bin's width. Modes under 0.1 THz are left out.

Polymorph F3's values are those of ordering F3-1 (P-1, 34 atoms) alone. It stands for 100% of the weight at 300 K, which is its own and that of any other orderings that weren't calculated and are assigned to it. It is periodic, so disorder among the sites isn't included.

### Polymorph F3

The phonons are the learned potential's, from a supercell of 1564 atoms. In each of 40 shells of Q, 0.25 1/Å thick, 100 vectors were drawn at random. The table gives S(Q, E) in thousandths of fm² per meV and atom, averaged over ranges of Q in 1/Å. Empty rows are skipped. Below the optical modes the scattering comes from few of the vectors, and is the least sure. Warming fills the low modes, but its thermal factor also weakens every one-phonon line, so the warm spectrum can lie under the cold one at high energies.

| Energy (meV) | 20 K, Q 0 to 2 | 20 K, Q 2 to 4 | 20 K, Q 4 to 6 | 20 K, Q 6 to 8 | 20 K, Q 8 to 10 | 300 K, Q 2 to 10 |
| --- | --- | --- | --- | --- | --- | --- |
| 0.0 to 0.6 | 0.0 | 0.0 | 1.9 | 0.0 | 0.0 | 5.6 |
| 0.6 to 1.3 | 0.1 | 16.1 | 36.5 | 36.3 | 12.3 | 213.9 |
| 1.3 to 1.9 | 0.3 | 5.6 | 33.9 | 42.9 | 74.3 | 229.0 |
| 1.9 to 2.5 | 0.2 | 13.5 | 20.3 | 89.1 | 88.5 | 267.1 |
| 2.5 to 3.2 | 0.9 | 24.8 | 48.7 | 101.2 | 211.7 | 412.1 |
| 3.2 to 3.8 | 1.1 | 36.1 | 103.1 | 169.3 | 260.0 | 555.4 |
| 3.8 to 4.5 | 1.7 | 30.4 | 103.9 | 151.9 | 267.7 | 474.6 |
| 4.5 to 5.1 | 1.9 | 49.2 | 123.4 | 218.1 | 319.8 | 547.1 |
| 5.1 to 5.7 | 2.6 | 51.0 | 143.2 | 250.2 | 403.2 | 595.2 |
| 5.7 to 6.4 | 2.9 | 57.5 | 137.3 | 258.8 | 381.2 | 544.0 |
| 6.4 to 7.0 | 4.4 | 59.5 | 149.0 | 288.1 | 414.7 | 546.1 |
| 7.0 to 7.6 | 5.5 | 64.7 | 176.1 | 328.8 | 492.8 | 601.6 |
| 7.6 to 8.3 | 4.6 | 61.9 | 167.1 | 293.4 | 425.4 | 510.7 |
| 8.3 to 8.9 | 4.6 | 60.4 | 157.3 | 291.8 | 454.7 | 499.5 |
| 8.9 to 9.6 | 5.1 | 60.2 | 156.1 | 320.6 | 471.9 | 498.5 |
| 9.6 to 10.2 | 5.2 | 58.5 | 154.6 | 291.4 | 457.7 | 449.4 |
| 10.2 to 10.8 | 5.2 | 55.8 | 165.0 | 279.8 | 433.6 | 424.1 |
| 10.8 to 11.5 | 6.8 | 58.0 | 158.6 | 278.2 | 450.9 | 403.5 |
| 11.5 to 12.1 | 6.7 | 59.5 | 154.8 | 277.5 | 442.8 | 382.2 |
| 12.1 to 12.7 | 6.9 | 57.0 | 142.8 | 274.8 | 456.0 | 364.7 |
| 12.7 to 13.4 | 7.3 | 55.4 | 151.1 | 280.9 | 417.6 | 342.6 |
| 13.4 to 14.0 | 8.1 | 55.2 | 138.5 | 256.1 | 397.0 | 310.3 |
| 14.0 to 14.6 | 8.4 | 51.7 | 143.2 | 269.3 | 401.3 | 306.0 |
| 14.6 to 15.3 | 9.4 | 55.6 | 145.7 | 276.0 | 433.7 | 310.6 |
| 15.3 to 15.9 | 9.0 | 52.8 | 132.1 | 244.5 | 379.6 | 267.6 |
| 15.9 to 16.6 | 7.0 | 40.6 | 105.8 | 204.9 | 298.5 | 210.8 |
| 16.6 to 17.2 | 7.5 | 41.8 | 114.4 | 196.9 | 315.8 | 212.5 |
| 17.2 to 17.8 | 8.2 | 40.1 | 113.5 | 214.2 | 334.3 | 216.2 |
| 17.8 to 18.5 | 7.1 | 35.9 | 98.3 | 188.9 | 276.7 | 182.6 |
| 18.5 to 19.1 | 7.8 | 42.4 | 106.6 | 211.6 | 314.3 | 202.1 |
| 19.1 to 19.7 | 7.1 | 35.6 | 90.3 | 164.2 | 276.4 | 165.1 |
| 19.7 to 20.4 | 4.9 | 24.1 | 63.7 | 117.6 | 184.9 | 112.0 |
| 20.4 to 21.0 | 3.1 | 16.1 | 40.0 | 67.9 | 108.1 | 65.0 |
| 21.0 to 21.7 | 3.8 | 19.3 | 47.0 | 97.4 | 133.6 | 82.3 |
| 21.7 to 22.3 | 2.6 | 12.4 | 32.0 | 59.0 | 92.7 | 52.8 |
| 22.3 to 22.9 | 3.2 | 16.2 | 38.8 | 72.3 | 112.8 | 63.1 |
| 22.9 to 23.6 | 2.1 | 9.5 | 26.9 | 44.7 | 72.2 | 42.3 |
| 23.6 to 24.2 | 2.1 | 9.7 | 21.7 | 42.6 | 63.7 | 36.0 |
| 24.2 to 24.8 | 3.0 | 12.9 | 34.2 | 60.0 | 97.8 | 45.1 |

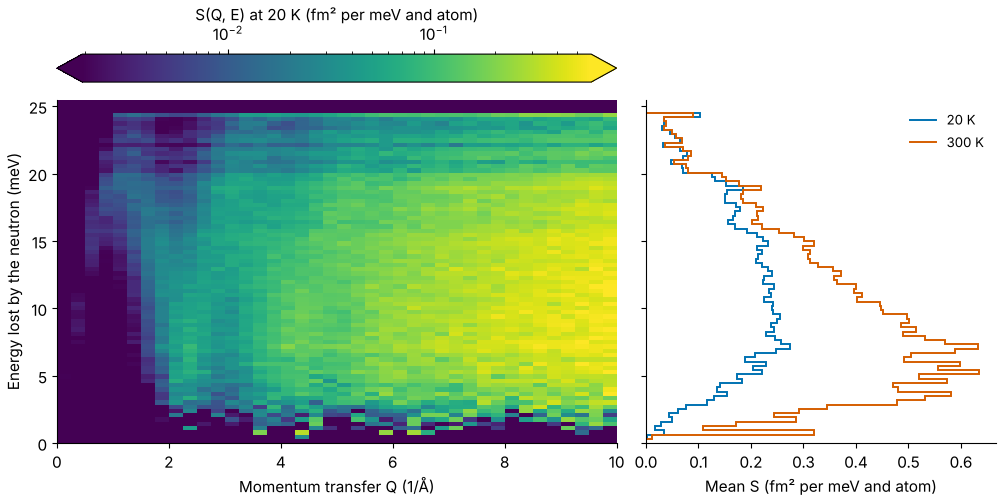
The coherent one-phonon scattering by a powder of F3 at 20 K (left, on a logarithmic scale), and its mean over Q from 2 to 10 1/Å at two temperatures (right). The speckle comes from sampling 100 vectors in each shell of Q.

These are the peaks of the mean spectrum at 20 K. A peak is a bin, 0.32 meV wide, that stands over three combined standard errors above the dip between it and any higher one. The search starts after the first bin that lies wholly above 0.1 THz, and at most the ten highest are listed.

| Energy (meV) | THz | S (fm² per meV and atom) | Standard error of S over ten batches of directions |
| --- | --- | --- | --- |
| 5.9 | 1.42 | 0.2288 | ±0.0067 |
| 7.2 | 1.73 | 0.2734 | ±0.0040 |
| 14.8 | 3.58 | 0.2329 | ±0.0052 |
| 17.4 | 4.20 | 0.1796 | ±0.0035 |
| 18.9 | 4.58 | 0.1840 | ±0.0036 |
| 21.5 | 5.20 | 0.0773 | ±0.0021 |
| 22.4 | 5.43 | 0.0646 | ±0.0023 |
| 24.4 | 5.89 | 0.1024 | ±0.0024 |

### Limits

The bars cover the sampling alone. Incoherent scattering, absorption, scattering by several phonons and the modes' widths are left out, as is which Q and E an instrument can reach.

## Powder patterns and thermal motion of polymorph F3

DFT here is VASP in r²SCAN+rVV10.

The phonons here are calculated in the learned interatomic potential that was used for the structure search.

A powder pattern is how a laboratory would recognise the phase. The lines' places follow from the cell by Bragg's law, λ = 2d sin θ, and their strengths from the structure factor F = Σ f·exp(−2π² g·U·g)·exp(2πi g·r), summed over the atoms. Here g is the reciprocal vector of length 1/d, r an atom's place, U its tensor of mean square displacements, and f its scattering strength. For X-rays f starts at the atomic number and falls with sin θ/λ, and for neutrons it's a fixed length, which doesn't grow with the atomic number. Both come from standard tables for neutral, natural atoms. The wavelength is set to λ = 1.5406 Å (copper Kα₁) throughout.

Polymorph F3's values are those of ordering F3-1 (P-1, 34 atoms) alone. It stands for 100% of the weight at 300 K, which is its own and that of any other orderings that weren't calculated and are assigned to it. It is periodic, so disorder among the sites isn't included.

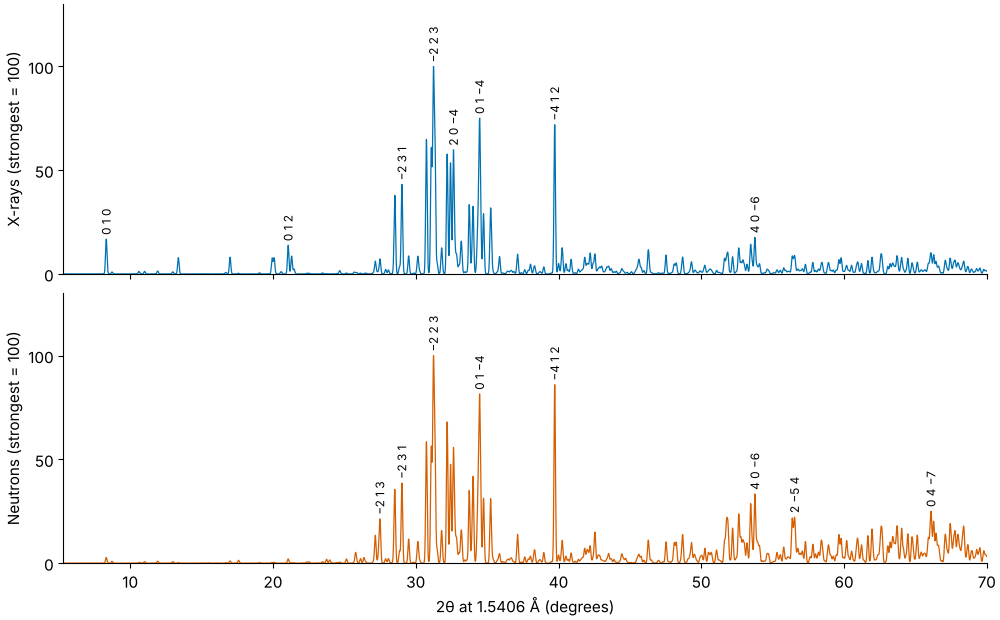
The calculated powder pattern of F3, for X-rays (top) and neutrons (bottom). Lines are given a full width of 0.12°, and some strong peaks are labelled, in the conventional cell of F3, by the reflection that adds the most at their top.

### Polymorph F3

DFT's static cell, in P-1, has a = 8.997, b = 11.065 and c = 11.311 Å, with α = 97.3°, β = 113.2° and γ = 100.9°. The thermal strain comes from the learned potential's phonons in twelve strained cells. To first order it is the elastic compliance times Σ E·γ/V, where E is a mode's energy with its zero-point part, γ its Grüneisen tensor and V the volume. At 300 K that gives 0.79%, 0.32% and 0.11% along a, b and c. The cell then has a = 9.068, b = 11.101 and c = 11.324 Å, with α = 97.5°, β = 113.3° and γ = 100.9°, which is 1.1% larger in volume. The fractional coordinates are left as DFT's.

#### Thermal motion

An atom of mass m has U = Σ E·e·e*/(m·ω²), averaged over the mesh's wave vectors and summed over the branches, where E is a mode's energy with its zero-point part and e the atom's part of its eigenvector. These come from the learned potential's harmonic phonons, on a mesh of 10×8×8. A finite mesh misses a little of the longest waves' motion. At 300 K the distinct sites have the following, in Å², with B = 8π²U for the mean.

| Element and Wyckoff letter | x | y | z | Least U | Middle | Greatest | Mean U | B |
| --- | --- | --- | --- | --- | --- | --- | --- | --- |
| Zn i | 0.6290 | 0.6775 | 0.3950 | 0.0122 | 0.0126 | 0.0353 | 0.0200 | 1.58 |
| Y i | 0.2692 | 0.0046 | 0.0029 | 0.0066 | 0.0096 | 0.0137 | 0.0100 | 0.79 |
| Y i | 0.1405 | 0.1857 | 0.2191 | 0.0084 | 0.0106 | 0.0192 | 0.0127 | 1.01 |
| Y i | 0.6805 | 0.1974 | 0.2440 | 0.0088 | 0.0104 | 0.0134 | 0.0109 | 0.86 |
| Y i | 0.0938 | 0.4625 | 0.3962 | 0.0104 | 0.0137 | 0.0159 | 0.0133 | 1.05 |
| Y i | 0.9680 | 0.1834 | 0.8515 | 0.0085 | 0.0096 | 0.0117 | 0.0099 | 0.78 |
| Y i | 0.4735 | 0.1993 | 0.8413 | 0.0085 | 0.0106 | 0.0125 | 0.0106 | 0.83 |
| Y i | 0.9732 | 0.7651 | 0.4356 | 0.0092 | 0.0113 | 0.0118 | 0.0108 | 0.85 |
| Y i | 0.2578 | 0.0335 | 0.5044 | 0.0078 | 0.0085 | 0.0112 | 0.0092 | 0.72 |
| Y i | 0.6986 | 0.5189 | 0.1582 | 0.0090 | 0.0126 | 0.0140 | 0.0119 | 0.94 |
| Y i | 0.5001 | 0.5832 | 0.6323 | 0.0097 | 0.0142 | 0.0224 | 0.0154 | 1.22 |
| Y i | 0.7980 | 0.4820 | 0.8569 | 0.0086 | 0.0123 | 0.0151 | 0.0120 | 0.95 |
| Y i | 0.6408 | 0.2312 | 0.5790 | 0.0094 | 0.0104 | 0.0117 | 0.0105 | 0.83 |
| Sn i | 0.8955 | 0.0034 | 0.2962 | 0.0062 | 0.0074 | 0.0112 | 0.0083 | 0.65 |
| Sn i | 0.6414 | 0.6942 | 0.9418 | 0.0081 | 0.0093 | 0.0101 | 0.0092 | 0.72 |
| Sn i | 0.5933 | 0.9815 | 0.7004 | 0.0059 | 0.0078 | 0.0139 | 0.0092 | 0.73 |
| Sn i | 0.8560 | 0.3106 | 0.0679 | 0.0082 | 0.0086 | 0.0111 | 0.0093 | 0.74 |

| T (K) | Mean U of Zn | Mean U of Y | Mean U of Sn |
| --- | --- | --- | --- |
| 0 | 0.0030 | 0.0020 | 0.0015 |
| 100 | 0.0072 | 0.0042 | 0.0033 |
| 200 | 0.0135 | 0.0077 | 0.0061 |
| 300 | 0.0200 | 0.0114 | 0.0090 |
| 400 | 0.0266 | 0.0151 | 0.0119 |
| 600 | 0.0398 | 0.0226 | 0.0178 |
| 900 | 0.0596 | 0.0339 | 0.0267 |

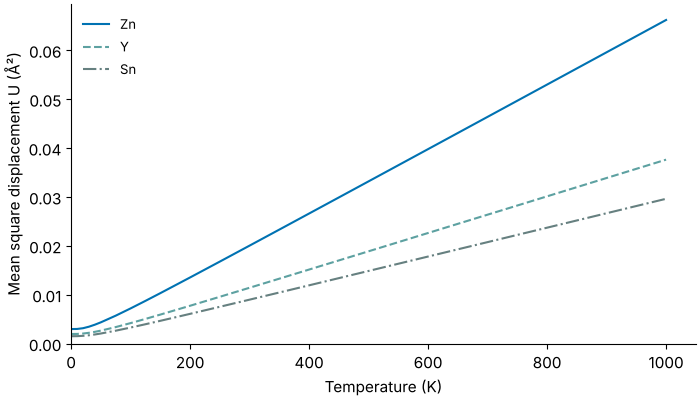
The harmonic mean square displacement along one direction in F3, averaged over directions and over each element's atoms. What remains at 0 K is zero-point motion.

#### The strongest X-ray line, worked through

For −2 2 3, d = 2.8616 Å, so 2θ = 31.23° and sin θ/λ = 0.1747 per Å. Each element's sum is over its atoms in the calculated cell of 34, and holds their phases and thermal factors.

| Element | f (electrons) | Sum, real part | Imaginary part |
| --- | --- | --- | --- |
| Zn | 25.20 | −0.381 | 0.000 |
| Y | 31.75 | 13.872 | 0.000 |
| Sn | 41.80 | 6.221 | 0.000 |

Adding f times each sum gives |F| = 690.9 electrons. The line's strength is |F|² times the number of equivalent reflections, 2, times the Lorentz and polarisation factor (1 + cos²2θ)/(sin²θ·cos θ) = 24.8. Neutrons have the same form without the factor 1 + cos²2θ.

#### Lines

From 2θ = 3.1° to 70°, 422 distinct reflections reach 1% of the strongest for X-rays or for neutrons. These are the 150 strongest. Reflections that overlap are listed apart.

| h k l | d (Å) | 2θ (°) | Equivalents | X-ray F (electrons) | X-ray strength (strongest = 100) | Neutron F (fm) | Neutron strength (strongest = 100) |
| --- | --- | --- | --- | --- | --- | --- | --- |
| 0 1 0 | 10.6152 | 8.32 | 2 | 84.3 | 22.6 | 7.8 | 3.2 |
| 0 1 1 | 6.6161 | 13.37 | 2 | 93.0 | 10.6 | 4.2 | 0.4 |
| 0 2 −1 | 5.2129 | 17.00 | 2 | 120.3 | 10.8 | 9.8 | 1.2 |
| 2 0 −1 | 4.4487 | 19.94 | 2 | 137.2 | 10.1 | 6.4 | 0.4 |
| −2 1 1 | 4.4182 | 20.08 | 2 | 139.2 | 10.3 | 7.1 | 0.5 |
| 0 1 2 | 4.2141 | 21.06 | 2 | 196.4 | 18.6 | 16.8 | 2.4 |
| 0 2 −2 | 4.1669 | 21.31 | 2 | 157.0 | 11.6 | 4.9 | 0.2 |
| 0 1 −3 | 3.4517 | 25.79 | 2 | 42.1 | 0.6 | 32.1 | 5.8 |
| 2 0 1 | 3.2798 | 27.17 | 2 | 169.8 | 8.1 | 55.0 | 15.5 |
| 2 1 −3 | 3.2500 | 27.42 | 2 | 71.7 | 1.4 | 38.5 | 7.5 |
| 2 −2 1 | 3.2407 | 27.50 | 2 | 59.6 | 1.0 | 36.0 | 6.5 |
| −2 1 3 | 3.2407 | 27.50 | 2 | 173.9 | 8.3 | 56.3 | 15.9 |
| 2 2 −1 | 3.1254 | 28.54 | 2 | 430.6 | 47.1 | 86.2 | 34.7 |
| 2 −3 0 | 3.0909 | 28.86 | 2 | 135.3 | 4.5 | 38.3 | 6.7 |
| −2 3 1 | 3.0733 | 29.03 | 2 | 486.3 | 58.0 | 99.6 | 44.9 |
| 0 1 3 | 3.0251 | 29.50 | 2 | 222.1 | 11.7 | 55.5 | 13.5 |
| 1 3 0 | 2.9622 | 30.15 | 2 | 218.7 | 10.8 | 52.0 | 11.4 |
| 2 1 1 | 2.9055 | 30.75 | 2 | 634.4 | 87.2 | 129.5 | 68.0 |
| 2 2 −3 | 2.8745 | 31.09 | 2 | 613.4 | 79.6 | 126.6 | 63.7 |
| −2 2 3 | 2.8616 | 31.23 | 2 | 690.9 | 100.0 | 144.1 | 81.8 |
| 2 2 0 | 2.8596 | 31.25 | 2 | 345.6 | 25.0 | 83.0 | 27.1 |
| 2 −3 1 | 2.8517 | 31.34 | 2 | 625.8 | 81.4 | 130.0 | 66.1 |
| −3 2 1 | 2.8379 | 31.50 | 2 | 180.3 | 6.7 | 44.3 | 7.6 |
| −2 3 2 | 2.8108 | 31.81 | 2 | 286.9 | 16.6 | 68.7 | 18.0 |
| 0 3 −3 | 2.7779 | 32.20 | 2 | 603.5 | 71.4 | 139.4 | 72.3 |
| 3 −1 0 | 2.7759 | 32.22 | 2 | 152.4 | 4.6 | 37.5 | 5.2 |
| 2 −1 2 | 2.7581 | 32.43 | 2 | 605.9 | 70.9 | 121.7 | 54.3 |
| 2 0 −4 | 2.7411 | 32.64 | 2 | 627.5 | 75.0 | 127.5 | 58.9 |
| 3 1 −2 | 2.7332 | 32.74 | 2 | 271.9 | 14.0 | 66.7 | 16.0 |
| −3 1 3 | 2.7248 | 32.84 | 2 | 209.0 | 8.2 | 50.2 | 9.0 |
| 1 0 3 | 2.7211 | 32.89 | 2 | 162.0 | 4.9 | 39.0 | 5.4 |
| 1 −4 1 | 2.7101 | 33.03 | 2 | 169.3 | 5.3 | 39.2 | 5.5 |
| 2 −2 2 | 2.6994 | 33.16 | 2 | 228.0 | 9.6 | 47.6 | 8.0 |
| 2 1 −4 | 2.6971 | 33.19 | 2 | 207.2 | 7.9 | 41.5 | 6.1 |
| 3 −2 0 | 2.6939 | 33.23 | 2 | 197.7 | 7.2 | 47.8 | 8.0 |
| 0 4 0 | 2.6538 | 33.75 | 2 | 503.5 | 44.9 | 109.3 | 40.8 |
| 2 0 2 | 2.6405 | 33.92 | 2 | 187.0 | 6.1 | 43.3 | 6.3 |
| 0 3 2 | 2.6334 | 34.02 | 2 | 494.5 | 42.6 | 118.8 | 47.4 |
| 3 1 −3 | 2.6122 | 34.30 | 2 | 187.0 | 6.0 | 43.0 | 6.1 |
| 1 3 1 | 2.6083 | 34.35 | 2 | 227.4 | 8.8 | 52.3 | 9.0 |
| 0 4 −2 | 2.6065 | 34.38 | 2 | 340.6 | 19.7 | 86.7 | 24.7 |
| 0 1 −4 | 2.5999 | 34.47 | 2 | 714.1 | 86.3 | 157.0 | 80.8 |
| 0 2 3 | 2.5944 | 34.54 | 2 | 390.8 | 25.7 | 80.2 | 21.0 |
| 2 3 −2 | 2.5796 | 34.75 | 2 | 484.3 | 39.0 | 106.2 | 36.4 |
| 2 −4 0 | 2.5449 | 35.24 | 2 | 463.0 | 34.6 | 101.2 | 32.2 |
| 2 3 −1 | 2.5406 | 35.30 | 2 | 296.3 | 14.1 | 47.0 | 6.9 |
| −2 4 1 | 2.5014 | 35.87 | 2 | 266.2 | 11.0 | 39.7 | 4.8 |
| 3 −2 1 | 2.4188 | 37.14 | 2 | 244.6 | 8.6 | 61.7 | 10.9 |
| 0 4 −3 | 2.3633 | 38.04 | 2 | 187.2 | 4.8 | 25.3 | 1.7 |
| 1 4 −3 | 2.3093 | 38.97 | 2 | 188.2 | 4.6 | 47.6 | 5.9 |
| −4 1 2 | 2.2667 | 39.73 | 2 | 883.6 | 96.6 | 198.8 | 100.0 |
| 2 −1 3 | 2.2520 | 40.00 | 2 | 234.6 | 6.7 | 42.6 | 4.5 |
| 2 3 −4 | 2.2390 | 40.25 | 2 | 220.5 | 5.8 | 36.5 | 3.3 |
| 2 0 −5 | 2.2383 | 40.26 | 2 | 213.4 | 5.5 | 37.6 | 3.5 |
| 0 3 3 | 2.2054 | 40.89 | 2 | 269.1 | 8.4 | 45.7 | 5.0 |
| 0 4 2 | 2.1578 | 41.83 | 2 | 289.0 | 9.2 | 56.7 | 7.4 |
| 2 4 −2 | 2.1499 | 41.99 | 2 | 215.9 | 5.1 | 50.3 | 5.8 |
| 0 5 −2 | 2.1387 | 42.22 | 2 | 341.5 | 12.6 | 62.6 | 8.9 |
| 2 2 2 | 2.1291 | 42.42 | 2 | 241.9 | 6.3 | 36.0 | 2.9 |
| 0 5 0 | 2.1230 | 42.55 | 2 | 238.5 | 6.0 | 65.1 | 9.5 |
| 2 −5 0 | 2.1230 | 42.55 | 2 | 249.0 | 6.6 | 58.9 | 7.8 |
| −2 5 1 | 2.0783 | 43.51 | 2 | 186.8 | 3.5 | 46.8 | 4.7 |
| 0 3 −5 | 1.9604 | 46.27 | 2 | 348.2 | 10.7 | 69.8 | 9.4 |
| −2 5 2 | 1.9587 | 46.32 | 2 | 240.6 | 5.1 | 42.4 | 3.5 |
| 0 1 5 | 1.9115 | 47.53 | 2 | 384.3 | 12.2 | 80.1 | 11.9 |
| 2 −2 4 | 1.8907 | 48.09 | 2 | 234.2 | 4.4 | 59.5 | 6.4 |
| 0 4 3 | 1.8885 | 48.15 | 2 | 182.6 | 2.7 | 51.6 | 4.8 |
| 2 1 −6 | 1.8847 | 48.25 | 2 | 282.4 | 6.4 | 73.2 | 9.7 |
| 0 3 4 | 1.8682 | 48.70 | 2 | 354.8 | 9.9 | 90.6 | 14.6 |
| 0 5 −4 | 1.8463 | 49.32 | 2 | 297.6 | 6.7 | 77.1 | 10.3 |
| 0 6 −1 | 1.8140 | 50.26 | 2 | 263.0 | 5.0 | 69.7 | 8.2 |
| 2 5 −3 | 1.8061 | 50.49 | 2 | 94.7 | 0.6 | 53.6 | 4.8 |
| 2 5 −1 | 1.7867 | 51.08 | 2 | 178.0 | 2.2 | 58.4 | 5.6 |
| 0 6 0 | 1.7692 | 51.62 | 2 | 367.7 | 9.3 | 82.6 | 11.0 |
| −2 6 1 | 1.7651 | 51.75 | 2 | 263.3 | 4.7 | 83.4 | 11.2 |
| 3 2 −6 | 1.7637 | 51.79 | 2 | 224.0 | 3.4 | 66.7 | 7.1 |
| 4 2 −5 | 1.7613 | 51.87 | 2 | 407.3 | 11.2 | 107.9 | 18.6 |
| 4 −4 1 | 1.7512 | 52.19 | 2 | 367.9 | 9.1 | 96.6 | 14.7 |
| 4 3 −2 | 1.7381 | 52.62 | 2 | 350.0 | 8.0 | 84.6 | 11.2 |
| 0 6 −3 | 1.7376 | 52.63 | 2 | 298.1 | 5.8 | 84.9 | 11.3 |
| 4 2 0 | 1.7327 | 52.79 | 2 | 284.8 | 5.3 | 77.3 | 9.3 |
| 0 1 −6 | 1.7292 | 52.91 | 2 | 348.0 | 7.9 | 84.7 | 11.1 |
| 0 2 −6 | 1.7259 | 53.02 | 2 | 291.4 | 5.5 | 80.8 | 10.1 |
| 4 3 −4 | 1.7206 | 53.19 | 2 | 196.7 | 2.5 | 57.8 | 5.1 |
| 4 −2 2 | 1.7128 | 53.45 | 2 | 463.8 | 13.6 | 113.1 | 19.5 |
| 2 1 4 | 1.7125 | 53.46 | 2 | 268.3 | 4.6 | 89.4 | 12.2 |
| −4 5 2 | 1.7094 | 53.57 | 2 | 333.6 | 7.0 | 81.7 | 10.1 |
| 4 0 −6 | 1.7043 | 53.74 | 2 | 496.6 | 15.4 | 123.5 | 23.0 |
| −4 4 4 | 1.7035 | 53.77 | 2 | 367.5 | 8.4 | 102.8 | 15.9 |
| 4 −5 0 | 1.7004 | 53.88 | 2 | 244.9 | 3.7 | 73.3 | 8.1 |
| −2 2 6 | 1.6976 | 53.97 | 2 | 225.5 | 3.2 | 77.1 | 8.9 |
| −4 3 5 | 1.6943 | 54.08 | 2 | 303.1 | 5.7 | 70.3 | 7.4 |
| 3 1 3 | 1.6601 | 55.29 | 2 | 195.5 | 2.2 | 59.6 | 5.1 |
| 2 4 2 | 1.6467 | 55.78 | 2 | 222.3 | 2.8 | 65.4 | 6.1 |
| 2 4 −6 | 1.6312 | 56.36 | 2 | 397.8 | 8.9 | 117.4 | 19.3 |
| −2 4 5 | 1.6298 | 56.41 | 2 | 199.8 | 2.2 | 63.9 | 5.7 |
| −2 5 4 | 1.6277 | 56.49 | 2 | 299.0 | 5.0 | 87.5 | 10.7 |
| 2 −5 4 | 1.6260 | 56.55 | 2 | 370.3 | 7.6 | 109.5 | 16.7 |
| 3 5 −2 | 1.6065 | 57.30 | 2 | 212.5 | 2.4 | 59.9 | 4.9 |
| 4 2 1 | 1.5937 | 57.81 | 2 | 358.9 | 6.8 | 83.1 | 9.3 |
| 5 2 −2 | 1.5792 | 58.39 | 2 | 295.2 | 4.5 | 85.8 | 9.7 |
| −4 5 4 | 1.5494 | 59.62 | 2 | 345.9 | 5.9 | 85.5 | 9.4 |
| −2 1 7 | 1.5483 | 59.67 | 2 | 258.9 | 3.3 | 68.3 | 6.0 |
| 4 −6 0 | 1.5454 | 59.79 | 2 | 404.0 | 8.0 | 94.9 | 11.5 |
| 5 −1 1 | 1.5359 | 60.20 | 2 | 233.7 | 2.6 | 69.4 | 6.1 |
| −2 7 1 | 1.5283 | 60.53 | 2 | 292.0 | 4.1 | 62.5 | 4.9 |
| 5 2 −1 | 1.5193 | 60.93 | 2 | 230.1 | 2.5 | 66.5 | 5.5 |
| 0 7 −3 | 1.5181 | 60.98 | 2 | 323.9 | 4.9 | 79.5 | 7.8 |
| 0 2 6 | 1.5126 | 61.23 | 2 | 349.3 | 5.7 | 87.4 | 9.4 |
| 2 5 −6 | 1.5029 | 61.67 | 2 | 434.7 | 8.7 | 110.1 | 14.8 |
| 2 −6 4 | 1.4964 | 61.96 | 2 | 451.4 | 9.2 | 114.9 | 16.0 |
| 2 1 5 | 1.4839 | 62.55 | 2 | 246.7 | 2.7 | 64.4 | 4.9 |
| 4 2 −7 | 1.4833 | 62.57 | 2 | 324.5 | 4.7 | 75.1 | 6.7 |
| 4 −4 3 | 1.4822 | 62.62 | 2 | 308.2 | 4.2 | 70.6 | 5.9 |
| 2 6 0 | 1.4811 | 62.68 | 2 | 267.5 | 3.2 | 77.9 | 7.2 |
| −2 2 7 | 1.4729 | 63.06 | 2 | 323.7 | 4.6 | 87.9 | 9.1 |
| 4 0 3 | 1.4696 | 63.22 | 2 | 344.2 | 5.1 | 81.5 | 7.8 |
| −2 5 5 | 1.4664 | 63.38 | 2 | 296.1 | 3.8 | 83.3 | 8.1 |
| −2 7 2 | 1.4653 | 63.43 | 2 | 245.2 | 2.6 | 72.3 | 6.1 |
| 2 5 2 | 1.4594 | 63.72 | 2 | 442.0 | 8.3 | 113.6 | 15.0 |
| −4 2 7 | 1.4531 | 64.03 | 2 | 411.2 | 7.1 | 103.4 | 12.3 |
| 5 3 −5 | 1.4502 | 64.17 | 2 | 257.6 | 2.8 | 80.2 | 7.4 |
| −2 4 6 | 1.4443 | 64.46 | 2 | 287.2 | 3.4 | 64.6 | 4.8 |
| −2 6 4 | 1.4441 | 64.47 | 2 | 395.6 | 6.5 | 99.5 | 11.3 |
| 1 6 2 | 1.4388 | 64.74 | 2 | 211.4 | 1.8 | 65.5 | 4.9 |
| 4 4 −6 | 1.4372 | 64.82 | 2 | 244.4 | 2.5 | 70.2 | 5.6 |
| 6 1 −3 | 1.4313 | 65.12 | 2 | 317.6 | 4.1 | 84.5 | 8.0 |
| −4 4 6 | 1.4308 | 65.14 | 2 | 236.6 | 2.3 | 66.9 | 5.0 |
| −6 4 3 | 1.4161 | 65.91 | 2 | 383.8 | 5.8 | 104.8 | 12.2 |
| 2 −2 6 | 1.4139 | 66.02 | 2 | 440.5 | 7.7 | 111.7 | 13.8 |
| 0 4 −7 | 1.4123 | 66.11 | 2 | 506.3 | 10.1 | 141.9 | 22.2 |
| 2 1 −8 | 1.4092 | 66.27 | 2 | 469.9 | 8.7 | 121.6 | 16.2 |
| 6 0 −1 | 1.4085 | 66.31 | 2 | 291.8 | 3.3 | 69.2 | 5.3 |
| 4 5 −2 | 1.4062 | 66.43 | 2 | 408.8 | 6.5 | 108.9 | 13.0 |
| 6 1 −5 | 1.4025 | 66.63 | 2 | 320.2 | 4.0 | 80.0 | 7.0 |
| −6 4 1 | 1.3946 | 67.06 | 2 | 313.5 | 3.8 | 78.5 | 6.7 |
| −6 3 5 | 1.3934 | 67.12 | 2 | 366.0 | 5.1 | 94.1 | 9.6 |
| 6 −2 0 | 1.3880 | 67.42 | 2 | 458.8 | 8.0 | 121.1 | 15.7 |
| −4 7 2 | 1.3834 | 67.67 | 2 | 351.5 | 4.6 | 90.7 | 8.8 |
| −6 1 6 | 1.3814 | 67.78 | 2 | 460.9 | 7.9 | 122.5 | 16.0 |
| 6 −3 0 | 1.3785 | 67.95 | 2 | 239.0 | 2.1 | 69.0 | 5.1 |
| 6 0 −6 | 1.3775 | 68.00 | 2 | 275.7 | 2.8 | 78.6 | 6.5 |
| 0 7 −5 | 1.3727 | 68.27 | 2 | 207.5 | 1.6 | 70.4 | 5.2 |
| 4 −7 1 | 1.3712 | 68.36 | 2 | 227.3 | 1.9 | 72.3 | 5.5 |
| 4 1 −8 | 1.3707 | 68.38 | 2 | 235.2 | 2.0 | 71.9 | 5.4 |
| 4 0 −8 | 1.3706 | 68.39 | 2 | 261.3 | 2.5 | 69.3 | 5.0 |
| 6 2 −4 | 1.3666 | 68.62 | 2 | 263.6 | 2.5 | 71.3 | 5.3 |
| 2 7 −4 | 1.3653 | 68.69 | 2 | 316.7 | 3.6 | 85.9 | 7.7 |
| 2 −8 2 | 1.3550 | 69.29 | 2 | 301.3 | 3.2 | 81.9 | 6.9 |
| −6 5 2 | 1.3511 | 69.52 | 2 | 303.5 | 3.3 | 84.4 | 7.3 |

### Limits

Texture, absorption, anomalous scattering and diffuse scattering are left out. Each ordering is periodic, so lines that come only from its order would be weaker, broader or absent in a disordered sample.

## Local structure and the atoms' vibrations of polymorph F3

The phonons here are calculated in the learned interatomic potential that was used for the structure search.

Total scattering and X-ray absorption fine structure see distances between atoms, blurred by vibration. Neighbours tend to move together, so the blur is less than their separate motions would give. For two atoms joined by the unit vector d, the mean square relative displacement is σ² = d·U₁·d + d·U₂·d − 2⟨(d·u₁)(d·u₂)⟩, where U is an atom's own mean square displacement and the last term is summed over all the phonons with their phases.

Polymorph F3's values are those of ordering F3-1 (P-1, 34 atoms) alone. It stands for 100% of the weight at 300 K, which is its own and that of any other orderings that weren't calculated and are assigned to it. It is periodic, so disorder among the sites isn't included.

### Polymorph F3

The phonons are the learned potential's, from a supercell of 1564 atoms and a mesh of 10×8×8 wave vectors. Distances are those of its static structure, with no thermal expansion.

#### Near contacts

Each row is a set of contacts that symmetry makes equal, in the first shell of its two elements. Two elements are listed if their shortest distance is within 1.25 times the larger of their nearest-neighbour distances. A shell ends at the widest gap in their distances that begins within 1.35 times the shortest. σ² is in Å². The last column is the share of the two atoms' separate motion at 300 K that their moving together removes.

| Pair | Length (Å) | In the primitive cell | σ² at 20 K | σ² at 100 K | σ² at 200 K | σ² at 300 K | σ² at 450 K | σ² at 600 K | Correlation |
| --- | --- | --- | --- | --- | --- | --- | --- | --- | --- |
| Y–Zn | 2.821 | 2 | 0.0026 | 0.0032 | 0.0051 | 0.0072 | 0.0105 | 0.0138 | 75% |
| Y–Zn | 2.878 | 2 | 0.0028 | 0.0037 | 0.0060 | 0.0085 | 0.0125 | 0.0165 | 65% |
| Y–Zn | 2.906 | 2 | 0.0029 | 0.0038 | 0.0061 | 0.0087 | 0.0127 | 0.0169 | 62% |
| Y–Zn | 3.072 | 2 | 0.0042 | 0.0073 | 0.0130 | 0.0191 | 0.0284 | 0.0377 | 52% |
| Y–Zn | 3.093 | 2 | 0.0034 | 0.0054 | 0.0094 | 0.0136 | 0.0201 | 0.0267 | 44% |
| Y–Zn | 3.351 | 2 | 0.0052 | 0.0109 | 0.0202 | 0.0298 | 0.0444 | 0.0591 | 14% |
| Y–Zn | 3.441 | 2 | 0.0057 | 0.0126 | 0.0236 | 0.0350 | 0.0522 | 0.0695 | 13% |
| Y–Zn | 3.446 | 2 | 0.0059 | 0.0134 | 0.0253 | 0.0375 | 0.0560 | 0.0745 | 1% |
| Y–Zn | 3.652 | 2 | 0.0062 | 0.0148 | 0.0281 | 0.0417 | 0.0623 | 0.0829 | −6% |
| Y–Y | 3.314 | 2 | 0.0027 | 0.0040 | 0.0068 | 0.0098 | 0.0144 | 0.0191 | 49% |
| Y–Y | 3.314 | 1 | 0.0029 | 0.0042 | 0.0071 | 0.0103 | 0.0152 | 0.0201 | 62% |
| Y–Y | 3.319 | 2 | 0.0028 | 0.0040 | 0.0067 | 0.0097 | 0.0143 | 0.0190 | 51% |
| Y–Y | 3.332 | 2 | 0.0028 | 0.0041 | 0.0070 | 0.0101 | 0.0150 | 0.0198 | 66% |
| Y–Y | 3.366 | 2 | 0.0028 | 0.0040 | 0.0067 | 0.0097 | 0.0143 | 0.0189 | 57% |
| Y–Y | 3.395 | 2 | 0.0029 | 0.0043 | 0.0074 | 0.0107 | 0.0158 | 0.0210 | 54% |
| Y–Y | 3.420 | 2 | 0.0028 | 0.0041 | 0.0070 | 0.0101 | 0.0150 | 0.0198 | 47% |
| Y–Y | 3.444 | 2 | 0.0031 | 0.0047 | 0.0081 | 0.0118 | 0.0175 | 0.0232 | 60% |
| Y–Y | 3.449 | 2 | 0.0030 | 0.0045 | 0.0077 | 0.0112 | 0.0166 | 0.0220 | 47% |
| Y–Y | 3.452 | 2 | 0.0030 | 0.0045 | 0.0077 | 0.0111 | 0.0164 | 0.0218 | 50% |
| Y–Y | 3.466 | 1 | 0.0031 | 0.0048 | 0.0083 | 0.0121 | 0.0179 | 0.0237 | 51% |
| Y–Y | 3.470 | 2 | 0.0030 | 0.0046 | 0.0079 | 0.0115 | 0.0170 | 0.0225 | 44% |
| Y–Y | 3.491 | 2 | 0.0030 | 0.0047 | 0.0081 | 0.0118 | 0.0174 | 0.0231 | 47% |
| Y–Y | 3.507 | 2 | 0.0030 | 0.0046 | 0.0079 | 0.0115 | 0.0170 | 0.0226 | 43% |
| Y–Y | 3.514 | 2 | 0.0031 | 0.0047 | 0.0080 | 0.0117 | 0.0173 | 0.0229 | 50% |
| Y–Y | 3.518 | 2 | 0.0033 | 0.0054 | 0.0095 | 0.0139 | 0.0206 | 0.0273 | 49% |
| Y–Y | 3.520 | 2 | 0.0031 | 0.0047 | 0.0081 | 0.0117 | 0.0174 | 0.0230 | 46% |
| Y–Y | 3.547 | 2 | 0.0031 | 0.0049 | 0.0085 | 0.0124 | 0.0184 | 0.0244 | 50% |
| Y–Y | 3.556 | 2 | 0.0031 | 0.0048 | 0.0083 | 0.0120 | 0.0178 | 0.0236 | 44% |
| Y–Y | 3.558 | 2 | 0.0029 | 0.0043 | 0.0073 | 0.0106 | 0.0156 | 0.0207 | 38% |
| Y–Y | 3.585 | 2 | 0.0034 | 0.0054 | 0.0096 | 0.0140 | 0.0207 | 0.0275 | 40% |
| Y–Y | 3.601 | 2 | 0.0033 | 0.0052 | 0.0090 | 0.0132 | 0.0195 | 0.0259 | 37% |
| Y–Y | 3.617 | 2 | 0.0032 | 0.0050 | 0.0088 | 0.0129 | 0.0190 | 0.0253 | 41% |
| Y–Y | 3.619 | 2 | 0.0033 | 0.0053 | 0.0094 | 0.0137 | 0.0203 | 0.0269 | 35% |
| Y–Y | 3.627 | 2 | 0.0034 | 0.0055 | 0.0097 | 0.0141 | 0.0209 | 0.0278 | 46% |
| Y–Y | 3.630 | 1 | 0.0034 | 0.0058 | 0.0102 | 0.0150 | 0.0222 | 0.0295 | 45% |
| Y–Y | 3.632 | 2 | 0.0033 | 0.0052 | 0.0091 | 0.0132 | 0.0196 | 0.0260 | 42% |
| Y–Y | 3.653 | 2 | 0.0032 | 0.0052 | 0.0091 | 0.0132 | 0.0196 | 0.0260 | 38% |
| Y–Y | 3.667 | 2 | 0.0036 | 0.0061 | 0.0109 | 0.0160 | 0.0237 | 0.0315 | 43% |
| Y–Y | 3.676 | 2 | 0.0032 | 0.0050 | 0.0088 | 0.0128 | 0.0189 | 0.0251 | 41% |
| Y–Y | 3.681 | 2 | 0.0038 | 0.0070 | 0.0127 | 0.0187 | 0.0279 | 0.0370 | 43% |
| Y–Y | 3.693 | 4 | 0.0033 | 0.0052 | 0.0092 | 0.0135 | 0.0199 | 0.0265 | 36% |
| Y–Y | 3.700 | 2 | 0.0036 | 0.0062 | 0.0110 | 0.0162 | 0.0240 | 0.0319 | 33% |
| Y–Y | 3.702 | 2 | 0.0034 | 0.0057 | 0.0102 | 0.0149 | 0.0220 | 0.0293 | 29% |
| Y–Y | 3.720 | 2 | 0.0035 | 0.0058 | 0.0104 | 0.0152 | 0.0225 | 0.0299 | 33% |
| Y–Y | 3.737 | 2 | 0.0037 | 0.0065 | 0.0118 | 0.0173 | 0.0257 | 0.0342 | 38% |
| Y–Y | 3.765 | 2 | 0.0037 | 0.0066 | 0.0119 | 0.0175 | 0.0260 | 0.0345 | 30% |
| Y–Y | 3.776 | 2 | 0.0037 | 0.0070 | 0.0126 | 0.0186 | 0.0276 | 0.0367 | 26% |
| Y–Y | 3.777 | 1 | 0.0039 | 0.0070 | 0.0128 | 0.0188 | 0.0280 | 0.0372 | 26% |
| Y–Y | 3.799 | 2 | 0.0033 | 0.0054 | 0.0096 | 0.0141 | 0.0208 | 0.0277 | 24% |
| Y–Y | 3.820 | 2 | 0.0040 | 0.0075 | 0.0138 | 0.0203 | 0.0301 | 0.0401 | 10% |
| Y–Y | 3.824 | 2 | 0.0038 | 0.0069 | 0.0126 | 0.0185 | 0.0276 | 0.0366 | 25% |
| Y–Y | 3.840 | 2 | 0.0037 | 0.0065 | 0.0118 | 0.0173 | 0.0256 | 0.0341 | 18% |
| Y–Y | 3.854 | 2 | 0.0037 | 0.0065 | 0.0118 | 0.0173 | 0.0258 | 0.0342 | 21% |
| Y–Y | 3.860 | 2 | 0.0037 | 0.0064 | 0.0116 | 0.0170 | 0.0253 | 0.0336 | 18% |
| Y–Y | 3.865 | 2 | 0.0050 | 0.0115 | 0.0217 | 0.0321 | 0.0480 | 0.0638 | 4% |
| Y–Y | 3.915 | 2 | 0.0032 | 0.0051 | 0.0090 | 0.0132 | 0.0195 | 0.0259 | 22% |
| Y–Y | 3.945 | 2 | 0.0034 | 0.0055 | 0.0098 | 0.0144 | 0.0213 | 0.0283 | 17% |
| Y–Y | 3.993 | 2 | 0.0035 | 0.0060 | 0.0107 | 0.0157 | 0.0233 | 0.0310 | 19% |
| Y–Y | 4.025 | 2 | 0.0040 | 0.0075 | 0.0137 | 0.0202 | 0.0300 | 0.0399 | 12% |
| Y–Y | 4.039 | 1 | 0.0045 | 0.0092 | 0.0171 | 0.0252 | 0.0376 | 0.0500 | 8% |
| Y–Y | 4.117 | 2 | 0.0039 | 0.0073 | 0.0133 | 0.0196 | 0.0292 | 0.0388 | 14% |
| Y–Y | 4.128 | 2 | 0.0037 | 0.0065 | 0.0118 | 0.0173 | 0.0257 | 0.0341 | 21% |
| Y–Y | 4.140 | 2 | 0.0036 | 0.0063 | 0.0113 | 0.0165 | 0.0246 | 0.0326 | 16% |
| Y–Y | 4.222 | 2 | 0.0039 | 0.0073 | 0.0133 | 0.0196 | 0.0292 | 0.0388 | 10% |
| Y–Y | 4.257 | 2 | 0.0038 | 0.0069 | 0.0124 | 0.0183 | 0.0272 | 0.0361 | 16% |
| Y–Y | 4.271 | 2 | 0.0038 | 0.0072 | 0.0132 | 0.0194 | 0.0288 | 0.0383 | 9% |
| Y–Sn | 3.048 | 2 | 0.0020 | 0.0026 | 0.0041 | 0.0058 | 0.0085 | 0.0113 | 54% |
| Y–Sn | 3.074 | 2 | 0.0022 | 0.0029 | 0.0047 | 0.0067 | 0.0099 | 0.0131 | 55% |
| Y–Sn | 3.079 | 2 | 0.0021 | 0.0028 | 0.0045 | 0.0064 | 0.0094 | 0.0124 | 50% |
| Y–Sn | 3.086 | 2 | 0.0022 | 0.0029 | 0.0047 | 0.0068 | 0.0099 | 0.0131 | 54% |
| Y–Sn | 3.094 | 2 | 0.0022 | 0.0030 | 0.0050 | 0.0072 | 0.0106 | 0.0140 | 55% |
| Y–Sn | 3.125 | 2 | 0.0024 | 0.0033 | 0.0055 | 0.0079 | 0.0116 | 0.0154 | 56% |
| Y–Sn | 3.133 | 2 | 0.0024 | 0.0033 | 0.0055 | 0.0080 | 0.0117 | 0.0156 | 55% |
| Y–Sn | 3.138 | 2 | 0.0024 | 0.0034 | 0.0057 | 0.0082 | 0.0120 | 0.0159 | 57% |
| Y–Sn | 3.143 | 2 | 0.0025 | 0.0038 | 0.0065 | 0.0094 | 0.0139 | 0.0185 | 51% |
| Y–Sn | 3.152 | 2 | 0.0024 | 0.0034 | 0.0058 | 0.0083 | 0.0123 | 0.0163 | 50% |
| Y–Sn | 3.163 | 2 | 0.0025 | 0.0036 | 0.0061 | 0.0089 | 0.0131 | 0.0173 | 54% |
| Y–Sn | 3.165 | 2 | 0.0025 | 0.0035 | 0.0059 | 0.0085 | 0.0125 | 0.0166 | 57% |
| Y–Sn | 3.165 | 2 | 0.0026 | 0.0038 | 0.0064 | 0.0093 | 0.0137 | 0.0182 | 56% |
| Y–Sn | 3.168 | 2 | 0.0025 | 0.0034 | 0.0058 | 0.0084 | 0.0123 | 0.0164 | 53% |
| Y–Sn | 3.174 | 2 | 0.0025 | 0.0036 | 0.0062 | 0.0089 | 0.0132 | 0.0175 | 49% |
| Y–Sn | 3.183 | 2 | 0.0026 | 0.0038 | 0.0065 | 0.0095 | 0.0140 | 0.0185 | 48% |
| Y–Sn | 3.189 | 2 | 0.0026 | 0.0039 | 0.0066 | 0.0096 | 0.0141 | 0.0187 | 54% |
| Y–Sn | 3.191 | 2 | 0.0025 | 0.0036 | 0.0061 | 0.0089 | 0.0131 | 0.0173 | 50% |
| Y–Sn | 3.197 | 2 | 0.0025 | 0.0037 | 0.0063 | 0.0092 | 0.0135 | 0.0179 | 52% |
| Y–Sn | 3.207 | 2 | 0.0026 | 0.0038 | 0.0065 | 0.0094 | 0.0139 | 0.0184 | 50% |
| Y–Sn | 3.211 | 2 | 0.0026 | 0.0039 | 0.0067 | 0.0097 | 0.0143 | 0.0189 | 48% |
| Y–Sn | 3.217 | 2 | 0.0028 | 0.0042 | 0.0073 | 0.0107 | 0.0158 | 0.0209 | 53% |
| Y–Sn | 3.219 | 2 | 0.0026 | 0.0038 | 0.0065 | 0.0094 | 0.0139 | 0.0185 | 48% |
| Y–Sn | 3.221 | 2 | 0.0027 | 0.0039 | 0.0068 | 0.0098 | 0.0145 | 0.0193 | 53% |
| Y–Sn | 3.248 | 2 | 0.0028 | 0.0045 | 0.0079 | 0.0115 | 0.0170 | 0.0225 | 44% |
| Y–Sn | 3.253 | 2 | 0.0029 | 0.0045 | 0.0078 | 0.0114 | 0.0169 | 0.0225 | 45% |
| Y–Sn | 3.256 | 2 | 0.0028 | 0.0044 | 0.0076 | 0.0111 | 0.0165 | 0.0218 | 43% |
| Y–Sn | 3.265 | 2 | 0.0028 | 0.0045 | 0.0080 | 0.0116 | 0.0172 | 0.0229 | 42% |
| Y–Sn | 3.281 | 2 | 0.0029 | 0.0047 | 0.0083 | 0.0121 | 0.0179 | 0.0237 | 42% |
| Y–Sn | 3.282 | 2 | 0.0029 | 0.0046 | 0.0080 | 0.0117 | 0.0174 | 0.0231 | 38% |
| Y–Sn | 3.296 | 2 | 0.0029 | 0.0047 | 0.0082 | 0.0120 | 0.0178 | 0.0236 | 44% |
| Y–Sn | 3.301 | 2 | 0.0029 | 0.0049 | 0.0086 | 0.0126 | 0.0187 | 0.0248 | 33% |
| Y–Sn | 3.341 | 2 | 0.0030 | 0.0050 | 0.0090 | 0.0131 | 0.0195 | 0.0259 | 33% |
| Y–Sn | 3.352 | 2 | 0.0031 | 0.0055 | 0.0098 | 0.0144 | 0.0214 | 0.0284 | 28% |
| Y–Sn | 3.370 | 2 | 0.0032 | 0.0055 | 0.0098 | 0.0144 | 0.0214 | 0.0285 | 27% |
| Y–Sn | 3.426 | 2 | 0.0037 | 0.0074 | 0.0137 | 0.0202 | 0.0301 | 0.0400 | 23% |

Where a shell is narrow, a measurement sees its thermal σ² and the static variance of its lengths added together. By kind, and split at any gap of over 0.2 Å, these are:

| Pair | Contacts in the primitive cell | Mean length (Å) | Static variance (Å²) | Thermal σ² at 20 K (Å²) | At 300 K | Range of lengths (Å) | Range of σ² at 300 K |
| --- | --- | --- | --- | --- | --- | --- | --- |
| Y–Zn from 2.82 Å | 10 | 2.954 | 0.0118 | 0.0032 | 0.0114 | 2.821 to 3.093 | 0.0072 to 0.0191 |
| Y–Zn from 3.35 Å | 6 | 3.413 | 0.0019 | 0.0056 | 0.0341 | 3.351 to 3.446 | 0.0298 to 0.0375 |
| Y–Zn from 3.65 Å | 2 | 3.652 | 0.0000 | 0.0062 | 0.0417 | 3.652 to 3.652 | 0.0417 to 0.0417 |
| Y–Y | 111 | 3.699 | 0.0598 | 0.0034 | 0.0148 | 3.314 to 4.271 | 0.0097 to 0.0321 |
| Y–Sn | 72 | 3.206 | 0.0075 | 0.0026 | 0.0100 | 3.048 to 3.426 | 0.0058 to 0.0202 |

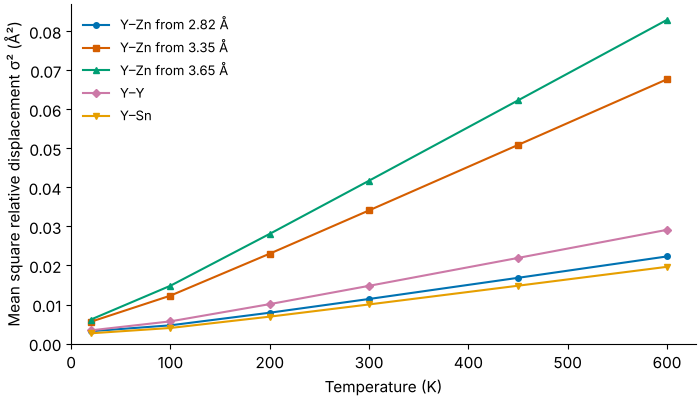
The mean σ² of each kind of near contact in F3. A stiff bond has a small value that rises slowly.

#### Pair distribution

Every pair within 13.5 Å adds a Gaussian of variance σ² at its distance. With ρᵢⱼ(r) the pairs of two elements per Å and per atom, each counted from both of its atoms, ρ the atoms per Å³ and w an element's weight, G(r) = Σ wᵢ·wⱼ·ρᵢⱼ(r)/(⟨w⟩²·r) − 4πr·ρ. Here ρ = 1/28.679. For X-rays w is taken as the atomic number, and for neutrons it is the natural element's scattering length in pymatgen's table. At 300 K, in 1/Å²:

| r (Å) | X-rays | neutrons |
| --- | --- | --- |
| 1.20 | −0.53 | −0.53 |
| 1.30 | −0.57 | −0.57 |
| 1.40 | −0.61 | −0.61 |
| 1.50 | −0.66 | −0.66 |
| 1.60 | −0.70 | −0.70 |
| 1.70 | −0.74 | −0.74 |
| 1.80 | −0.79 | −0.79 |
| 1.90 | −0.83 | −0.83 |
| 2.00 | −0.88 | −0.88 |
| 2.10 | −0.92 | −0.92 |
| 2.20 | −0.96 | −0.96 |
| 2.30 | −1.01 | −1.01 |
| 2.40 | −1.05 | −1.05 |
| 2.50 | −1.10 | −1.10 |
| 2.60 | −1.13 | −1.13 |
| 2.70 | −1.10 | −1.08 |
| 2.80 | −0.92 | −0.86 |
| 2.90 | −0.70 | −0.66 |
| 3.00 | 0.47 | 0.21 |
| 3.10 | 2.88 | 2.11 |
| 3.20 | 3.82 | 2.96 |
| 3.30 | 2.84 | 2.49 |
| 3.40 | 1.83 | 2.06 |
| 3.50 | 1.44 | 2.00 |
| 3.60 | 1.22 | 1.88 |
| 3.70 | 0.79 | 1.39 |
| 3.80 | 0.18 | 0.65 |
| 3.90 | −0.38 | −0.04 |
| 4.00 | −0.76 | −0.53 |
| 4.10 | −0.90 | −0.76 |
| 4.20 | −0.75 | −0.76 |
| 4.30 | −0.48 | −0.66 |
| 4.40 | −0.27 | −0.57 |
| 4.50 | −0.30 | −0.62 |
| 4.60 | −0.70 | −0.90 |
| 4.70 | −1.18 | −1.24 |
| 4.80 | −1.42 | −1.42 |
| 4.90 | −1.32 | −1.32 |
| 5.00 | −0.96 | −1.01 |
| 5.10 | −0.53 | −0.68 |
| 5.20 | −0.39 | −0.59 |
| 5.30 | −0.55 | −0.71 |
| 5.40 | −0.67 | −0.72 |
| 5.50 | −0.49 | −0.43 |
| 5.60 | 0.01 | 0.17 |
| 5.70 | 0.58 | 0.83 |
| 5.80 | 1.02 | 1.31 |
| 5.90 | 1.38 | 1.63 |
| 6.00 | 1.67 | 1.77 |
| 6.10 | 1.74 | 1.60 |
| 6.20 | 1.49 | 1.16 |
| 6.30 | 0.96 | 0.56 |
| 6.40 | 0.29 | −0.05 |
| 6.50 | −0.22 | −0.39 |
| 6.60 | −0.35 | −0.38 |
| 6.70 | −0.22 | −0.20 |
| 6.80 | −0.01 | 0.00 |
| 6.90 | 0.24 | 0.23 |
| 7.00 | 0.44 | 0.46 |
| 7.10 | 0.35 | 0.45 |
| 7.20 | −0.08 | 0.11 |
| 7.30 | −0.59 | −0.33 |
| 7.40 | −0.90 | −0.63 |
| 7.50 | −0.83 | −0.60 |
| 7.60 | −0.62 | −0.46 |
| 7.70 | −0.57 | −0.50 |
| 7.80 | −0.69 | −0.71 |
| 7.90 | −0.92 | −1.00 |
| 8.00 | −1.15 | −1.24 |

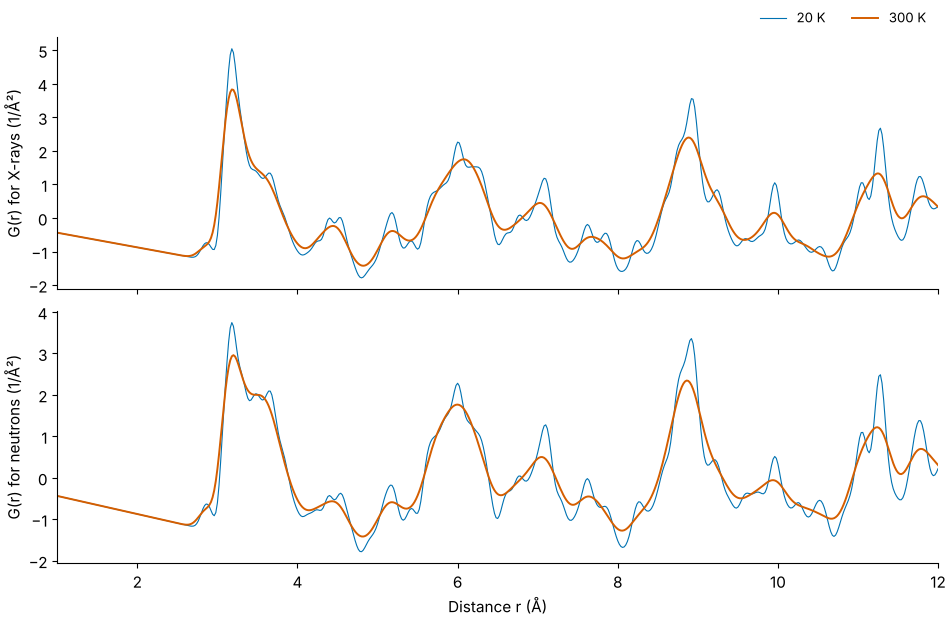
The reduced pair distribution function of F3 at 20 and 300 K, weighted for X-rays and for neutrons. The peaks' widths come from harmonic vibration alone, with no instrument's blur.

#### Kinetic energies and isotopes

An atom's kinetic energy K is half of its share of every mode's energy, and its mean force constant is its mass times its mean square angular frequency. K exceeds the classical 3kT/2 by an amount that, when hot, goes as the force constant over the mass, so among one element's sites the stiffest draws the heavy isotopes most. Modes too soft to count elsewhere are given their classical energy here. For a nominal isotope one unit heavier than the element's mean mass m, whether or not it has one, ln β = (K/kT − 3/2)/(m + 1), to first order in the mass. For the first site below at 300 K that is (40.014/25.852 − 1.5)/(65.38 + 1) = 0.72×10⁻³. Between two phases at equilibrium the difference of their 1000 ln β is the vibrational part of the fractionation, per thousand. In the heaviest elements the nucleus's size matters more.

| Element | Atoms | Nearest neighbour (Å) | K at 20 K (meV) | K at 300 K | K at 600 K | Force constant (N/m) | 1000 ln β at 300 K | At 600 K |
| --- | --- | --- | --- | --- | --- | --- | --- | --- |
| Zn | 2 | 2.821 | 10.953 | 40.014 | 78.179 | 65 | 0.72 | 0.18 |
| Y | 2 | 3.048 | 11.563 | 40.038 | 78.190 | 90 | 0.54 | 0.14 |
| Y | 2 | 3.133 | 10.701 | 39.864 | 78.102 | 77 | 0.47 | 0.12 |
| Y | 2 | 3.125 | 10.575 | 39.816 | 78.078 | 74 | 0.45 | 0.11 |
| Y | 2 | 3.426 | 9.535 | 39.634 | 77.986 | 61 | 0.37 | 0.09 |
| Y | 2 | 3.191 | 10.647 | 39.812 | 78.076 | 73 | 0.44 | 0.11 |
| Y | 2 | 3.072 | 10.689 | 39.825 | 78.082 | 74 | 0.45 | 0.11 |
| Y | 2 | 2.878 | 10.903 | 39.905 | 78.123 | 80 | 0.48 | 0.12 |
| Y | 2 | 3.074 | 12.181 | 40.169 | 78.256 | 99 | 0.60 | 0.15 |
| Y | 2 | 3.163 | 9.921 | 39.689 | 78.014 | 65 | 0.39 | 0.10 |
| Y | 2 | 2.821 | 10.814 | 39.957 | 78.150 | 84 | 0.51 | 0.13 |
| Y | 2 | 3.174 | 10.342 | 39.780 | 78.060 | 71 | 0.43 | 0.11 |
| Y | 2 | 2.906 | 11.322 | 39.986 | 78.164 | 86 | 0.52 | 0.13 |
| Sn | 2 | 3.074 | 11.080 | 39.951 | 78.146 | 111 | 0.38 | 0.10 |
| Sn | 2 | 3.143 | 10.144 | 39.747 | 78.043 | 92 | 0.31 | 0.08 |
| Sn | 2 | 3.048 | 10.709 | 39.880 | 78.111 | 105 | 0.36 | 0.09 |
| Sn | 2 | 3.138 | 10.090 | 39.735 | 78.037 | 91 | 0.31 | 0.08 |

### Limits

The motion is harmonic, so the peaks are symmetric. These values have no error bar of their own. The Y–Y shell has no clear end, as the next distance after 4.271 Å is 4.375 Å.

## Optical properties of Y12ZnSn4 in polymorph F3

Values are for ordering F3-1 (P-1) alone. It stands for 100% of this polymorph's weight at 300 K, which includes any orderings that have no DFT of their own.

#### Set-up

The cell has 34 atoms, and these vectors in Å, which fix the axes x, y and z and all fractional coordinates: a₁ = (8.9972, 0.0057, -0.0106); a₂ = (-2.1038, 10.8634, 0.0343); a₃ = (-4.4463, -2.3655, 10.1281). The ground state is that of r²SCAN+rVV10 in VASP, at 600 eV on a 4×3×4 mesh, with 400 valence electrons.

```
       N       E                     dE             d eps       ncg     rms          rms(c)
DAV:   1    -0.711668124390E+03   -0.71167E+03   -0.13402E+01 19352   0.198E+01    0.120E+01
DAV:   2    -0.711230814061E+03    0.43731E+00   -0.46843E+00 22536   0.139E+01    0.882E+00
DAV:   3    -0.710957078155E+03    0.27374E+00   -0.12489E+00 24120   0.736E+00    0.571E+00
DAV:   4    -0.710988717615E+03   -0.31639E-01   -0.29181E-01 23992   0.375E+00    0.364E+00
DAV:   5    -0.711005277743E+03   -0.16560E-01   -0.12855E-01 24032   0.215E+00    0.779E-01
DAV:   6    -0.711005542923E+03   -0.26518E-03   -0.37790E-02 24120   0.176E+00    0.507E-01
DAV:   7    -0.711005974932E+03   -0.43201E-03   -0.12253E-02 24128   0.671E-01    0.253E-01
DAV:   8    -0.711006411834E+03   -0.43690E-03   -0.52091E-03 24072   0.474E-01    0.129E-01
DAV:   9    -0.711006563803E+03   -0.15197E-03   -0.20595E-03 23912   0.256E-01    0.809E-02
DAV:  10    -0.711006598840E+03   -0.35037E-04   -0.92048E-04 18120   0.187E-01    0.283E-02
DAV:  11    -0.711006618678E+03   -0.19839E-04   -0.42038E-04 13168   0.120E-01    0.114E-02
DAV:  12    -0.711006642357E+03   -0.23678E-04   -0.21238E-04 11960   0.925E-02    0.716E-03
DAV:  13    -0.711006651795E+03   -0.94382E-05   -0.10843E-04 10480   0.700E-02    0.372E-03
DAV:  14    -0.711006658759E+03   -0.69645E-05   -0.58612E-05  9848   0.602E-02
   1 F= -.71100666E+03 E0= -.71091052E+03  d E =-.192286E+00
```

Its density was then held while many empty bands were found on other meshes. ε₂ is the sum of the squared dipoles of all the vertical transitions at each energy, broadened by Gaussians of 0.2 eV, and ε₁ follows from it by the Kramers–Kronig relation. This treats electrons and holes as independent, so it has no excitons, no local fields and no transitions that need a phonon. These are the optical run's main settings.

```
ENCUT = 600
NBANDS = 477
ISMEAR = 0
SIGMA = 0.2
METAGGA = R2SCAN
LUSE_VDW = True
BPARAM = 11.95
CPARAM = 0.0093
ICHARG = 11
LOPTICS = True
OMEGAMAX = 120
NEDOS = 12001
CSHIFT = 0.01
```

#### Convergence

Bands cross the Fermi level, so there is no gap, and the free electrons screen light with a plasma energy ωp, which their velocities at the Fermi level set. The run has no spin. Magnetic order or a larger cell, which it doesn't allow, could open a gap. A run is complete up to its top band's lowest level, measured from the Fermi level, and VASP rounds the number of bands up to suit its processors.

On the 3×2×2 mesh VASP gives this tensor of ωp², in eV²:

```
 plasma frequency squared (from intraband transitions)
       0.889       0.190       0.040
       0.190       0.684       0.022
       0.040       0.022       0.694
```

On the 3×2×3 mesh VASP gives this tensor of ωp², in eV²:

```
 plasma frequency squared (from intraband transitions)
       1.130       0.123      -0.006
       0.123       0.852       0.193
      -0.006       0.193       0.743
```

On the 3×3×3 mesh VASP gives this tensor of ωp², in eV²:

```
 plasma frequency squared (from intraband transitions)
       1.094       0.095       0.006
       0.095       0.978       0.185
       0.006       0.185       0.821
```

| Mesh | Distinct points | Bands | Complete to (eV) | ωp² along x (eV²) | Along y | Along z |
| --- | --- | --- | --- | --- | --- | --- |
| 3×2×2 | 8 | 480 | 18.25 | 0.89 | 0.68 | 0.69 |
| 3×2×3 | 10 | 480 | 18.23 | 1.13 | 0.85 | 0.74 |
| 3×3×3 | 14 | 480 | 18.16 | 1.09 | 0.98 | 0.82 |

A metal's sums are rough, so the meshes are averaged. The free electrons add −ωp² / (ω (ω + iγ)) to the tensor, with an assumed damping γ of 0.1 eV. VASP's mean ωp² is 0.876 eV², whose root is 0.94 eV.

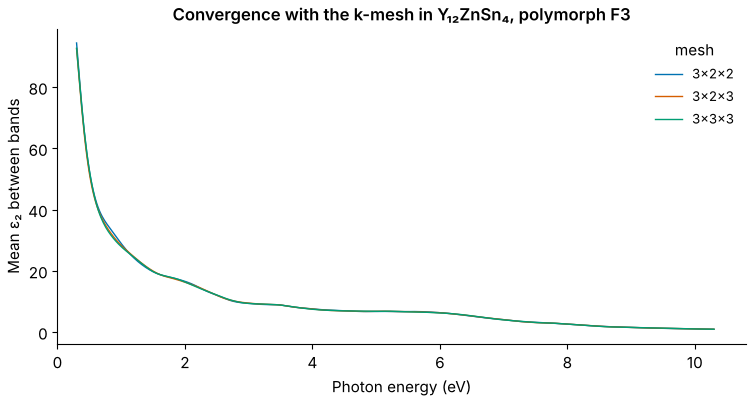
The mean ε₂ of transitions between bands on each k-mesh, as calculated, with no shift and no further smoothing.

#### The spectrum

These are rows of VASP's imaginary part, every 0.1 eV and then every 0.5, on the 3×3×3 mesh, which has only the transitions between bands.

```
  frequency dependent IMAGINARY DIELECTRIC FUNCTION (independent particle, no local field effects) density-density
     E(ev)      X         Y         Z        XY        YZ        ZX
    0.100000   80.750791   82.639957   77.562145    6.558006    8.763761   -0.281258
    0.200000  108.591920  110.642668  103.890501    8.370053   12.095669   -0.957857
    0.300000   93.501397   95.166551   89.626525    5.864779    9.895725   -1.468275
    0.400000   69.763187   71.508468   67.832927    2.550298    5.440169   -1.141204
    0.500000   52.117510   54.688581   52.026226    0.523290    1.854709   -0.333444
    0.600000   41.290328   44.625955   42.045898   -0.276460    0.312037    0.299375
    0.700000   35.568420   38.255330   35.912417   -0.468279    0.117583    0.609815
    0.800000   32.514058   33.590475   32.316101   -0.412987    0.155799    0.701892
    0.900000   29.885615   30.193203   30.187212   -0.210892   -0.162599    0.639438
    1.000000   27.216656   27.963077   28.560365    0.091566   -0.789742    0.437553
    1.100000   25.181954   26.388762   26.783801    0.266862   -1.314965    0.136015
    1.200000   23.767718   24.944463   24.643453    0.171095   -1.447464   -0.173331
    1.300000   22.378073   23.376438   22.527913    0.042853   -1.226714   -0.357180
    1.400000   20.739773   21.640484   21.042535    0.069795   -0.816271   -0.316667
    1.500000   19.006981   19.965600   20.359122    0.061513   -0.393442   -0.153327
    1.600000   17.562410   18.785112   20.171325   -0.086208   -0.152464   -0.033029
    1.700000   16.600050   18.312094   19.920275   -0.174404   -0.125648    0.084856
    1.800000   15.959231   18.320448   19.129095   -0.098952   -0.182433    0.279053
    1.900000   15.375276   18.347247   17.815837    0.013129   -0.196441    0.502558
    2.000000   14.679093   18.073224   16.360578    0.064413   -0.089927    0.705004
    2.100000   13.882563   17.510654   15.023955    0.082497    0.093457    0.813839
    2.200000   13.103851   16.743748   13.890859    0.104120    0.185294    0.709696
    2.300000   12.406743   15.755372   13.024723    0.127737    0.084009    0.416198
    2.400000   11.752928   14.581615   12.401490    0.143667   -0.147336    0.135801
    2.500000   11.068487   13.322875   11.894485    0.151119   -0.372693    0.045581
    2.600000   10.374315   12.074655   11.433623    0.167155   -0.479448    0.157843
    2.700000    9.750133   11.006063   10.990181    0.200124   -0.441855    0.332599
    2.800000    9.208720   10.291084   10.518730    0.218780   -0.319790    0.396625
    2.900000    8.803403    9.911435   10.075428    0.185715   -0.179320    0.302577
    3.000000    8.624629    9.693229    9.773181    0.110174   -0.076084    0.167350
    3.100000    8.616870    9.481368    9.621851    0.054581   -0.040424    0.115924
    3.200000    8.667868    9.233287    9.551475    0.087394   -0.053784    0.161712
    3.300000    8.766399    8.997592    9.474225    0.212898   -0.079992    0.242440
    3.400000    8.911791    8.771267    9.306749    0.336816   -0.082503    0.279417
    3.500000    9.018264    8.456916    8.997172    0.345904   -0.057993    0.225148
    3.600000    9.010580    8.031406    8.591403    0.218618   -0.046343    0.096580
    3.700000    8.900156    7.597694    8.203981    0.033413   -0.051669   -0.037761
    3.800000    8.712830    7.240081    7.876169   -0.103211   -0.031399   -0.096850
    3.900000    8.476919    6.961315    7.593874   -0.148835    0.022889   -0.047750
    4.000000    8.248253    6.742340    7.359564   -0.148989    0.085056    0.045779
    4.100000    8.077233    6.581284    7.176613   -0.139955    0.135422    0.093550
    4.200000    7.974241    6.464183    7.043480   -0.117465    0.172049    0.076185
    4.300000    7.888415    6.380459    6.947305   -0.124499    0.212362    0.032121
    4.400000    7.768064    6.351981    6.870664   -0.190300    0.252134    0.007404
    4.500000    7.645589    6.376691    6.795773   -0.220890    0.255501    0.019370
    4.600000    7.595211    6.398607    6.703911   -0.145340    0.217024    0.040326
    4.700000    7.634825    6.366671    6.596542   -0.051370    0.167767    0.035503
    4.800000    7.708229    6.282605    6.479382   -0.033733    0.114994    0.007341
    4.900000    7.782221    6.185980    6.364474   -0.047682    0.047238   -0.016239
    5.000000    7.895915    6.127986    6.292627   -0.016342   -0.000466   -0.014420
    5.100000    8.002799    6.140684    6.283764    0.040532    0.027558   -0.006916
    5.200000    7.960461    6.201924    6.302584    0.074814    0.108322   -0.031009
    5.300000    7.754699    6.254920    6.299283    0.073777    0.153761   -0.064321
    5.400000    7.502924    6.281066    6.270044    0.041355    0.120152   -0.065489
    5.500000    7.279515    6.309761    6.258219    0.005430    0.037169   -0.052140
    5.600000    7.072169    6.351453    6.295175   -0.019071   -0.040720   -0.056885
    5.700000    6.830218    6.397438    6.361879   -0.047822   -0.079113   -0.092980
    5.800000    6.514292    6.456887    6.401205   -0.065548   -0.096480   -0.158833
    5.900000    6.167919    6.529116    6.377879   -0.041436   -0.137705   -0.219086
    6.000000    5.892129    6.570766    6.303496    0.004190   -0.196276   -0.236700
    6.100000    5.718204    6.518529    6.187782    0.023806   -0.232940   -0.217597
    6.200000    5.607034    6.337309    6.020863    0.002247   -0.257738   -0.189714
    6.300000    5.505397    6.060810    5.814307   -0.034321   -0.298371   -0.168689
    6.400000    5.329247    5.760492    5.605652   -0.044607   -0.336916   -0.148020
    6.500000    5.030672    5.444302    5.426646   -0.014840   -0.337030   -0.123038
    6.600000    4.682718    5.078111    5.268341    0.020137   -0.293692   -0.111846
    6.700000    4.384566    4.694847    5.077553    0.021555   -0.237703   -0.125826
    6.800000    4.151198    4.365057    4.821009   -0.008519   -0.195898   -0.147117
    6.900000    3.960856    4.115348    4.517714   -0.037744   -0.173096   -0.142875
    7.000000    3.809164    3.934739    4.205158   -0.039293   -0.163300   -0.098405
    7.100000    3.684752    3.790863    3.918157   -0.021952   -0.151744   -0.041800
    7.200000    3.554353    3.638558    3.691102   -0.014557   -0.133009   -0.009198
    7.300000    3.383312    3.456341    3.526382   -0.023740   -0.116430   -0.002285
    7.400000    3.176256    3.273606    3.388264   -0.036110   -0.093114   -0.009014
    7.500000    2.988627    3.142818    3.259335   -0.042958   -0.041976   -0.023520
    7.600000    2.874300    3.074865    3.161696   -0.045287    0.025646   -0.032651
    7.700000    2.817388    3.015839    3.097087   -0.053903    0.069659   -0.029187
    7.800000    2.752002    2.907384    3.010558   -0.076700    0.062268   -0.026020
    7.900000    2.647326    2.755851    2.875290   -0.103249    0.012431   -0.033038
    8.000000    2.518802    2.607241    2.733205   -0.116457   -0.040563   -0.044285
    8.100000    2.384615    2.475405    2.598507   -0.106830   -0.063263   -0.052566
    8.200000    2.251987    2.341791    2.437936   -0.076443   -0.057482   -0.057425
    8.300000    2.114158    2.204156    2.243528   -0.039980   -0.041590   -0.057382
    8.400000    1.955299    2.080505    2.044221   -0.010283   -0.020661   -0.050207
    8.500000    1.786183    1.978517    1.872110    0.005477    0.003700   -0.039845
    8.600000    1.645092    1.893978    1.746886   -0.000466    0.018851   -0.029241
    8.700000    1.549795    1.823741    1.671798   -0.024084    0.019858   -0.015446
    8.800000    1.487581    1.759418    1.626649   -0.046534    0.020750    0.000471
    8.900000    1.438031    1.695299    1.587133   -0.050446    0.032181    0.011641
    9.000000    1.389250    1.630380    1.545220   -0.034139    0.048890    0.014272
    9.100000    1.346589    1.554873    1.498839   -0.014012    0.061973    0.009858
    9.200000    1.319867    1.469408    1.448519   -0.005321    0.066624    0.005720
    9.300000    1.301006    1.390066    1.398213   -0.005855    0.060168    0.007141
    9.400000    1.271877    1.320852    1.349408   -0.007041    0.045663    0.007898
    9.500000    1.230919    1.256295    1.299293   -0.008450    0.033320    0.001993
    9.600000    1.190990    1.195728    1.242647   -0.010832    0.030946   -0.006235
    9.700000    1.157678    1.139251    1.178629   -0.008490    0.036493   -0.009864
    9.800000    1.126984    1.088813    1.113098    0.000818    0.039295   -0.006493
    9.900000    1.094609    1.049872    1.052683    0.011632    0.030863    0.002186
   10.000000    1.059361    1.019956    1.001745    0.018996    0.015341    0.011622
   10.100000    1.026057    0.986986    0.958080    0.022865    0.003986    0.015769
   10.200000    1.003515    0.946784    0.914339    0.025071    0.002037    0.010111
   10.300000    0.992427    0.905515    0.867874    0.024715    0.006257   -0.002232
   10.500000    0.950193    0.836309    0.779889    0.012798    0.009446   -0.013219
   11.000000    0.689978    0.696736    0.618446    0.006109    0.001815    0.015672
   11.500000    0.491879    0.572183    0.490029    0.003023    0.017894    0.005800
   12.000000    0.407273    0.473435    0.433354    0.011172    0.023290    0.000259
   12.500000    0.332732    0.365487    0.332354    0.003858    0.016455    0.006894
   13.000000    0.281101    0.262983    0.250137    0.004021    0.008713    0.007902
   13.500000    0.231679    0.216312    0.207813   -0.001801    0.012458    0.008753
   14.000000    0.176177    0.176595    0.165508    0.000976    0.011031    0.005143
   14.500000    0.155690    0.145730    0.149094    0.005281    0.007364    0.005480
   15.000000    0.141523    0.129524    0.131431    0.005297    0.008390    0.005072
   15.500000    0.128711    0.121318    0.116954    0.003221    0.004806    0.003096
   16.000000    0.119620    0.106782    0.101501    0.000088    0.003807    0.002170
   16.500000    0.103118    0.105400    0.092138    0.000364    0.003289    0.003088
   17.000000    0.095531    0.088581    0.083091   -0.000331    0.003746    0.002852
   17.500000    0.088605    0.080881    0.076271    0.001531    0.001460   -0.002190
   18.000000    0.076127    0.075202    0.072429    0.001933    0.002087    0.000136
```

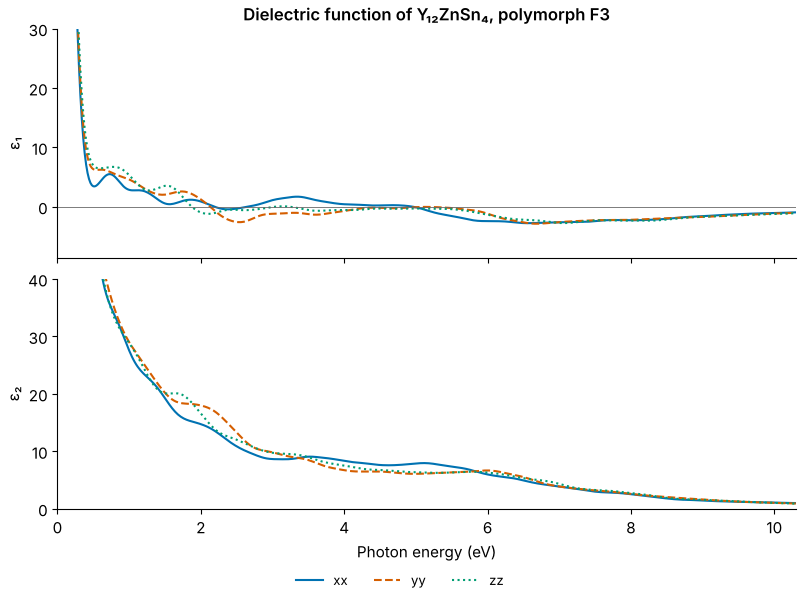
The real (top) and imaginary (bottom) diagonal parts of the dielectric tensor from independent transitions in r²SCAN+rVV10, with the free electrons' term. It is drawn from 0.1 eV, with the scales cut.

The table gives the tensor that results, in the axes above, each value as a mean over 0.02 eV. The complex index is n + ik = √ε, the absorption coefficient is α = 4πk/λ, and the reflectance face on is |(√ε − 1)/(√ε + 1)|². In the table n, k and α are those of the mean of the tensor's diagonal, and R is the mean over its three principal polarisations.

| Energy (eV) | ε₁ xx | ε₁ yy | ε₁ zz | ε₁ xy | ε₁ xz | ε₁ yz | ε₂ xx | ε₂ yy | ε₂ zz | ε₂ xy | ε₂ xz | ε₂ yz | n | k | α (1/µm) | R (%) |
| --- | --- | --- | --- | --- | --- | --- | --- | --- | --- | --- | --- | --- | --- | --- | --- | --- |
| 0.2 | 61.84 | 67.65 | 67.58 | -1.90 | -1.59 | 2.05 | 117.89 | 121.65 | 112.69 | 8.11 | -0.24 | 14.96 | 10.006 | 5.867 | 11.89 | 74.2 |
| 0.3 | 23.70 | 25.91 | 28.10 | -3.97 | -1.04 | -4.21 | 96.51 | 98.54 | 93.47 | 4.85 | -1.39 | 11.66 | 7.922 | 6.070 | 18.46 | 72.7 |
| 0.4 | 7.10 | 9.59 | 11.22 | -4.01 | 0.08 | -6.78 | 70.91 | 71.90 | 69.46 | 1.75 | -1.76 | 6.19 | 6.351 | 5.571 | 22.58 | 70.1 |
| 0.5 | 3.45 | 6.33 | 6.96 | -2.93 | 1.06 | -5.85 | 52.69 | 54.42 | 52.74 | -0.04 | -1.37 | 1.98 | 5.439 | 4.899 | 24.83 | 66.9 |
| 0.6 | 4.27 | 6.24 | 6.47 | -1.75 | 1.58 | -3.85 | 41.99 | 44.65 | 42.81 | -0.77 | -0.54 | 0.19 | 4.959 | 4.351 | 26.46 | 63.7 |
| 0.7 | 5.43 | 6.04 | 6.63 | -0.82 | 1.45 | -2.48 | 36.57 | 38.84 | 36.80 | -0.85 | 0.39 | 0.00 | 4.686 | 3.991 | 28.31 | 61.2 |
| 0.8 | 5.06 | 5.51 | 6.71 | -0.25 | 0.80 | -2.05 | 33.62 | 34.67 | 33.06 | -0.65 | 0.90 | 0.19 | 4.474 | 3.776 | 30.61 | 59.6 |
| 0.9 | 3.70 | 5.04 | 6.32 | 0.07 | 0.19 | -2.13 | 30.73 | 31.43 | 30.70 | -0.39 | 0.83 | 0.03 | 4.265 | 3.629 | 33.10 | 58.3 |
| 1.0 | 2.85 | 4.59 | 5.33 | 0.20 | -0.11 | -2.09 | 27.56 | 29.01 | 28.86 | -0.08 | 0.56 | -0.56 | 4.065 | 3.503 | 35.50 | 57.2 |
| 1.1 | 2.77 | 3.94 | 4.03 | 0.10 | -0.21 | -1.59 | 25.08 | 27.10 | 26.90 | 0.15 | 0.32 | -1.17 | 3.885 | 3.393 | 37.83 | 56.1 |
| 1.2 | 2.67 | 3.16 | 3.02 | -0.03 | -0.25 | -0.83 | 23.54 | 25.29 | 24.59 | 0.17 | 0.09 | -1.38 | 3.715 | 3.294 | 40.07 | 55.1 |
| 1.3 | 2.09 | 2.50 | 2.76 | -0.04 | -0.16 | -0.18 | 22.35 | 23.49 | 22.33 | 0.17 | -0.14 | -1.18 | 3.557 | 3.194 | 42.09 | 54.0 |
| 1.4 | 1.23 | 2.10 | 3.13 | -0.10 | 0.05 | 0.19 | 20.98 | 21.75 | 20.74 | 0.22 | -0.26 | -0.77 | 3.422 | 3.091 | 43.86 | 53.0 |
| 1.5 | 0.56 | 2.04 | 3.52 | -0.24 | 0.24 | 0.25 | 19.24 | 20.18 | 20.10 | 0.18 | -0.26 | -0.34 | 3.315 | 2.992 | 45.49 | 52.0 |
| 1.6 | 0.46 | 2.30 | 3.30 | -0.28 | 0.40 | 0.08 | 17.49 | 19.03 | 20.09 | -0.01 | -0.21 | -0.08 | 3.240 | 2.912 | 47.22 | 51.1 |
| 1.7 | 0.80 | 2.56 | 2.30 | -0.15 | 0.58 | -0.11 | 16.21 | 18.46 | 20.02 | -0.13 | -0.09 | -0.06 | 3.179 | 2.867 | 49.40 | 50.5 |
| 1.8 | 1.13 | 2.48 | 0.92 | -0.01 | 0.70 | -0.15 | 15.50 | 18.29 | 19.36 | -0.10 | 0.16 | -0.17 | 3.106 | 2.852 | 52.04 | 50.2 |
| 1.9 | 1.16 | 2.00 | -0.26 | 0.03 | 0.65 | -0.03 | 15.10 | 18.20 | 18.09 | -0.03 | 0.47 | -0.21 | 3.010 | 2.846 | 54.80 | 50.2 |
| 2.0 | 0.89 | 1.24 | -0.96 | 0.03 | 0.43 | 0.08 | 14.73 | 17.98 | 16.58 | 0.00 | 0.70 | -0.08 | 2.900 | 2.832 | 57.41 | 50.1 |
| 2.1 | 0.44 | 0.31 | -1.20 | 0.04 | 0.13 | 0.01 | 14.22 | 17.58 | 15.08 | 0.01 | 0.76 | 0.12 | 2.782 | 2.809 | 59.78 | 49.8 |
| 2.2 | -0.03 | -0.74 | -1.04 | 0.06 | -0.12 | -0.21 | 13.50 | 16.89 | 13.81 | 0.03 | 0.65 | 0.19 | 2.660 | 2.770 | 61.77 | 49.4 |
| 2.3 | -0.36 | -1.66 | -0.69 | 0.07 | -0.24 | -0.43 | 12.60 | 15.84 | 12.97 | 0.05 | 0.45 | 0.08 | 2.542 | 2.714 | 63.27 | 48.8 |
| 2.4 | -0.43 | -2.26 | -0.49 | 0.08 | -0.20 | -0.51 | 11.67 | 14.58 | 12.47 | 0.06 | 0.27 | -0.18 | 2.438 | 2.647 | 64.39 | 48.0 |
| 2.5 | -0.31 | -2.57 | -0.52 | 0.10 | -0.09 | -0.39 | 10.86 | 13.28 | 12.01 | 0.10 | 0.22 | -0.45 | 2.342 | 2.573 | 65.19 | 47.2 |
| 2.6 | -0.11 | -2.53 | -0.57 | 0.11 | -0.03 | -0.12 | 10.21 | 11.99 | 11.46 | 0.16 | 0.29 | -0.57 | 2.258 | 2.484 | 65.45 | 46.1 |
| 2.7 | 0.11 | -2.11 | -0.53 | 0.07 | -0.08 | 0.13 | 9.66 | 10.95 | 10.89 | 0.22 | 0.36 | -0.49 | 2.201 | 2.385 | 65.27 | 44.7 |
| 2.8 | 0.38 | -1.60 | -0.41 | -0.01 | -0.18 | 0.26 | 9.17 | 10.35 | 10.39 | 0.25 | 0.35 | -0.30 | 2.173 | 2.294 | 65.11 | 43.2 |
| 2.9 | 0.75 | -1.28 | -0.23 | -0.09 | -0.25 | 0.25 | 8.80 | 10.07 | 10.00 | 0.22 | 0.27 | -0.10 | 2.165 | 2.223 | 65.33 | 42.1 |
| 3.0 | 1.11 | -1.18 | -0.05 | -0.12 | -0.25 | 0.13 | 8.65 | 9.81 | 9.74 | 0.15 | 0.18 | 0.00 | 2.164 | 2.173 | 66.06 | 41.3 |
| 3.1 | 1.36 | -1.15 | 0.06 | -0.08 | -0.20 | 0.01 | 8.62 | 9.49 | 9.62 | 0.09 | 0.13 | -0.01 | 2.160 | 2.139 | 67.21 | 40.8 |
| 3.2 | 1.53 | -1.08 | 0.05 | -0.01 | -0.15 | -0.05 | 8.61 | 9.18 | 9.56 | 0.10 | 0.12 | -0.10 | 2.155 | 2.115 | 68.61 | 40.4 |
| 3.3 | 1.68 | -1.02 | -0.10 | 0.01 | -0.13 | -0.02 | 8.72 | 8.95 | 9.47 | 0.19 | 0.17 | -0.22 | 2.149 | 2.105 | 70.41 | 40.3 |
| 3.4 | 1.66 | -1.08 | -0.34 | -0.06 | -0.19 | 0.11 | 8.92 | 8.77 | 9.29 | 0.29 | 0.22 | -0.27 | 2.130 | 2.111 | 72.75 | 40.5 |
| 3.5 | 1.42 | -1.24 | -0.56 | -0.20 | -0.29 | 0.25 | 9.06 | 8.47 | 8.97 | 0.32 | 0.19 | -0.21 | 2.087 | 2.117 | 75.10 | 40.7 |
| 3.6 | 1.13 | -1.34 | -0.68 | -0.34 | -0.35 | 0.30 | 9.02 | 8.02 | 8.56 | 0.23 | 0.06 | -0.07 | 2.030 | 2.102 | 76.68 | 40.7 |
| 3.7 | 0.91 | -1.25 | -0.66 | -0.39 | -0.30 | 0.28 | 8.89 | 7.54 | 8.19 | 0.08 | -0.08 | 0.04 | 1.985 | 2.068 | 77.55 | 40.2 |
| 3.8 | 0.71 | -1.06 | -0.60 | -0.35 | -0.15 | 0.23 | 8.74 | 7.19 | 7.92 | -0.05 | -0.16 | 0.10 | 1.954 | 2.034 | 78.34 | 39.6 |
| 3.9 | 0.53 | -0.88 | -0.56 | -0.28 | 0.01 | 0.18 | 8.55 | 6.93 | 7.70 | -0.11 | -0.10 | 0.13 | 1.927 | 2.005 | 79.24 | 39.0 |
| 4.0 | 0.42 | -0.71 | -0.55 | -0.23 | 0.07 | 0.13 | 8.32 | 6.71 | 7.51 | -0.14 | 0.06 | 0.15 | 1.903 | 1.975 | 80.06 | 38.4 |
| 4.1 | 0.38 | -0.51 | -0.56 | -0.17 | -0.02 | 0.10 | 8.14 | 6.55 | 7.30 | -0.16 | 0.20 | 0.15 | 1.885 | 1.944 | 80.79 | 37.8 |
| 4.2 | 0.34 | -0.31 | -0.52 | -0.12 | -0.16 | 0.10 | 8.01 | 6.48 | 7.07 | -0.15 | 0.21 | 0.15 | 1.874 | 1.918 | 81.63 | 37.3 |
| 4.3 | 0.27 | -0.20 | -0.42 | -0.10 | -0.24 | 0.11 | 7.89 | 6.48 | 6.89 | -0.15 | 0.12 | 0.19 | 1.867 | 1.898 | 82.72 | 36.9 |
| 4.4 | 0.21 | -0.16 | -0.33 | -0.07 | -0.23 | 0.07 | 7.74 | 6.49 | 6.79 | -0.17 | 0.04 | 0.26 | 1.860 | 1.884 | 84.03 | 36.6 |
| 4.5 | 0.23 | -0.18 | -0.30 | -0.01 | -0.20 | -0.03 | 7.61 | 6.47 | 6.74 | -0.18 | 0.01 | 0.30 | 1.852 | 1.875 | 85.50 | 36.4 |
| 4.6 | 0.26 | -0.23 | -0.32 | 0.06 | -0.19 | -0.13 | 7.57 | 6.41 | 6.67 | -0.14 | 0.00 | 0.28 | 1.842 | 1.868 | 87.08 | 36.3 |
| 4.7 | 0.26 | -0.25 | -0.33 | 0.07 | -0.18 | -0.20 | 7.59 | 6.29 | 6.56 | -0.07 | -0.02 | 0.22 | 1.831 | 1.860 | 88.62 | 36.2 |
| 4.8 | 0.22 | -0.22 | -0.32 | 0.06 | -0.16 | -0.23 | 7.66 | 6.17 | 6.47 | -0.04 | -0.03 | 0.14 | 1.824 | 1.854 | 90.19 | 36.1 |
| 4.9 | 0.11 | -0.15 | -0.30 | 0.06 | -0.13 | -0.21 | 7.76 | 6.09 | 6.39 | -0.02 | -0.02 | 0.06 | 1.821 | 1.853 | 92.00 | 36.0 |
| 5.0 | -0.09 | -0.07 | -0.29 | 0.07 | -0.13 | -0.15 | 7.88 | 6.08 | 6.35 | 0.01 | 0.00 | 0.03 | 1.819 | 1.860 | 94.28 | 36.2 |
| 5.1 | -0.40 | -0.03 | -0.31 | 0.05 | -0.16 | -0.11 | 7.95 | 6.11 | 6.32 | 0.06 | 0.02 | 0.06 | 1.809 | 1.877 | 97.01 | 36.5 |
| 5.2 | -0.78 | -0.03 | -0.34 | 0.01 | -0.20 | -0.14 | 7.89 | 6.16 | 6.28 | 0.10 | -0.01 | 0.11 | 1.790 | 1.893 | 99.78 | 36.9 |
| 5.3 | -1.10 | -0.08 | -0.34 | -0.05 | -0.19 | -0.21 | 7.72 | 6.22 | 6.24 | 0.11 | -0.06 | 0.12 | 1.766 | 1.904 | 102.27 | 37.2 |
| 5.4 | -1.34 | -0.13 | -0.34 | -0.11 | -0.16 | -0.28 | 7.52 | 6.26 | 6.27 | 0.09 | -0.06 | 0.07 | 1.747 | 1.913 | 104.69 | 37.5 |
| 5.5 | -1.56 | -0.22 | -0.40 | -0.15 | -0.17 | -0.30 | 7.34 | 6.32 | 6.33 | 0.04 | -0.05 | -0.01 | 1.729 | 1.927 | 107.44 | 38.0 |
| 5.6 | -1.79 | -0.34 | -0.52 | -0.16 | -0.21 | -0.28 | 7.16 | 6.38 | 6.38 | -0.03 | -0.07 | -0.07 | 1.705 | 1.947 | 110.50 | 38.6 |
| 5.7 | -2.05 | -0.46 | -0.67 | -0.13 | -0.22 | -0.25 | 6.94 | 6.41 | 6.42 | -0.10 | -0.12 | -0.10 | 1.676 | 1.967 | 113.64 | 39.3 |
| 5.8 | -2.28 | -0.59 | -0.88 | -0.06 | -0.20 | -0.25 | 6.63 | 6.49 | 6.44 | -0.13 | -0.19 | -0.12 | 1.641 | 1.986 | 116.75 | 40.0 |
| 5.9 | -2.40 | -0.82 | -1.12 | 0.00 | -0.14 | -0.25 | 6.27 | 6.61 | 6.40 | -0.11 | -0.24 | -0.16 | 1.603 | 2.004 | 119.84 | 40.8 |
| 6.0 | -2.42 | -1.17 | -1.36 | 0.02 | -0.06 | -0.23 | 5.97 | 6.66 | 6.29 | -0.07 | -0.24 | -0.21 | 1.561 | 2.021 | 122.92 | 41.6 |
| 6.1 | -2.43 | -1.58 | -1.57 | 0.03 | -0.01 | -0.19 | 5.74 | 6.57 | 6.16 | -0.04 | -0.21 | -0.24 | 1.512 | 2.036 | 125.90 | 42.3 |
| 6.2 | -2.45 | -1.93 | -1.79 | 0.02 | 0.02 | -0.16 | 5.57 | 6.34 | 6.00 | -0.02 | -0.16 | -0.27 | 1.459 | 2.046 | 128.59 | 43.1 |
| 6.3 | -2.53 | -2.19 | -1.98 | 0.00 | 0.01 | -0.12 | 5.42 | 6.07 | 5.79 | -0.01 | -0.13 | -0.30 | 1.404 | 2.051 | 130.94 | 43.9 |
| 6.4 | -2.66 | -2.40 | -2.11 | -0.01 | -0.01 | -0.07 | 5.21 | 5.81 | 5.54 | -0.02 | -0.12 | -0.33 | 1.346 | 2.050 | 132.99 | 44.6 |
| 6.5 | -2.75 | -2.63 | -2.18 | 0.00 | -0.01 | 0.01 | 4.93 | 5.52 | 5.31 | -0.02 | -0.12 | -0.35 | 1.286 | 2.043 | 134.58 | 45.3 |
| 6.6 | -2.76 | -2.81 | -2.23 | 0.00 | -0.01 | 0.10 | 4.64 | 5.13 | 5.14 | 0.00 | -0.14 | -0.32 | 1.227 | 2.026 | 135.53 | 45.9 |
| 6.7 | -2.72 | -2.86 | -2.31 | -0.03 | 0.01 | 0.16 | 4.39 | 4.71 | 5.01 | 0.00 | -0.15 | -0.25 | 1.175 | 2.002 | 135.97 | 46.3 |
| 6.8 | -2.67 | -2.79 | -2.45 | -0.03 | 0.04 | 0.17 | 4.20 | 4.35 | 4.86 | -0.03 | -0.15 | -0.18 | 1.130 | 1.978 | 136.34 | 46.6 |
| 6.9 | -2.64 | -2.69 | -2.61 | 0.00 | 0.08 | 0.14 | 4.03 | 4.08 | 4.64 | -0.03 | -0.14 | -0.13 | 1.086 | 1.956 | 136.79 | 46.9 |
| 7.0 | -2.62 | -2.59 | -2.73 | 0.01 | 0.11 | 0.12 | 3.86 | 3.87 | 4.33 | 0.00 | -0.10 | -0.12 | 1.041 | 1.931 | 137.02 | 47.3 |
| 7.1 | -2.60 | -2.50 | -2.74 | -0.02 | 0.11 | 0.12 | 3.69 | 3.71 | 3.98 | 0.02 | -0.04 | -0.12 | 0.998 | 1.901 | 136.77 | 47.5 |
| 7.2 | -2.59 | -2.44 | -2.65 | -0.04 | 0.08 | 0.13 | 3.53 | 3.56 | 3.69 | 0.01 | -0.01 | -0.12 | 0.962 | 1.867 | 136.21 | 47.5 |
| 7.3 | -2.57 | -2.38 | -2.52 | -0.05 | 0.04 | 0.15 | 3.35 | 3.42 | 3.48 | 0.00 | 0.00 | -0.11 | 0.932 | 1.833 | 135.61 | 47.4 |
| 7.4 | -2.52 | -2.32 | -2.41 | -0.06 | 0.01 | 0.17 | 3.15 | 3.29 | 3.35 | -0.02 | -0.02 | -0.08 | 0.906 | 1.800 | 134.99 | 47.3 |
| 7.5 | -2.42 | -2.27 | -2.32 | -0.06 | 0.01 | 0.18 | 2.97 | 3.19 | 3.25 | -0.03 | -0.05 | -0.04 | 0.887 | 1.768 | 134.43 | 47.0 |
| 7.6 | -2.31 | -2.24 | -2.28 | -0.06 | 0.04 | 0.16 | 2.87 | 3.09 | 3.19 | -0.04 | -0.06 | 0.01 | 0.874 | 1.744 | 134.34 | 46.7 |
| 7.7 | -2.24 | -2.24 | -2.28 | -0.07 | 0.06 | 0.11 | 2.82 | 2.99 | 3.12 | -0.05 | -0.03 | 0.04 | 0.860 | 1.731 | 135.05 | 46.7 |
| 7.8 | -2.24 | -2.24 | -2.32 | -0.06 | 0.04 | 0.06 | 2.76 | 2.87 | 3.01 | -0.08 | 0.00 | 0.03 | 0.836 | 1.722 | 136.16 | 47.2 |
| 7.9 | -2.26 | -2.23 | -2.33 | -0.03 | 0.01 | 0.04 | 2.66 | 2.73 | 2.86 | -0.10 | 0.00 | 0.00 | 0.805 | 1.710 | 136.88 | 47.9 |
| 8.0 | -2.28 | -2.20 | -2.31 | 0.00 | -0.01 | 0.04 | 2.53 | 2.58 | 2.73 | -0.11 | -0.03 | -0.03 | 0.773 | 1.691 | 137.15 | 48.5 |
| 8.1 | -2.27 | -2.15 | -2.32 | 0.03 | -0.01 | 0.06 | 2.38 | 2.45 | 2.61 | -0.10 | -0.06 | -0.05 | 0.741 | 1.672 | 137.27 | 49.1 |
| 8.2 | -2.23 | -2.10 | -2.34 | 0.04 | 0.01 | 0.08 | 2.22 | 2.33 | 2.46 | -0.08 | -0.07 | -0.04 | 0.707 | 1.650 | 137.16 | 49.8 |
| 8.3 | -2.18 | -2.04 | -2.33 | 0.06 | 0.04 | 0.09 | 2.07 | 2.22 | 2.26 | -0.06 | -0.07 | -0.03 | 0.672 | 1.623 | 136.53 | 50.5 |
| 8.4 | -2.11 | -1.98 | -2.26 | 0.06 | 0.06 | 0.10 | 1.93 | 2.13 | 2.05 | -0.03 | -0.05 | -0.02 | 0.641 | 1.591 | 135.42 | 50.9 |
| 8.5 | -2.04 | -1.94 | -2.15 | 0.04 | 0.06 | 0.10 | 1.79 | 2.04 | 1.89 | -0.01 | -0.04 | 0.00 | 0.613 | 1.555 | 133.94 | 51.2 |
| 8.6 | -1.93 | -1.89 | -2.03 | 0.02 | 0.06 | 0.10 | 1.67 | 1.94 | 1.77 | -0.01 | -0.03 | 0.01 | 0.591 | 1.516 | 132.13 | 51.1 |
| 8.7 | -1.81 | -1.84 | -1.91 | 0.01 | 0.06 | 0.09 | 1.58 | 1.85 | 1.68 | -0.03 | -0.02 | 0.01 | 0.577 | 1.478 | 130.32 | 50.6 |
| 8.8 | -1.71 | -1.79 | -1.81 | 0.02 | 0.06 | 0.10 | 1.54 | 1.78 | 1.62 | -0.05 | -0.01 | 0.02 | 0.569 | 1.446 | 128.96 | 50.0 |
| 8.9 | -1.64 | -1.75 | -1.72 | 0.05 | 0.06 | 0.10 | 1.49 | 1.70 | 1.58 | -0.05 | 0.01 | 0.04 | 0.560 | 1.420 | 128.10 | 49.7 |
| 9.0 | -1.59 | -1.71 | -1.66 | 0.06 | 0.04 | 0.08 | 1.43 | 1.62 | 1.54 | -0.03 | 0.02 | 0.06 | 0.548 | 1.397 | 127.45 | 49.6 |
| 9.1 | -1.52 | -1.66 | -1.62 | 0.06 | 0.03 | 0.06 | 1.36 | 1.52 | 1.50 | 0.00 | 0.01 | 0.08 | 0.533 | 1.372 | 126.55 | 49.7 |
| 9.2 | -1.44 | -1.60 | -1.58 | 0.04 | 0.03 | 0.03 | 1.31 | 1.44 | 1.44 | 0.01 | 0.01 | 0.07 | 0.519 | 1.345 | 125.37 | 49.6 |
| 9.3 | -1.37 | -1.53 | -1.53 | 0.03 | 0.02 | 0.01 | 1.27 | 1.37 | 1.38 | 0.01 | 0.01 | 0.06 | 0.509 | 1.318 | 124.22 | 49.3 |
| 9.4 | -1.31 | -1.48 | -1.48 | 0.02 | 0.01 | 0.00 | 1.24 | 1.31 | 1.32 | 0.00 | 0.01 | 0.04 | 0.499 | 1.292 | 123.13 | 49.1 |
| 9.5 | -1.25 | -1.42 | -1.43 | 0.02 | 0.00 | 0.01 | 1.20 | 1.24 | 1.27 | 0.00 | 0.01 | 0.02 | 0.489 | 1.267 | 122.02 | 48.8 |
| 9.6 | -1.20 | -1.35 | -1.39 | 0.03 | 0.01 | 0.02 | 1.18 | 1.19 | 1.22 | -0.01 | -0.01 | 0.03 | 0.481 | 1.243 | 120.98 | 48.5 |
| 9.7 | -1.15 | -1.30 | -1.35 | 0.03 | 0.02 | 0.02 | 1.15 | 1.14 | 1.17 | 0.00 | -0.01 | 0.03 | 0.473 | 1.221 | 120.01 | 48.3 |
| 9.8 | -1.11 | -1.24 | -1.31 | 0.03 | 0.02 | 0.01 | 1.13 | 1.10 | 1.11 | 0.01 | -0.01 | 0.04 | 0.465 | 1.199 | 119.10 | 48.1 |
| 9.9 | -1.09 | -1.19 | -1.26 | 0.03 | 0.02 | -0.01 | 1.11 | 1.06 | 1.06 | 0.01 | 0.00 | 0.03 | 0.457 | 1.178 | 118.21 | 47.9 |
| 10.0 | -1.06 | -1.14 | -1.21 | 0.02 | 0.02 | -0.01 | 1.07 | 1.02 | 1.01 | 0.01 | 0.00 | 0.01 | 0.448 | 1.157 | 117.28 | 47.9 |
| 10.1 | -1.03 | -1.10 | -1.17 | 0.01 | 0.01 | 0.00 | 1.03 | 0.98 | 0.97 | 0.01 | 0.00 | 0.00 | 0.439 | 1.136 | 116.29 | 47.8 |
| 10.2 | -0.98 | -1.06 | -1.13 | 0.02 | 0.01 | 0.01 | 1.00 | 0.95 | 0.93 | 0.01 | 0.00 | 0.00 | 0.430 | 1.115 | 115.24 | 47.7 |
| 10.5 | -0.92 | -0.92 | -1.00 | 0.01 | 0.02 | 0.01 | 0.96 | 0.84 | 0.78 | 0.01 | 0.00 | 0.01 | 0.407 | 1.056 | 112.35 | 47.5 |
| 11.0 | -0.82 | -0.75 | -0.77 | 0.01 | 0.01 | 0.02 | 0.67 | 0.70 | 0.62 | 0.01 | 0.02 | 0.01 | 0.350 | 0.950 | 105.86 | 48.6 |
| 11.5 | -0.59 | -0.58 | -0.57 | 0.00 | 0.00 | 0.01 | 0.50 | 0.56 | 0.49 | 0.01 | 0.00 | 0.02 | 0.314 | 0.825 | 96.16 | 47.9 |
| 12.0 | -0.38 | -0.41 | -0.38 | 0.01 | 0.02 | 0.01 | 0.41 | 0.48 | 0.42 | 0.01 | 0.00 | 0.02 | 0.312 | 0.700 | 85.08 | 43.6 |
| 12.5 | -0.22 | -0.30 | -0.27 | -0.01 | 0.00 | 0.00 | 0.34 | 0.37 | 0.33 | 0.01 | 0.01 | 0.02 | 0.291 | 0.591 | 74.83 | 42.2 |
| 13.0 | -0.09 | -0.14 | -0.11 | 0.00 | 0.00 | 0.00 | 0.28 | 0.26 | 0.25 | 0.00 | 0.01 | 0.01 | 0.297 | 0.448 | 58.97 | 37.0 |
| 13.5 | 0.03 | 0.01 | 0.02 | 0.00 | 0.00 | 0.01 | 0.23 | 0.21 | 0.21 | 0.00 | 0.01 | 0.01 | 0.345 | 0.315 | 43.09 | 27.8 |
| 14.0 | 0.15 | 0.12 | 0.15 | 0.00 | 0.00 | 0.00 | 0.17 | 0.18 | 0.17 | 0.00 | 0.01 | 0.01 | 0.428 | 0.201 | 28.48 | 17.7 |
| 14.5 | 0.27 | 0.25 | 0.27 | 0.00 | 0.00 | 0.00 | 0.16 | 0.15 | 0.15 | 0.00 | 0.00 | 0.01 | 0.531 | 0.142 | 20.91 | 10.2 |
| 15.0 | 0.36 | 0.35 | 0.36 | 0.00 | 0.00 | 0.00 | 0.14 | 0.13 | 0.13 | 0.01 | 0.01 | 0.01 | 0.607 | 0.111 | 16.89 | 6.4 |
| 15.5 | 0.45 | 0.44 | 0.44 | 0.00 | 0.00 | 0.00 | 0.13 | 0.12 | 0.12 | 0.00 | 0.00 | 0.00 | 0.670 | 0.092 | 14.38 | 4.2 |
| 16.0 | 0.52 | 0.52 | 0.52 | 0.00 | 0.00 | 0.00 | 0.12 | 0.11 | 0.10 | 0.00 | 0.00 | 0.00 | 0.723 | 0.076 | 12.27 | 2.8 |
| 16.5 | 0.59 | 0.58 | 0.59 | 0.00 | 0.00 | 0.00 | 0.10 | 0.10 | 0.09 | 0.00 | 0.00 | 0.00 | 0.770 | 0.065 | 10.80 | 1.8 |
| 17.0 | 0.66 | 0.65 | 0.66 | 0.00 | 0.00 | 0.00 | 0.10 | 0.09 | 0.08 | 0.00 | 0.00 | 0.00 | 0.811 | 0.055 | 9.55 | 1.2 |
| 17.5 | 0.72 | 0.71 | 0.73 | 0.00 | 0.00 | 0.00 | 0.09 | 0.08 | 0.08 | 0.00 | 0.00 | 0.00 | 0.849 | 0.048 | 8.56 | 0.7 |
| 18.0 | 0.77 | 0.77 | 0.78 | 0.00 | 0.00 | 0.00 | 0.08 | 0.07 | 0.07 | 0.00 | 0.00 | 0.00 | 0.882 | 0.042 | 7.70 | 0.4 |

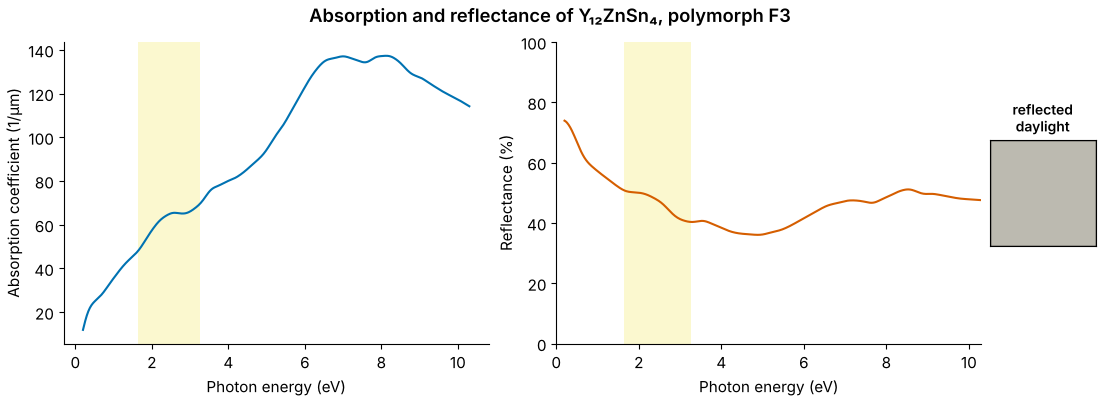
The absorption coefficient of the mean permittivity (left), and the reflectance face on as a mean over polarisations, smoothed by 0.05 eV (middle). Yellow marks the visible range. The square is the colour of reflected daylight.

Reflected daylight has the CIELAB coordinates L* 75, a* -1, b* 5, which is pale yellow.

#### Energy loss and films

A fast electron loses energy in proportion to −Im(1/ε), which peaks at a plasmon, where ε₁ passes through zero. A peak at which ε₁ stays far from zero comes from transitions between bands, and the main plasmon can lie above the range shown. Local fields, which are left out, move such peaks.

A free-standing film of thickness d passes the share |(1 − r²) e^(iδ) / (1 − r² e^(2iδ))|² of the light, with r = (√ε − 1)/(√ε + 1) and δ = 2π √ε d/λ. The table gives it in %, for the mean permittivity.

| Wavelength (nm) | 5 nm | 20 nm | 50 nm |
| --- | --- | --- | --- |
| 193 | 45.4 | 6.7 | 0.1 |
| 248 | 48.7 | 11.4 | 0.8 |
| 355 | 51.5 | 14.0 | 1.7 |
| 405 | 53.9 | 15.9 | 2.4 |
| 486 | 52.6 | 14.9 | 2.3 |
| 589 | 49.8 | 13.6 | 2.4 |
| 656 | 50.2 | 14.1 | 2.9 |
| 1064 | 53.2 | 16.2 | 4.3 |
| 1550 | 55.4 | 17.8 | 5.1 |
| 2500 | 55.8 | 18.1 | 5.2 |

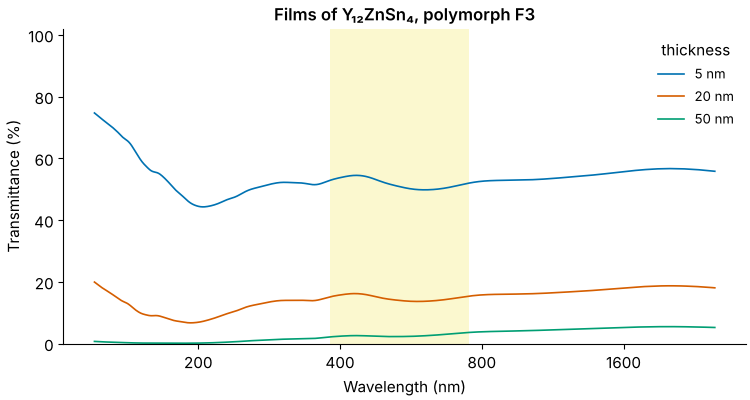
The transmittance of free-standing films of fine grains. Yellow marks the visible range.

#### Error bars

Each value was found again on each mesh alone. Its error bar is their standard deviation. The meshes are close to each other, and all have the same count along a₁, so that covers only part of the sampling's error, and not the smearing, the functional or the assumed damping.

|  | Value | 3×2×2 | 3×2×3 | 3×3×3 | ± |
| --- | --- | --- | --- | --- | --- |
| Plasma energy of the free electrons, as a root mean square (eV) | 0.94 | 0.87 | 0.95 | 0.98 | 0.06 |
| Least principal plasma energy (eV) | 0.80 | 0.76 | 0.76 | 0.83 | 0.04 |
| Greatest principal plasma energy (eV) | 1.06 | 1.00 | 1.09 | 1.09 | 0.05 |
| Reflectance at 193 nm (%) | 44.8 | 45.0 | 44.7 | 44.7 | 0.2 |
| Reflectance at 450 nm (%) | 43.9 | 43.8 | 43.8 | 44.1 | 0.2 |
| Reflectance at 589 nm (%) | 49.8 | 50.1 | 49.6 | 49.7 | 0.3 |
| Reflectance at 1550 nm (%) | 59.6 | 60.0 | 59.4 | 59.3 | 0.4 |

#### Limits

The filling is smeared by 0.2 eV, which lowers the plasma energy of a band not much wider than that. The error bars don't cover it.

Along an axis with only two k-points symmetry can cancel the velocity, so VASP's plasma energy along it is probably too low, and a value near zero isn't a result.

n, k, α, the loss function and the films use the plain mean of ε, which is rough wherever ε₁ has unlike signs along the axes.



Further known sources of error: the limited number of empty bands; the mesh of k-points or wave vectors.

## Electron–phonon coupling and superconductivity of Y12ZnSn4 in polymorph F3

Structure: F3-1 (P-1), 34 atoms; these results are for that ordering alone

Phonons scatter a metal's electrons between states at the Fermi level, and the strength λ of that scattering sets their extra mass and whether they pair. It is λ = N Σ ⟨|∂H/∂q|²⟩/ω², summed over the modes of a supercell, where N is its density of states for one spin, q is a mode's mass-weighted amplitude, and the mean is over pairs of states at the Fermi level.

The modes are sorted by frequency into groups. A group's modes are displaced together, each by A/ω with a random sign, so that the mean square change ΔH of the Hamiltonian is A² times the group's sum, apart from cross terms that average out over patterns of signs. A is set so that no atom moves by more than 0.04 Å. VASP calculates each arrangement forward and reversed. Its Hamiltonian is rebuilt among the states at rest within 2 eV of the Fermi level, from its levels and the overlaps of the smooth orbitals, and ΔH is half the difference of the two.

Gaussians stand for the Fermi surface, and their width is their standard deviation. S is the weighted sum of |ΔH|² over pairs of different states, and P their weight. Pairs that lie too close in wave vector for the supercell to tell apart have the rest of the weight, n² − P, where n is the mesh's own density of states. They take D, the variance of the states' own shifts. So the mean square is [S + (n² − P) D]/n², or S/P where P exceeds n².

The modes are those of the learned potential PET-MAD. The same runs correct their stiffness: r is DFT's restoring work on a group, −Σ F·u over the atoms' forces and displacements, over the potential's, which is A² for each mode. A group's coupling is then λ = N × mean square/(A² r), and its frequency is the potential's times √r.

### The density of states

The electron density of the primitive cell of 34 atoms was converged on a mesh of 3×3×3, in r²SCAN+rVV10:

```
ENCUT = 500
EDIFF = 3.3999999999999996e-06
NBANDS = 231
ISMEAR = 0
SIGMA = 0.15
METAGGA = R2SCAN
LUSE_VDW = True
BPARAM = 11.95
CPARAM = 0.0093
ISYM = -1
```

```
       N       E                     dE             d eps       ncg     rms          rms(c)
DAV:   1    -0.711053051425E+03   -0.71105E+03   -0.10766E+01 11130   0.142E+01    0.728E+00
DAV:   2    -0.711054310283E+03   -0.12589E-02   -0.11334E+00 13005   0.871E+00    0.621E+00
DAV:   3    -0.711073353639E+03   -0.19043E-01   -0.33683E-01 13440   0.351E+00    0.434E+00
DAV:   4    -0.711100551595E+03   -0.27198E-01   -0.29154E-01 13425   0.281E+00    0.173E+00
DAV:   5    -0.711085662897E+03    0.14889E-01   -0.90573E-02 12450   0.234E+00    0.436E-01
DAV:   6    -0.711086435692E+03   -0.77280E-03   -0.20693E-02 13440   0.877E-01    0.257E-01
DAV:   7    -0.711086570488E+03   -0.13480E-03   -0.45673E-03 13440   0.422E-01    0.138E-01
DAV:   8    -0.711086636177E+03   -0.65689E-04   -0.10717E-03 13440   0.236E-01    0.101E-01
DAV:   9    -0.711086624114E+03    0.12063E-04   -0.44120E-04 13440   0.155E-01    0.404E-02
DAV:  10    -0.711086594809E+03    0.29304E-04   -0.15806E-04 11640   0.785E-02    0.172E-02
DAV:  11    -0.711086595133E+03   -0.32361E-06   -0.35816E-05  7440   0.520E-02    0.810E-03
DAV:  12    -0.711086594649E+03    0.48363E-06   -0.11790E-05  5880   0.330E-02
   1 F= -.71108659E+03 E0= -.71088134E+03  d E =-.410504E+00
 E-fermi :   3.9534
```

With that density and the kinetic-energy density held, the levels were found again on a mesh of 6×5×5, where the electrons fill them to 3.9535 eV. That mesh gives:

| Gaussians' width (eV) | States per eV, spin and cell at the Fermi level |
| --- | --- |
| 0.05 | 19.6802 |
| 0.1 | 18.5509 |
| 0.15 | 17.6838 |
| 0.2 | 17.1127 |
| 0.3 | 16.5497 |

With Gaussians of 0.1 eV, from −1 to +1 eV about the Fermi level in steps of 0.05 eV, it is:

```
14.344 14.607 14.673 14.423 13.884 13.214 12.629 12.309 12.312 12.574 12.992 13.444 13.792 13.971 14.091 14.379 14.993 15.929 17.017 17.978 18.551 18.637 18.304 17.696 16.976 16.356 16.078 16.277 16.866 17.598 18.239 18.695 18.980 19.149 19.264 19.366 19.404 19.223 18.687 17.813 16.783
```

λ and the Sommerfeld coefficient take the density of states at 0.15 eV, 1.040 per eV and atom.

### The main supercell, of 68 atoms

Its vectors are 11.34, 12.87 and 14.78 Å long. The potential's phonons, in THz, are:

```
0.82 1.03 1.06 1.14 1.19 1.19 1.23 1.27 1.31 1.40 1.43 1.50 1.54 1.58 1.67 1.76
1.79 1.79 1.80 1.82 1.84 1.86 1.89 1.91 1.95 1.97 1.98 2.01 2.03 2.05 2.11 2.11
2.15 2.16 2.17 2.21 2.22 2.25 2.27 2.29 2.31 2.33 2.35 2.41 2.44 2.44 2.44 2.49
2.50 2.50 2.56 2.59 2.60 2.60 2.62 2.64 2.66 2.68 2.69 2.70 2.73 2.77 2.78 2.79
2.79 2.81 2.83 2.85 2.86 2.88 2.90 2.97 2.97 2.98 2.99 3.04 3.04 3.05 3.07 3.08
3.08 3.12 3.14 3.15 3.16 3.18 3.19 3.20 3.21 3.21 3.23 3.27 3.28 3.29 3.30 3.33
3.34 3.39 3.39 3.41 3.41 3.43 3.44 3.45 3.47 3.47 3.48 3.52 3.53 3.54 3.55 3.56
3.59 3.63 3.64 3.68 3.70 3.71 3.72 3.73 3.74 3.77 3.78 3.79 3.81 3.84 3.86 3.86
3.91 3.95 3.96 3.96 3.97 3.98 3.99 4.01 4.04 4.06 4.08 4.08 4.09 4.10 4.12 4.15
4.16 4.18 4.20 4.23 4.23 4.26 4.27 4.28 4.31 4.32 4.34 4.39 4.40 4.43 4.44 4.44
4.46 4.47 4.49 4.50 4.53 4.55 4.57 4.58 4.61 4.61 4.63 4.66 4.66 4.69 4.72 4.76
4.77 4.79 4.81 4.97 4.99 5.03 5.03 5.08 5.09 5.14 5.19 5.28 5.30 5.31 5.33 5.38
5.50 5.50 5.60 5.66 5.69 5.71 5.71 5.72 5.83
```

| Group | Modes | From (THz) | To (THz) | Geometric mean (THz) | Share on Zn | Share on Y | Share on Sn |
| --- | --- | --- | --- | --- | --- | --- | --- |
| 1 | 14 | 0.82 | 1.58 | 1.25 | 0.19 | 0.64 | 0.17 |
| 2 | 29 | 1.67 | 2.35 | 2.03 | 0.06 | 0.65 | 0.29 |
| 3 | 48 | 2.41 | 3.23 | 2.84 | 0.03 | 0.69 | 0.28 |
| 4 | 58 | 3.27 | 4.23 | 3.73 | 0.03 | 0.76 | 0.21 |
| 5 | 52 | 4.26 | 5.83 | 4.86 | 0.09 | 0.70 | 0.21 |

At rest, on a 3×2×2 mesh of 6 distinct wave vectors, VASP gave the lines below. Each batch of displaced runs had its own run at rest, so n and P can differ in their last digits from those shown.

```
       N       E                     dE             d eps       ncg     rms          rms(c)
DAV:   1    -0.142630893438E+04   -0.14263E+04   -0.29424E+01  9675   0.328E+01    0.213E+01
DAV:   2    -0.143251579509E+04   -0.62069E+01   -0.43515E+01 10455   0.211E+01    0.385E+01
DAV:   3    -0.142155794928E+04    0.10958E+02   -0.18955E+01 11085   0.129E+01    0.102E+01
DAV:   4    -0.142221782495E+04   -0.65988E+00   -0.15967E+00 10740   0.492E+00    0.113E+01
DAV:   5    -0.142232438940E+04   -0.10656E+00   -0.31345E-01 11160   0.286E+00    0.135E+01
DAV:   6    -0.142231078837E+04    0.13601E-01   -0.18276E-01 11160   0.219E+00    0.104E+01
DAV:   7    -0.142219029281E+04    0.12050E+00   -0.90965E-01 10770   0.371E+00    0.421E+00
DAV:   8    -0.142219938192E+04   -0.90891E-02   -0.33972E-01 10455   0.267E+00    0.518E+00
DAV:   9    -0.142219690078E+04    0.24811E-02   -0.73157E-02 10935   0.121E+00    0.461E+00
DAV:  10    -0.142219494645E+04    0.19543E-02   -0.17390E-02 11160   0.579E-01    0.419E+00
DAV:  11    -0.142218294258E+04    0.12004E-01   -0.33887E-02 10455   0.787E-01    0.200E+00
DAV:  12    -0.142218661468E+04   -0.36721E-02   -0.23469E-02 10170   0.739E-01    0.104E+00
DAV:  13    -0.142218693935E+04   -0.32467E-03   -0.50888E-03 11160   0.354E-01    0.904E-01
DAV:  14    -0.142218700008E+04   -0.60725E-04   -0.11208E-03 11160   0.173E-01    0.898E-01
DAV:  15    -0.142218699751E+04    0.25698E-05   -0.35132E-04  9495   0.783E-02    0.888E-01
DAV:  16    -0.142218672302E+04    0.27448E-03   -0.27436E-04  7140   0.135E-01    0.817E-01
DAV:  17    -0.142218597241E+04    0.75061E-03   -0.41159E-03  9375   0.329E-01    0.467E-01
DAV:  18    -0.142218614016E+04   -0.16774E-03   -0.24274E-03 10905   0.238E-01    0.263E-01
DAV:  19    -0.142218612580E+04    0.14356E-04   -0.64612E-04  9780   0.125E-01    0.240E-01
DAV:  20    -0.142218606883E+04    0.56973E-04   -0.15487E-04  7305   0.127E-01    0.188E-01
DAV:  21    -0.142218607945E+04   -0.10620E-04   -0.53435E-04  9450   0.178E-01    0.107E-01
DAV:  22    -0.142218609639E+04   -0.16944E-04   -0.16997E-04  8715   0.103E-01    0.635E-02
DAV:  23    -0.142218608299E+04    0.13401E-04   -0.52478E-05  5895   0.600E-02    0.521E-02
DAV:  24    -0.142218607252E+04    0.10470E-04   -0.33544E-05  4905   0.524E-02    0.503E-02
DAV:  25    -0.142218606606E+04    0.64600E-05   -0.14048E-05  4050   0.571E-02
   1 F= -.14221861E+04 E0= -.14217721E+04  d E =-.827985E+00
 E-fermi :   3.9560
```

The root mean square force is 0.015 eV/Å. The levels within 0.45 eV of the Fermi level, measured from it, are:

```
(0, 0.25, −0.25): −0.439 −0.433 −0.392 −0.348 −0.344 −0.316 −0.291 −0.223 −0.215 −0.188 −0.113 −0.097 −0.081 −0.038 −0.029 0.000 0.053 0.079 0.081 0.091 0.136 0.160 0.188 0.208 0.220 0.303 0.346 0.365 0.377 0.406 0.424
(0, 0.25, 0.25): −0.438 −0.427 −0.415 −0.382 −0.367 −0.321 −0.285 −0.238 −0.223 −0.151 −0.121 −0.099 −0.046 −0.027 −0.022 0.027 0.028 0.073 0.088 0.104 0.148 0.182 0.209 0.233 0.237 0.297 0.298 0.371 0.424 0.449
(0.333, −0.25, −0.25): −0.435 −0.409 −0.375 −0.371 −0.309 −0.296 −0.194 −0.150 −0.148 −0.083 −0.082 −0.061 −0.057 −0.031 −0.020 0.029 0.101 0.111 0.121 0.129 0.166 0.184 0.196 0.230 0.267 0.325 0.341 0.396 0.434 0.448
(0.333, −0.25, 0.25): −0.423 −0.411 −0.352 −0.297 −0.265 −0.230 −0.219 −0.216 −0.168 −0.145 −0.111 −0.076 −0.029 0.013 0.018 0.027 0.048 0.082 0.105 0.130 0.177 0.231 0.246 0.277 0.292 0.333 0.379 0.433 0.442
(0.333, 0.25, −0.25): −0.416 −0.399 −0.390 −0.345 −0.319 −0.250 −0.235 −0.182 −0.133 −0.103 −0.071 −0.052 −0.044 −0.016 0.044 0.058 0.082 0.089 0.101 0.153 0.172 0.240 0.248 0.286 0.287 0.342 0.390 0.411 0.434
(0.333, 0.25, 0.25): −0.421 −0.405 −0.404 −0.332 −0.325 −0.215 −0.214 −0.177 −0.131 −0.110 −0.091 −0.081 −0.010 0.029 0.029 0.048 0.067 0.074 0.133 0.161 0.164 0.202 0.213 0.256 0.303 0.310 0.373 0.374 0.382 0.406
```

With Gaussians of 0.15 eV this mesh has n = 35.3330 states per eV and spin, and its pairs of different states have the weight P = 1179.7356 per eV².

As an example of the elements, these are the sizes in meV of pattern 2's ΔH among the levels nearest the Fermi level at (0.333, −0.25, −0.25), which lie at −0.082, −0.061, −0.057, −0.031, −0.020 and 0.029 eV:

```
Group 1
   1.09    1.06    0.81    1.64    0.18    0.65
   1.06    2.06    1.51    0.18    1.44    0.89
   0.81    1.51    0.04    0.87    0.29    1.04
   1.64    0.18    0.87    1.34    1.02    0.83
   0.18    1.44    0.29    1.02    0.86    1.18
   0.65    0.89    1.04    0.83    1.18    1.47
Group 2
   0.43    0.68    3.85    1.72    0.98    1.74
   0.68    3.35    1.22    1.59    2.68    1.04
   3.85    1.22    1.59    2.76    2.96    1.07
   1.72    1.59    2.76    1.61    0.11    1.35
   0.98    2.68    2.96    0.11    3.20    1.12
   1.74    1.04    1.07    1.35    1.12    2.26
Group 3
   3.79    1.61    1.79    1.75    1.39    0.93
   1.61    1.42    3.02    2.50    3.68    0.84
   1.79    3.02    1.69    2.73    2.84    1.49
   1.75    2.50    2.73    0.63    0.55    2.64
   1.39    3.68    2.84    0.55    0.34    2.13
   0.93    0.84    1.49    2.64    2.13    0.59
Group 4
   2.65    2.02    2.77    2.59    4.28    1.56
   2.02    0.58    1.66    3.71    2.46    2.23
   2.77    1.66    2.90    2.38    3.15    1.40
   2.59    3.71    2.38    1.02    2.64    3.40
   4.28    2.46    3.15    2.64    2.65    1.72
   1.56    2.23    1.40    3.40    1.72    1.82
Group 5
   3.46    0.93    1.60    2.43    1.68    0.87
   0.93    3.78    2.44    1.79    1.80    1.55
   1.60    2.44    1.91    1.19    2.94    0.63
   2.43    1.79    1.19    1.14    4.23    3.68
   1.68    1.80    2.94    4.23    0.47    1.90
   0.87    1.55    0.63    3.68    1.90    3.11
```

Pattern 2. VASP's last line for each group, forward and then reversed:

```
   1 F= -.14221820E+04 E0= -.14217684E+04  d E =-.827248E+00
   1 F= -.14221818E+04 E0= -.14217674E+04  d E =-.828841E+00
   1 F= -.14221667E+04 E0= -.14217498E+04  d E =-.833824E+00
   1 F= -.14221679E+04 E0= -.14217572E+04  d E =-.821519E+00
   1 F= -.14221488E+04 E0= -.14217349E+04  d E =-.827861E+00
   1 F= -.14221513E+04 E0= -.14217372E+04  d E =-.828273E+00
   1 F= -.14221071E+04 E0= -.14216926E+04  d E =-.828925E+00
   1 F= -.14221074E+04 E0= -.14216943E+04  d E =-.826203E+00
   1 F= -.14221066E+04 E0= -.14216940E+04  d E =-.825050E+00
   1 F= -.14221053E+04 E0= -.14216904E+04  d E =-.829792E+00
```

| Group | A² (meV) | DFT's work (meV) | S (meV²/eV²) | D (meV²) | Mean square (meV²) | Its λ |
| --- | --- | --- | --- | --- | --- | --- |
| 1 | 0.3794 | 8.05 | 1731.648 | 1.085 | 1.447 | 0.0896 |
| 2 | 1.2569 | 38.79 | 5281.870 | 6.115 | 4.567 | 0.1235 |
| 3 | 1.4793 | 73.34 | 5063.676 | 6.050 | 4.389 | 0.1044 |
| 4 | 2.7088 | 157.28 | 8048.549 | 5.532 | 6.751 | 0.0869 |
| 5 | 3.1300 | 160.17 | 6772.144 | 7.234 | 5.823 | 0.0664 |

Pattern 3. VASP's last line for each group, forward and then reversed:

```
   1 F= -.14221847E+04 E0= -.14217714E+04  d E =-.826581E+00
   1 F= -.14221764E+04 E0= -.14217617E+04  d E =-.829386E+00
   1 F= -.14221792E+04 E0= -.14217658E+04  d E =-.826842E+00
   1 F= -.14221751E+04 E0= -.14217606E+04  d E =-.828833E+00
   1 F= -.14221546E+04 E0= -.14217398E+04  d E =-.829628E+00
   1 F= -.14221511E+04 E0= -.14217383E+04  d E =-.825564E+00
   1 F= -.14221148E+04 E0= -.14217034E+04  d E =-.822797E+00
   1 F= -.14221196E+04 E0= -.14217034E+04  d E =-.832293E+00
   1 F= -.14220742E+04 E0= -.14216614E+04  d E =-.825701E+00
   1 F= -.14220781E+04 E0= -.14216634E+04  d E =-.829452E+00
```

| Group | A² (meV) | DFT's work (meV) | S (meV²/eV²) | D (meV²) | Mean square (meV²) | Its λ |
| --- | --- | --- | --- | --- | --- | --- |
| 1 | 0.5358 | 11.22 | 2750.311 | 1.378 | 2.279 | 0.0999 |
| 2 | 0.5969 | 17.59 | 2672.893 | 3.409 | 2.329 | 0.1326 |
| 3 | 1.3900 | 65.21 | 5252.151 | 4.269 | 4.442 | 0.1124 |
| 4 | 2.3474 | 139.81 | 6921.753 | 5.627 | 5.854 | 0.0870 |
| 5 | 4.2590 | 220.79 | 8269.689 | 6.149 | 6.963 | 0.0584 |

Here N = 2 × 17.6838 = 35.3675 per eV, which is kept at every width. Pattern 1 wasn't run to its end, and isn't used. Averaged over the patterns:

| Group | r | Frequency times √r (THz) | λ at 0.05 eV | λ at 0.1 eV | λ at 0.15 eV | λ at 0.2 eV | λ at 0.3 eV |
| --- | --- | --- | --- | --- | --- | --- | --- |
| 1 | 1.505 | 1.53 | 0.0798 | 0.0875 | 0.0947 | 0.1001 | 0.1081 |
| 2 | 1.040 | 2.07 | 0.1199 | 0.1283 | 0.1281 | 0.1260 | 0.1234 |
| 3 | 1.005 | 2.84 | 0.1107 | 0.1080 | 0.1084 | 0.1107 | 0.1149 |
| 4 | 1.014 | 3.76 | 0.0887 | 0.0875 | 0.0870 | 0.0867 | 0.0873 |
| 5 | 0.991 | 4.83 | 0.0634 | 0.0617 | 0.0624 | 0.0634 | 0.0648 |
| Sum |  |  | 0.4623 | 0.4730 | 0.4806 | 0.4868 | 0.4984 |

### The small supercell, of 34 atoms

Its vectors are 9.00, 11.07 and 11.31 Å long. The potential's phonons, in THz, are:

```
0.82 1.19 1.27 1.50 1.54 1.67 1.79 1.80 1.84 1.91 1.95 2.03 2.05 2.11 2.16 2.21
2.22 2.27 2.29 2.35 2.44 2.44 2.49 2.50 2.59 2.60 2.64 2.69 2.73 2.77 2.79 2.81
2.86 2.88 2.98 2.99 3.04 3.07 3.08 3.12 3.16 3.20 3.21 3.23 3.27 3.28 3.34 3.39
3.41 3.43 3.44 3.52 3.53 3.54 3.56 3.59 3.70 3.71 3.77 3.81 3.86 3.91 3.96 3.97
3.98 3.99 4.08 4.09 4.12 4.15 4.16 4.20 4.23 4.26 4.32 4.39 4.40 4.43 4.44 4.47
4.49 4.53 4.57 4.61 4.66 4.76 4.77 4.78 4.97 5.03 5.08 5.09 5.18 5.30 5.38 5.50
5.69 5.71 5.83
```

| Group | Modes | From (THz) | To (THz) | Geometric mean (THz) | Share on Zn | Share on Y | Share on Sn |
| --- | --- | --- | --- | --- | --- | --- | --- |
| 1 | 5 | 0.82 | 1.54 | 1.24 | 0.25 | 0.64 | 0.11 |
| 2 | 15 | 1.67 | 2.35 | 2.03 | 0.07 | 0.64 | 0.29 |
| 3 | 24 | 2.44 | 3.23 | 2.83 | 0.02 | 0.69 | 0.29 |
| 4 | 30 | 3.27 | 4.26 | 3.76 | 0.03 | 0.78 | 0.20 |
| 5 | 25 | 4.32 | 5.83 | 4.88 | 0.09 | 0.70 | 0.22 |

At rest, on a 3×3×3 mesh of 14 distinct wave vectors, VASP gave the lines below. Each batch of displaced runs had its own run at rest, so n and P can differ in their last digits from those shown.

```
       N       E                     dE             d eps       ncg     rms          rms(c)
DAV:   1    -0.711071262368E+03   -0.71107E+03   -0.10799E+01 11175   0.146E+01    0.728E+00
DAV:   2    -0.711059896050E+03    0.11366E-01   -0.12744E+00 12960   0.958E+00    0.633E+00
DAV:   3    -0.711069711435E+03   -0.98154E-02   -0.39676E-01 13395   0.360E+00    0.485E+00
DAV:   4    -0.711099822996E+03   -0.30112E-01   -0.33043E-01 13200   0.345E+00    0.138E+00
DAV:   5    -0.711086099644E+03    0.13723E-01   -0.10133E-01 12390   0.260E+00    0.454E-01
DAV:   6    -0.711086461780E+03   -0.36214E-03   -0.26724E-02 13440   0.964E-01    0.313E-01
DAV:   7    -0.711086549125E+03   -0.87345E-04   -0.62012E-03 13440   0.494E-01    0.154E-01
DAV:   8    -0.711086635920E+03   -0.86795E-04   -0.13161E-03 13440   0.259E-01    0.964E-02
DAV:   9    -0.711086629049E+03    0.68712E-05   -0.47848E-04 13440   0.165E-01    0.433E-02
DAV:  10    -0.711086601485E+03    0.27563E-04   -0.18415E-04 13215   0.864E-02    0.197E-02
DAV:  11    -0.711086597689E+03    0.37966E-05   -0.45188E-05  7965   0.494E-02    0.847E-03
DAV:  12    -0.711086596126E+03    0.15628E-05   -0.13434E-05  5970   0.320E-02
   1 F= -.71108660E+03 E0= -.71088135E+03  d E =-.410501E+00
 E-fermi :   3.9534
```

The root mean square force is 0.013 eV/Å. The levels within 0.45 eV of the Fermi level, measured from it, are:

```
Γ: −0.439 −0.371 −0.366 −0.301 −0.202 −0.088 −0.039 −0.032 0.025 0.046 0.154 0.183 0.297 0.332 0.395 0.399
(0, 0, 0.333): −0.418 −0.351 −0.305 −0.214 −0.092 −0.022 0.010 0.051 0.113 0.142 0.191 0.241 0.348 0.413 0.434
(0, 0.333, −0.333): −0.415 −0.359 −0.331 −0.186 −0.152 −0.044 −0.009 0.029 0.066 0.128 0.192 0.232 0.302 0.422
(0, 0.333, 0): −0.448 −0.382 −0.352 −0.335 −0.252 −0.184 −0.135 −0.040 −0.012 0.043 0.062 0.222 0.231 0.361 0.410 0.424
(0, 0.333, 0.333): −0.443 −0.402 −0.344 −0.223 −0.136 −0.087 −0.011 0.063 0.106 0.137 0.178 0.246 0.327 0.387 0.426
(0.333, −0.333, −0.333): −0.358 −0.258 −0.233 −0.142 −0.031 −0.018 0.001 0.119 0.160 0.198 0.250 0.286 0.368
(0.333, −0.333, 0): −0.398 −0.207 −0.144 −0.105 −0.079 −0.028 −0.018 0.106 0.162 0.200 0.227 0.327 0.339 0.440
(0.333, −0.333, 0.333): −0.386 −0.232 −0.201 −0.147 −0.061 0.002 0.079 0.148 0.178 0.222 0.265 0.304 0.388 0.447
(0.333, 0, −0.333): −0.318 −0.298 −0.269 −0.223 −0.144 −0.087 0.000 0.024 0.068 0.129 0.196 0.211 0.314 0.381 0.436
(0.333, 0, 0): −0.446 −0.294 −0.273 −0.188 −0.133 −0.085 −0.024 −0.005 0.070 0.120 0.128 0.232 0.298 0.402 0.444
(0.333, 0, 0.333): −0.361 −0.241 −0.238 −0.229 −0.128 −0.114 −0.011 0.007 0.074 0.097 0.187 0.236 0.251 0.386
(0.333, 0.333, −0.333): −0.412 −0.338 −0.241 −0.110 −0.084 −0.013 0.030 0.046 0.123 0.182 0.250 0.262 0.405
(0.333, 0.333, 0): −0.415 −0.379 −0.281 −0.224 −0.166 −0.106 −0.048 −0.029 0.081 0.130 0.156 0.200 0.311 0.369
(0.333, 0.333, 0.333): −0.410 −0.403 −0.235 −0.154 −0.129 −0.081 −0.043 0.034 0.064 0.157 0.208 0.287 0.329 0.388
```

With Gaussians of 0.15 eV this mesh has n = 17.5811 states per eV and spin, and its pairs of different states have the weight P = 275.5654 per eV².

As an example of the elements, these are the sizes in meV of pattern 1's ΔH among the levels nearest the Fermi level at (0.333, 0, 0), which lie at −0.085, −0.024, −0.005, 0.070, 0.120 and 0.128 eV:

```
Group 1
   2.03    1.81    1.91    1.77    2.56    2.27
   1.81    0.53    1.71    1.38    0.86    1.21
   1.91    1.71    1.27    3.63    1.80    2.04
   1.77    1.38    3.63    0.19    4.63    2.60
   2.56    0.86    1.80    4.63    1.74    0.73
   2.27    1.21    2.04    2.60    0.73    0.80
Group 2
   9.74    2.38    5.70    2.06    3.70    2.33
   2.38    1.33    4.78    1.76    1.39    3.46
   5.70    4.78    2.24    2.96    2.18    6.95
   2.06    1.76    2.96    6.37    6.93    2.89
   3.70    1.39    2.18    6.93   12.14   12.54
   2.33    3.46    6.95    2.89   12.54    1.86
Group 3
   2.17    5.23    4.07    4.02    0.52    1.23
   5.23    3.30    3.33    2.90    1.05    1.48
   4.07    3.33    5.59    2.49    2.36    2.11
   4.02    2.90    2.49    1.35    3.32    2.49
   0.52    1.05    2.36    3.32    5.61    5.33
   1.23    1.48    2.11    2.49    5.33    5.50
Group 4
   7.11    1.51    1.96    2.54    1.61    1.79
   1.51    5.83    1.09    3.76    1.62    3.00
   1.96    1.09    0.25    1.43    2.40    2.23
   2.54    3.76    1.43    0.58    3.10    1.24
   1.61    1.62    2.40    3.10    1.97    2.48
   1.79    3.00    2.23    1.24    2.48    3.84
Group 5
   5.81    8.90   11.28    7.79    2.49    4.59
   8.90    3.21    8.09    6.75    2.52    0.95
  11.28    8.09    8.33    2.30    6.50    2.26
   7.79    6.75    2.30    1.29    1.45    6.87
   2.49    2.52    6.50    1.45    3.39    2.98
   4.59    0.95    2.26    6.87    2.98    4.26
```

Pattern 1. VASP's last line for each group, forward and then reversed:

```
   1 F= -.71108512E+03 E0= -.71087981E+03  d E =-.410622E+00
   1 F= -.71108319E+03 E0= -.71087805E+03  d E =-.410279E+00
   1 F= -.71107390E+03 E0= -.71086886E+03  d E =-.410078E+00
   1 F= -.71107145E+03 E0= -.71086631E+03  d E =-.410278E+00
   1 F= -.71106259E+03 E0= -.71085739E+03  d E =-.410410E+00
   1 F= -.71106084E+03 E0= -.71085580E+03  d E =-.410082E+00
   1 F= -.71105560E+03 E0= -.71085125E+03  d E =-.408708E+00
   1 F= -.71105538E+03 E0= -.71084929E+03  d E =-.412169E+00
   1 F= -.71100546E+03 E0= -.71079927E+03  d E =-.412373E+00
   1 F= -.71100319E+03 E0= -.71079943E+03  d E =-.407532E+00
```

| Group | A² (meV) | DFT's work (meV) | S (meV²/eV²) | D (meV²) | Mean square (meV²) | Its λ |
| --- | --- | --- | --- | --- | --- | --- |
| 1 | 0.6053 | 5.08 | 1638.746 | 3.036 | 5.631 | 0.1046 |
| 2 | 1.9274 | 28.59 | 4722.961 | 32.505 | 18.806 | 0.1763 |
| 3 | 2.0995 | 50.19 | 3662.436 | 11.577 | 13.105 | 0.1100 |
| 4 | 2.0587 | 62.40 | 3071.544 | 13.830 | 11.437 | 0.0960 |
| 5 | 6.7424 | 164.89 | 6542.428 | 30.675 | 24.494 | 0.0649 |

Pattern 2. VASP's last line for each group, forward and then reversed:

```
   1 F= -.71108574E+03 E0= -.71088045E+03  d E =-.410590E+00
   1 F= -.71108437E+03 E0= -.71087918E+03  d E =-.410376E+00
   1 F= -.71107026E+03 E0= -.71086347E+03  d E =-.413565E+00
   1 F= -.71107031E+03 E0= -.71086692E+03  d E =-.406781E+00
   1 F= -.71107025E+03 E0= -.71086450E+03  d E =-.411482E+00
   1 F= -.71107003E+03 E0= -.71086539E+03  d E =-.409269E+00
   1 F= -.71104849E+03 E0= -.71084397E+03  d E =-.409055E+00
   1 F= -.71105117E+03 E0= -.71084533E+03  d E =-.411681E+00
   1 F= -.71102742E+03 E0= -.71082359E+03  d E =-.407663E+00
   1 F= -.71102906E+03 E0= -.71082256E+03  d E =-.412999E+00
```

| Group | A² (meV) | DFT's work (meV) | S (meV²/eV²) | D (meV²) | Mean square (meV²) | Its λ |
| --- | --- | --- | --- | --- | --- | --- |
| 1 | 0.3826 | 3.02 | 820.987 | 1.775 | 2.849 | 0.0837 |
| 2 | 2.2295 | 33.72 | 4122.626 | 24.644 | 16.011 | 0.1298 |
| 3 | 1.3674 | 33.20 | 2355.130 | 10.115 | 8.717 | 0.1123 |
| 4 | 2.4220 | 73.80 | 3393.962 | 16.506 | 12.771 | 0.0911 |
| 5 | 4.6926 | 117.00 | 4492.067 | 17.776 | 16.461 | 0.0627 |

Pattern 3. VASP's last line for each group, forward and then reversed:

```
   1 F= -.71108467E+03 E0= -.71087932E+03  d E =-.410686E+00
   1 F= -.71108470E+03 E0= -.71087956E+03  d E =-.410273E+00
   1 F= -.71107626E+03 E0= -.71087137E+03  d E =-.409799E+00
   1 F= -.71107981E+03 E0= -.71087453E+03  d E =-.410558E+00
   1 F= -.71106318E+03 E0= -.71085737E+03  d E =-.411627E+00
   1 F= -.71106101E+03 E0= -.71085653E+03  d E =-.408971E+00
   1 F= -.71105855E+03 E0= -.71085269E+03  d E =-.411715E+00
   1 F= -.71105885E+03 E0= -.71085445E+03  d E =-.408817E+00
   1 F= -.71104296E+03 E0= -.71083689E+03  d E =-.412133E+00
   1 F= -.71104271E+03 E0= -.71083830E+03  d E =-.408813E+00
```

| Group | A² (meV) | DFT's work (meV) | S (meV²/eV²) | D (meV²) | Mean square (meV²) | Its λ |
| --- | --- | --- | --- | --- | --- | --- |
| 1 | 0.5243 | 3.84 | 1102.022 | 2.947 | 3.885 | 0.0833 |
| 2 | 1.2511 | 17.62 | 2982.825 | 9.394 | 10.669 | 0.1541 |
| 3 | 2.0572 | 49.54 | 3840.093 | 8.055 | 13.297 | 0.1139 |
| 4 | 1.7834 | 55.88 | 2896.036 | 17.230 | 11.238 | 0.1089 |
| 5 | 3.5287 | 87.70 | 2846.184 | 8.401 | 10.119 | 0.0512 |

Here N = 1 × 17.6838 = 17.6838 per eV, which is kept at every width. Averaged over the patterns:

| Group | r | Frequency times √r (THz) | λ at 0.05 eV | λ at 0.1 eV | λ at 0.15 eV | λ at 0.2 eV | λ at 0.3 eV |
| --- | --- | --- | --- | --- | --- | --- | --- |
| 1 | 1.573 | 1.55 | 0.0749 | 0.0841 | 0.0905 | 0.0937 | 0.0973 |
| 2 | 0.979 | 2.01 | 0.1607 | 0.1566 | 0.1534 | 0.1505 | 0.1456 |
| 3 | 1.004 | 2.84 | 0.1227 | 0.1135 | 0.1121 | 0.1125 | 0.1141 |
| 4 | 1.023 | 3.81 | 0.1015 | 0.0985 | 0.0987 | 0.0993 | 0.1011 |
| 5 | 0.990 | 4.85 | 0.0595 | 0.0592 | 0.0596 | 0.0604 | 0.0619 |
| Sum |  |  | 0.5194 | 0.5119 | 0.5142 | 0.5163 | 0.5199 |

### The coupling and the temperature

| Gaussians' width (eV) | States per eV and atom at the Fermi level | λ in 68 atoms, at a fixed density of states | λ in 34 atoms, at a fixed density of states |
| --- | --- | --- | --- |
| 0.05 | 1.1577 | 0.462 | 0.519 |
| 0.1 | 1.0912 | 0.473 | 0.512 |
| 0.15 | 1.0402 | 0.481 | 0.514 |
| 0.2 | 1.0066 | 0.487 | 0.516 |
| 0.3 | 0.9735 | 0.498 | 0.520 |

The main supercell's patterns give 0.471 and 0.490 at 0.15 eV, and their mean is λ = 0.481. Each group's standard deviation over the patterns, as a share of its mean and pooled over the supercells, is 0.12, 0.13, 0.03, 0.08 and 0.11. Times its part of λ and over √2, these give 0.0079, 0.0115, 0.0026, 0.0047 and 0.0050, which in quadrature are the sampling error. The other errors are the difference from the smaller supercell, the average's largest change over the widths at which its mesh keeps half its density of states, and the density of states' largest change with the width:

| Sampling | Difference from the smaller cell, its sampling included | Gaussians' width in the average | In the density of states | In quadrature |
| --- | --- | --- | --- | --- |
| 0.016 | 0.034 | 0.018 | 0.054 | 0.068 |

At 47.99 K for each THz the groups' frequencies are 73, 99, 136, 180 and 232 K. Weighted by their parts of λ, their logarithmic mean is ω_log = 125 K and their root mean square is ω₂ = 144 K.

Allen and Dynes's formula is Tc = f₁ f₂ (ω_log/1.2) exp[−1.04 (1 + λ)/(λ − μ* (1 + 0.62 λ))], with f₁ = [1 + (λ/(2.46 (1 + 3.8 μ*)))^(3/2)]^(1/3) and f₂ = 1 + (ω₂/ω_log − 1) λ²/(λ² + (1.82 (1 + 6.3 μ*) ω₂/ω_log)²). It is zero where the denominator isn't positive. For μ* = 0.1 the denominator is 0.351, f₁ = 1.017 and f₂ = 1.003. In K, at λ and at the two ends of its bar:

| Coulomb repulsion μ*, a setting | At λ = 0.48 | At λ = 0.41 | At λ = 0.55 |
| --- | --- | --- | --- |
| 0 | 4.4 | 3.0 | 5.8 |
| 0.1 | 1.3 | 0.63 | 2.2 |
| 0.13 | 0.76 | 0.29 | 1.4 |
| 0.16 | 0.38 | 0.10 | 0.86 |

The electrons' heat capacity is γT, with γ = (π²k²/3) × 1.0402 per eV and atom × (1 + λ) = 3.630 mJ/K² for a mole of atoms.

The density's relative error, 0.113, moves both factors, and λ's other errors come to 0.041, so γ's bar is 2.452 × √(0.041² + [0.113 × (1 + 2λ)]²) = 0.552 mJ/K². The smaller supercell has ω_log = 124 K.

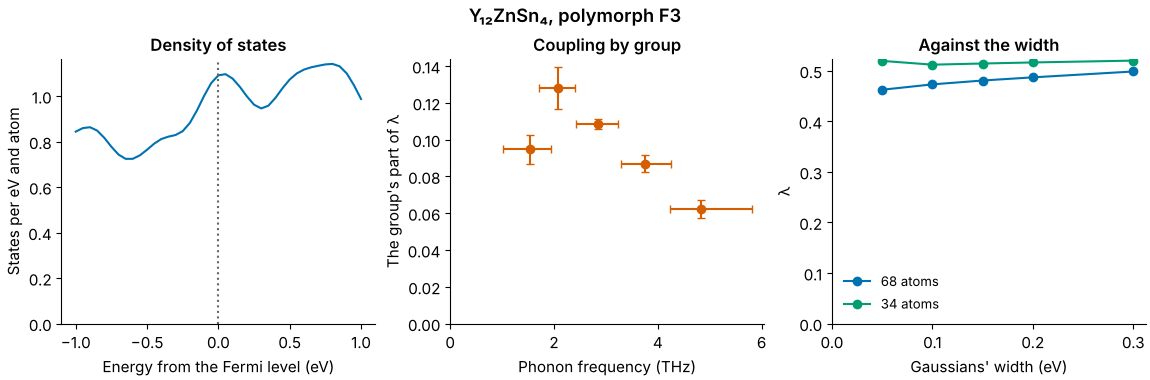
The density of states of both spins, with Gaussians of 0.1 eV (left). Each group of phonons' part of the coupling λ in the main supercell, with its range of frequencies and its sampling error (middle). The whole of λ against the width of the Gaussians that stand for the Fermi surface, at a fixed density of states (right).

### Limits

The main supercell holds 2 of the phonons' wave vectors, and the smaller one Γ alone. In the smaller one, pairs of different states have 89% of the weight, against 94% in the main one, and the states' own shifts stand in for the rest.

The Coulomb repulsion μ* wasn't calculated, so the temperature is given for several settings, and always with the same mean phonon.

Every mode takes its group's mean correction to the stiffness, though the coupling itself softens the modes that couple most. Using the mean therefore tends to underestimate λ, which no bar covers.

The theory is isotropic and harmonic. Spin polarisation, spin fluctuations and spin–orbit coupling are left out, and no bar covers those or the functional's error.

Relaxed in PET-MAD the atoms moved by up to 0.10 Å, so its curvatures were taken at DFT's positions.

### Wall time and hardware

Phonons by finite displacements in PET-MAD, supercells of 68 and 34 atoms: 65 s of wall time on 16 virtual x86-64 CPUs (AMD EPYC), loading included

## Molecular dynamics of Y12ZnSn4, polymorph F3

Classical molecular dynamics in a learned interatomic potential, by velocity Verlet with stochastic rescaling of the velocities and of the cell, which sample the constant-temperature, constant-pressure ensemble. It asks whether the structure survives heat, where it melts, and how its atoms move. The nuclei are classical, which overstates the heat capacity and the expansion of light or stiffly bound atoms near room temperature, and understates their motion. The potential has no explicit electrons. The runs last tens of picoseconds in small boxes, so surviving them shows that nothing happens quickly, and says nothing of slow decomposition.

Polymorph F3 has several orderings. Only F3-1 was run, and it stands for orderings that have 100% of the weight at 300 K. No run is long enough for the orderings to come to equilibrium, so each keeps the one that it began with unless atoms are seen to move.

### The box

Relaxed again in the learned potential, the cell has 34 atoms, with a = 8.926, b = 11.045 and c = 11.249 Å, α = 97.7°, β = 113.0° and γ = 100.9°. Its volume is 28.679 Å³ per atom, 1.5% less than in r²SCAN+rVV10. This is the smallest cell with its shortest edges, and all directions below refer to it.

| Atom | Element | x | y | z |
| --- | --- | --- | --- | --- |
| 1 | Zn | 0.6269 | 0.6746 | 0.3967 |
| 2 | Zn | 0.3731 | 0.3254 | 0.6033 |
| 3 | Y | 0.2753 | 0.0030 | 0.0019 |
| 4 | Y | 0.7247 | 0.9970 | 0.9981 |
| 5 | Y | 0.1397 | 0.1806 | 0.2182 |
| 6 | Y | 0.6828 | 0.2007 | 0.2497 |
| 7 | Y | 0.3172 | 0.7993 | 0.7503 |
| 8 | Y | 0.0943 | 0.4647 | 0.3960 |
| 9 | Y | 0.9696 | 0.1843 | 0.8542 |
| 10 | Y | 0.4759 | 0.2024 | 0.8424 |
| 11 | Y | 0.0304 | 0.8157 | 0.1458 |
| 12 | Y | 0.9709 | 0.7639 | 0.4355 |
| 13 | Y | 0.2581 | 0.0337 | 0.5044 |
| 14 | Y | 0.7419 | 0.9663 | 0.4956 |
| 15 | Y | 0.9057 | 0.5353 | 0.6040 |
| 16 | Y | 0.6981 | 0.5190 | 0.1552 |
| 17 | Y | 0.5038 | 0.5867 | 0.6339 |
| 18 | Y | 0.8603 | 0.8194 | 0.7818 |
| 19 | Y | 0.7995 | 0.4803 | 0.8596 |
| 20 | Y | 0.6436 | 0.2304 | 0.5777 |
| 21 | Y | 0.3564 | 0.7696 | 0.4223 |
| 22 | Y | 0.4962 | 0.4133 | 0.3661 |
| 23 | Y | 0.3019 | 0.4810 | 0.8448 |
| 24 | Y | 0.0291 | 0.2361 | 0.5645 |
| 25 | Y | 0.5241 | 0.7976 | 0.1576 |
| 26 | Y | 0.2005 | 0.5197 | 0.1404 |
| 27 | Sn | 0.8938 | 0.0015 | 0.2960 |
| 28 | Sn | 0.6418 | 0.6959 | 0.9407 |
| 29 | Sn | 0.3582 | 0.3041 | 0.0593 |
| 30 | Sn | 0.5936 | 0.9845 | 0.7014 |
| 31 | Sn | 0.1062 | 0.9985 | 0.7040 |
| 32 | Sn | 0.8569 | 0.3091 | 0.0704 |
| 33 | Sn | 0.1431 | 0.6909 | 0.9296 |
| 34 | Sn | 0.4064 | 0.0155 | 0.2986 |

It was repeated 2×2×2 times, which gives 272 atoms and a box 15.8 Å wide at its narrowest. The time step was 3 fs, set by the lightest atom.

### Heating until it flows

Three independent runs began at 100 K and were heated at 20 K/ps at zero pressure, with the cell free to change size and shape. The first run's table has every element. Each row is a mean over 2 ps. An element's order is the projection of its 20 strongest Bragg amplitudes on those of the crystal at rest, Re Σ F(hkl) F₀(hkl)* / Σ |F₀(hkl)|². Vibration lowers it gently, and melting takes it to 0. Its move is the mean squared shift, in Å², of its atoms' mean positions since two rows before. The order counts as lost from where its mean over the atoms stays under 0.25, which sliding layers or turning groups can bring about too. The box flows from where every element's move stays over 1.5 Å².

| T (K) | Enthalpy (meV/atom) | V (Å³/atom) | Zn order | Y order | Sn order | Mean order | Zn move | Y move | Sn move |
| --- | --- | --- | --- | --- | --- | --- | --- | --- | --- |
| 120 | 0.0 | 28.776 | 0.99 | 0.99 | 0.99 | 0.99 | 0.00 | 0.00 | 0.00 |
| 160 | 10.1 | 28.773 | 0.99 | 0.99 | 0.99 | 0.99 | 0.00 | 0.00 | 0.00 |
| 199 | 20.4 | 28.893 | 0.99 | 0.99 | 0.99 | 0.99 | 0.00 | 0.00 | 0.00 |
| 239 | 31.5 | 28.905 | 0.98 | 0.98 | 0.99 | 0.98 | 0.00 | 0.00 | 0.00 |
| 279 | 41.5 | 28.970 | 0.98 | 0.98 | 0.98 | 0.98 | 0.01 | 0.00 | 0.00 |
| 319 | 49.4 | 28.955 | 0.97 | 0.98 | 0.98 | 0.98 | 0.01 | 0.00 | 0.00 |
| 358 | 63.2 | 29.062 | 0.96 | 0.98 | 0.98 | 0.98 | 0.01 | 0.00 | 0.00 |
| 398 | 72.5 | 29.107 | 0.96 | 0.98 | 0.98 | 0.98 | 0.01 | 0.00 | 0.00 |
| 438 | 87.1 | 29.171 | 0.96 | 0.97 | 0.97 | 0.97 | 0.01 | 0.00 | 0.00 |
| 478 | 96.9 | 29.067 | 0.95 | 0.97 | 0.97 | 0.97 | 0.01 | 0.00 | 0.00 |
| 518 | 105.9 | 29.210 | 0.93 | 0.97 | 0.97 | 0.97 | 0.03 | 0.00 | 0.00 |
| 557 | 112.9 | 29.189 | 0.93 | 0.97 | 0.96 | 0.96 | 0.03 | 0.00 | 0.00 |
| 597 | 121.7 | 29.342 | 0.93 | 0.96 | 0.96 | 0.96 | 0.03 | 0.00 | 0.00 |
| 637 | 131.6 | 29.179 | 0.94 | 0.96 | 0.96 | 0.96 | 0.03 | 0.00 | 0.00 |
| 677 | 144.8 | 29.339 | 0.93 | 0.96 | 0.96 | 0.96 | 0.01 | 0.00 | 0.00 |
| 716 | 158.1 | 29.393 | 0.93 | 0.95 | 0.95 | 0.95 | 0.03 | 0.01 | 0.00 |
| 756 | 166.4 | 29.420 | 0.92 | 0.95 | 0.95 | 0.95 | 0.03 | 0.00 | 0.00 |
| 796 | 172.5 | 29.413 | 0.92 | 0.95 | 0.95 | 0.95 | 0.02 | 0.01 | 0.00 |
| 836 | 187.0 | 29.453 | 0.91 | 0.94 | 0.95 | 0.94 | 0.04 | 0.01 | 0.00 |
| 876 | 210.3 | 29.619 | 0.87 | 0.94 | 0.94 | 0.93 | 0.09 | 0.01 | 0.00 |
| 915 | 213.9 | 29.678 | 0.86 | 0.93 | 0.94 | 0.93 | 0.09 | 0.01 | 0.00 |
| 955 | 218.3 | 29.606 | 0.90 | 0.94 | 0.94 | 0.93 | 0.10 | 0.01 | 0.00 |
| 995 | 235.2 | 29.716 | 0.89 | 0.92 | 0.93 | 0.92 | 0.09 | 0.01 | 0.00 |
| 1035 | 240.2 | 29.862 | 0.89 | 0.92 | 0.93 | 0.92 | 0.05 | 0.01 | 0.00 |
| 1074 | 264.1 | 29.989 | 0.88 | 0.91 | 0.92 | 0.91 | 0.09 | 0.01 | 0.01 |
| 1114 | 269.0 | 29.793 | 0.87 | 0.90 | 0.92 | 0.91 | 0.09 | 0.01 | 0.00 |
| 1154 | 278.0 | 29.884 | 0.85 | 0.91 | 0.92 | 0.91 | 0.12 | 0.01 | 0.01 |
| 1194 | 282.8 | 29.913 | 0.84 | 0.91 | 0.92 | 0.91 | 0.15 | 0.01 | 0.01 |
| 1234 | 300.0 | 29.986 | 0.84 | 0.90 | 0.91 | 0.89 | 0.18 | 0.02 | 0.01 |
| 1273 | 308.8 | 29.927 | 0.86 | 0.90 | 0.91 | 0.90 | 0.11 | 0.01 | 0.01 |
| 1313 | 318.6 | 29.954 | 0.82 | 0.89 | 0.90 | 0.88 | 0.28 | 0.03 | 0.01 |
| 1353 | 334.8 | 30.242 | 0.77 | 0.88 | 0.90 | 0.88 | 0.20 | 0.03 | 0.01 |
| 1393 | 355.3 | 30.308 | 0.80 | 0.86 | 0.90 | 0.87 | 0.30 | 0.04 | 0.01 |
| 1433 | 362.3 | 30.219 | 0.75 | 0.87 | 0.89 | 0.87 | 0.35 | 0.03 | 0.02 |
| 1472 | 379.5 | 30.174 | 0.75 | 0.85 | 0.89 | 0.86 | 0.50 | 0.04 | 0.01 |
| 1512 | 392.0 | 30.235 | 0.79 | 0.85 | 0.88 | 0.85 | 0.30 | 0.03 | 0.02 |
| 1552 | 392.1 | 30.237 | 0.80 | 0.84 | 0.88 | 0.85 | 0.47 | 0.04 | 0.01 |
| 1592 | 410.0 | 30.480 | 0.77 | 0.85 | 0.88 | 0.85 | 0.34 | 0.03 | 0.02 |
| 1631 | 415.6 | 30.523 | 0.75 | 0.83 | 0.88 | 0.84 | 0.39 | 0.05 | 0.02 |
| 1671 | 444.7 | 30.693 | 0.55 | 0.81 | 0.85 | 0.80 | 1.50 | 0.08 | 0.04 |
| 1711 | 465.6 | 30.721 | 0.52 | 0.79 | 0.84 | 0.78 | 2.02 | 0.08 | 0.03 |
| 1751 | 469.6 | 30.719 | 0.53 | 0.79 | 0.85 | 0.79 | 2.31 | 0.08 | 0.03 |
| 1791 | 461.5 | 30.645 | 0.59 | 0.81 | 0.86 | 0.80 | 2.66 | 0.13 | 0.05 |
| 1830 | 492.1 | 30.730 | 0.49 | 0.79 | 0.84 | 0.78 | 1.57 | 0.07 | 0.03 |
| 1870 | 503.8 | 30.956 | 0.57 | 0.77 | 0.83 | 0.77 | 0.86 | 0.11 | 0.03 |
| 1910 | 525.7 | 31.027 | 0.45 | 0.72 | 0.79 | 0.72 | 2.82 | 0.41 | 0.06 |
| 1950 | 528.6 | 31.120 | 0.34 | 0.72 | 0.80 | 0.72 | 2.60 | 0.41 | 0.06 |
| 1989 | 542.9 | 30.985 | 0.39 | 0.74 | 0.81 | 0.73 | 3.81 | 0.37 | 0.07 |
| 2029 | 553.5 | 31.014 | 0.35 | 0.73 | 0.81 | 0.73 | 4.97 | 0.19 | 0.05 |
| 2069 | 565.5 | 31.130 | 0.38 | 0.73 | 0.80 | 0.72 | 7.10 | 0.23 | 0.08 |
| 2109 | 592.8 | 31.044 | 0.28 | 0.68 | 0.79 | 0.68 | 6.73 | 0.17 | 0.06 |
| 2149 | 615.3 | 31.324 | 0.23 | 0.67 | 0.77 | 0.66 | 9.57 | 0.30 | 0.07 |
| 2188 | 646.7 | 31.673 | 0.27 | 0.63 | 0.75 | 0.64 | 12.45 | 0.57 | 0.10 |
| 2228 | 688.0 | 31.822 | 0.22 | 0.54 | 0.67 | 0.55 | 10.88 | 1.09 | 0.30 |
| 2268 | 756.9 | 31.985 | 0.04 | 0.35 | 0.45 | 0.35 | 13.03 | 2.35 | 1.13 |
| 2308 | 797.4 | 32.633 | 0.04 | 0.08 | 0.12 | 0.09 | 14.87 | 5.49 | 4.88 |
| 2347 | 807.5 | 32.583 | 0.04 | 0.01 | 0.05 | 0.02 | 13.68 | 8.72 | 7.98 |
| 2387 | 797.0 | 32.201 | 0.01 | 0.02 | 0.02 | 0.02 | 15.91 | 9.92 | 11.10 |
| 2427 | 806.0 | 32.179 | 0.00 | 0.00 | 0.03 | 0.01 | 16.75 | 9.85 | 12.36 |
| 2467 | 826.6 | 32.441 | -0.02 | 0.04 | 0.03 | 0.03 | 14.60 | 10.48 | 10.33 |

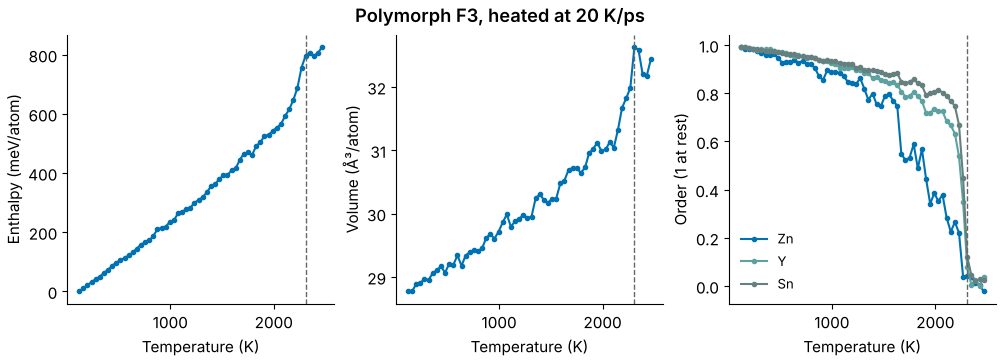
The enthalpy (from the first point), volume and each element's order as polymorph F3 is heated at 20 K/ps in the learned potential. The dashed line, at 2308 K, is where the order's mean over the atoms falls under 0.25 for good.

Heated at 20 K/ps, the crystal lost its order at about 2308 K and flowed from there. A perfect crystal with no surface superheats at this rate, so it would melt below where it flowed.

Another run, with the order's mean over the atoms, and the least move among the elements:

| T (K) | Enthalpy (meV/atom) | V (Å³/atom) | Mean order | Move |
| --- | --- | --- | --- | --- |
| 120 | 0.0 | 28.837 | 0.99 | 0.00 |
| 160 | 10.1 | 28.768 | 0.99 | 0.00 |
| 199 | 21.3 | 28.900 | 0.99 | 0.00 |
| 239 | 31.0 | 28.788 | 0.98 | 0.00 |
| 279 | 39.9 | 28.980 | 0.98 | 0.00 |
| 319 | 51.0 | 28.953 | 0.98 | 0.00 |
| 358 | 62.9 | 29.078 | 0.98 | 0.00 |
| 398 | 71.3 | 29.009 | 0.98 | 0.00 |
| 438 | 83.5 | 29.030 | 0.97 | 0.00 |
| 478 | 93.7 | 29.125 | 0.97 | 0.00 |
| 518 | 105.7 | 29.240 | 0.97 | 0.00 |
| 557 | 118.8 | 29.318 | 0.97 | 0.00 |
| 597 | 126.2 | 29.308 | 0.96 | 0.00 |
| 637 | 132.2 | 29.178 | 0.96 | 0.00 |
| 677 | 146.3 | 29.312 | 0.95 | 0.00 |
| 716 | 147.0 | 29.301 | 0.95 | 0.00 |
| 756 | 166.6 | 29.392 | 0.95 | 0.00 |
| 796 | 180.1 | 29.498 | 0.94 | 0.00 |
| 836 | 194.9 | 29.630 | 0.93 | 0.00 |
| 876 | 204.8 | 29.597 | 0.93 | 0.00 |
| 915 | 208.7 | 29.537 | 0.93 | 0.00 |
| 955 | 228.0 | 29.726 | 0.93 | 0.00 |
| 995 | 238.4 | 29.694 | 0.90 | 0.01 |
| 1035 | 257.1 | 29.935 | 0.90 | 0.01 |
| 1074 | 254.3 | 29.725 | 0.91 | 0.01 |
| 1114 | 268.4 | 29.709 | 0.90 | 0.01 |
| 1154 | 280.2 | 29.849 | 0.91 | 0.01 |
| 1194 | 283.7 | 29.808 | 0.91 | 0.01 |
| 1234 | 290.9 | 29.995 | 0.90 | 0.01 |
| 1273 | 311.9 | 30.043 | 0.90 | 0.01 |
| 1313 | 329.1 | 30.269 | 0.89 | 0.01 |
| 1353 | 346.2 | 30.038 | 0.88 | 0.01 |
| 1393 | 356.0 | 30.359 | 0.87 | 0.02 |
| 1433 | 361.7 | 30.173 | 0.86 | 0.01 |
| 1472 | 372.8 | 30.386 | 0.85 | 0.02 |
| 1512 | 384.8 | 30.457 | 0.85 | 0.02 |
| 1552 | 401.2 | 30.571 | 0.84 | 0.02 |
| 1592 | 401.3 | 30.514 | 0.85 | 0.02 |
| 1631 | 432.5 | 30.761 | 0.83 | 0.03 |
| 1671 | 446.7 | 30.825 | 0.79 | 0.03 |
| 1711 | 449.2 | 30.722 | 0.77 | 0.04 |
| 1751 | 473.8 | 30.598 | 0.78 | 0.04 |
| 1791 | 494.0 | 30.805 | 0.78 | 0.04 |
| 1830 | 512.8 | 31.041 | 0.75 | 0.15 |
| 1870 | 524.0 | 31.027 | 0.76 | 0.27 |
| 1910 | 522.9 | 30.859 | 0.73 | 0.12 |
| 1950 | 536.9 | 30.955 | 0.73 | 0.07 |
| 1989 | 551.3 | 30.958 | 0.70 | 0.27 |
| 2029 | 567.4 | 31.304 | 0.72 | 0.19 |
| 2069 | 601.6 | 31.367 | 0.68 | 0.11 |
| 2109 | 615.1 | 31.434 | 0.65 | 0.11 |
| 2149 | 624.4 | 31.513 | 0.62 | 0.14 |
| 2188 | 655.4 | 31.980 | 0.55 | 0.34 |
| 2228 | 741.1 | 32.095 | 0.33 | 1.62 |
| 2268 | 762.1 | 32.366 | 0.07 | 4.57 |
| 2308 | 781.5 | 32.367 | 0.01 | 8.66 |
| 2347 | 808.4 | 32.279 | 0.03 | 7.82 |
| 2387 | 839.0 | 32.437 | 0.00 | 11.43 |
| 2427 | 836.8 | 32.653 | 0.00 | 12.47 |

Another run, with the order's mean over the atoms, and the least move among the elements:

| T (K) | Enthalpy (meV/atom) | V (Å³/atom) | Mean order | Move |
| --- | --- | --- | --- | --- |
| 120 | 0.0 | 28.752 | 0.99 | 0.00 |
| 160 | 8.0 | 28.800 | 0.99 | 0.00 |
| 199 | 21.2 | 28.868 | 0.99 | 0.00 |
| 239 | 30.7 | 28.929 | 0.98 | 0.00 |
| 279 | 41.6 | 29.001 | 0.98 | 0.00 |
| 319 | 52.0 | 28.912 | 0.98 | 0.00 |
| 358 | 62.4 | 29.147 | 0.98 | 0.00 |
| 398 | 71.5 | 29.151 | 0.98 | 0.00 |
| 438 | 80.5 | 29.108 | 0.97 | 0.00 |
| 478 | 93.1 | 29.057 | 0.97 | 0.00 |
| 518 | 99.2 | 29.078 | 0.97 | 0.00 |
| 557 | 110.5 | 29.214 | 0.96 | 0.00 |
| 597 | 121.5 | 29.174 | 0.96 | 0.00 |
| 637 | 134.9 | 29.346 | 0.96 | 0.00 |
| 677 | 146.4 | 29.123 | 0.96 | 0.00 |
| 716 | 155.2 | 29.316 | 0.95 | 0.00 |
| 756 | 167.8 | 29.468 | 0.95 | 0.00 |
| 796 | 175.6 | 29.503 | 0.95 | 0.00 |
| 836 | 187.0 | 29.579 | 0.94 | 0.00 |
| 876 | 209.1 | 29.625 | 0.93 | 0.00 |
| 915 | 212.9 | 29.614 | 0.93 | 0.00 |
| 955 | 223.5 | 29.585 | 0.92 | 0.00 |
| 995 | 234.4 | 29.697 | 0.92 | 0.01 |
| 1035 | 251.3 | 29.884 | 0.92 | 0.01 |
| 1074 | 264.9 | 29.930 | 0.90 | 0.00 |
| 1114 | 270.0 | 29.942 | 0.90 | 0.01 |
| 1154 | 281.1 | 30.053 | 0.90 | 0.01 |
| 1194 | 291.9 | 30.025 | 0.90 | 0.01 |
| 1234 | 296.6 | 29.917 | 0.90 | 0.01 |
| 1273 | 313.3 | 30.019 | 0.89 | 0.01 |
| 1313 | 332.7 | 30.046 | 0.90 | 0.01 |
| 1353 | 328.4 | 30.073 | 0.88 | 0.01 |
| 1393 | 353.2 | 29.952 | 0.88 | 0.01 |
| 1433 | 362.4 | 30.153 | 0.87 | 0.01 |
| 1472 | 376.6 | 30.531 | 0.86 | 0.01 |
| 1512 | 373.1 | 30.326 | 0.87 | 0.01 |
| 1552 | 404.1 | 30.331 | 0.84 | 0.01 |
| 1592 | 415.2 | 30.433 | 0.83 | 0.02 |
| 1631 | 416.4 | 30.593 | 0.85 | 0.02 |
| 1671 | 442.1 | 30.706 | 0.83 | 0.02 |
| 1711 | 439.2 | 30.612 | 0.83 | 0.02 |
| 1751 | 460.4 | 30.781 | 0.82 | 0.02 |
| 1791 | 470.1 | 30.840 | 0.82 | 0.02 |
| 1830 | 502.0 | 30.901 | 0.78 | 0.03 |
| 1870 | 511.0 | 31.010 | 0.78 | 0.03 |
| 1910 | 545.3 | 31.285 | 0.72 | 0.06 |
| 1950 | 551.5 | 31.215 | 0.74 | 0.04 |
| 1989 | 539.5 | 31.204 | 0.74 | 0.08 |
| 2029 | 551.5 | 30.749 | 0.73 | 0.06 |
| 2069 | 558.5 | 30.850 | 0.72 | 0.06 |
| 2109 | 583.1 | 31.330 | 0.66 | 0.11 |
| 2149 | 608.5 | 31.419 | 0.67 | 0.07 |
| 2188 | 624.9 | 31.332 | 0.62 | 0.50 |
| 2228 | 660.8 | 31.626 | 0.51 | 0.47 |
| 2268 | 742.2 | 31.931 | 0.21 | 2.97 |
| 2308 | 772.7 | 31.957 | 0.03 | 6.67 |
| 2347 | 812.7 | 32.406 | 0.02 | 8.63 |
| 2387 | 841.3 | 32.827 | 0.00 | 8.54 |
| 2427 | 827.7 | 32.614 | -0.01 | 9.52 |
| 2467 | 822.7 | 32.524 | -0.01 | 10.86 |

Read in the same way, the runs give:

| Run | Order lost (K) | Flows (K) |
| --- | --- | --- |
| 1 | 2308 | 2308 |
| 2 | 2268 | 2228 |
| 3 | 2268 | 2268 |

Over 3 independent heating runs the order was lost at 2281 ± 20 K. That error is the runs' scatter, and leaves out the potential's own. It is the standard error of the mean, or half the step between rows if that is larger.

### The crystal beside its own melt

A second copy of the box was melted, and cooled to 1630 K. That melt and the crystal were each followed there for 8 ps at zero pressure. The enthalpy is from the crystal at rest. Errors are from five blocks, and are doubled, since blocks so short are correlated.

|  | Enthalpy (meV/atom) | V (Å³/atom) |
| --- | --- | --- |
| Crystal | 458.7 ± 10.1 | 30.561 ± 0.093 |
| Melt | 586.7 ± 7.7 | 31.021 ± 0.203 |

So the heat of melting at that temperature is 586.7 − 458.7 = 128 ± 13 meV per atom, and the volume changes by 31.021/30.561 − 1 = 2%. A melt that is thick at that temperature may not have had time to settle, which those errors leave out.

A surface takes away the barrier to melting, so such a melt was stacked on a slab of the crystal 42.9 Å thick, cut across the b axis where that leaves the least dipole. That gave 816 atoms, 66.1 Å long, with two interfaces of 387 Å². Copies settled for 4 ps at each temperature and then ran for 40 ps at zero pressure. Melting takes up heat and freezing gives it out, so the enthalpy shows which side grows. The table has it in meV per atom, from the mean of each run's first three values.

| Time (ps) | 1290 K | 1450 K | 1620 K | 1780 K | 1940 K | 2100 K |
| --- | --- | --- | --- | --- | --- | --- |
| 1 | 3.6 | 9.0 | -3.5 | 0.2 | 3.7 | -11.9 |
| 3 | -1.0 | 0.2 | 6.1 | -4.1 | -4.2 | 6.1 |
| 5 | -2.6 | -9.2 | -2.7 | 3.9 | 0.5 | 5.8 |
| 7 | -3.9 | -2.5 | -8.7 | 3.4 | -0.6 | 27.1 |
| 9 | -4.9 | -5.7 | 5.9 | -4.4 | 13.6 | 33.5 |
| 11 | 3.0 | 8.9 | -1.7 | -3.8 | 5.8 | 33.4 |
| 13 | -6.7 | -3.2 | -13.1 | 13.8 | 10.9 | 27.2 |
| 15 | 3.5 | -5.5 | -8.1 | 6.7 | 4.4 | 26.6 |
| 17 | -5.5 | 0.0 | -11.1 | 9.8 | 7.2 | 33.7 |
| 19 | -9.3 | -5.7 | -4.1 | 6.9 | 32.0 | 43.0 |
| 21 | -8.0 | -3.2 | -1.0 | 3.9 | 33.9 | 24.8 |
| 23 | -9.9 | -2.2 | 4.5 | 4.4 | 41.4 | 33.3 |
| 25 | -10.6 | -0.1 | 3.5 | 22.0 | 39.4 | 42.2 |
| 27 | -11.1 | 2.8 | 6.6 | 8.9 | 60.4 | 29.1 |
| 29 | -11.6 | -9.9 | -3.9 | 3.2 | 58.6 | 41.6 |
| 31 | -2.2 | 3.6 | 2.2 | 0.0 | 58.6 | 39.9 |
| 33 | -10.3 | -6.4 | 7.6 | 2.7 | 48.4 | 41.6 |
| 35 | -12.0 | -8.0 | 3.1 | 8.6 | 50.0 | 41.4 |
| 37 | -11.1 | -13.0 | 0.4 | 11.0 | 60.6 | 18.4 |
| 39 | -11.7 | -10.0 | 2.2 | 9.7 | 55.7 | 29.9 |

The mean of the last three values, over the heat of melting of 128 meV per atom, is the run's rise, which is about the share of the box that melted between those times. It misses what melted sooner, so it can be small in a hot run whose slab has gone. Its error is from the scatter between successive values, taken 1.6 times since they are correlated. The table also gives the share of each element's atoms in the slab that ended within 1.5 Å of where they began, and the share of the melt's atoms within 0.7 Å of the crystal's lattice, carried on beyond its faces, at the start and at the end. A run melts if its rise is over 6% and over twice its error. If instead no element kept 30% of its places, its slab counts as gone, by melting while it settled, provided that a colder run melted. Otherwise it has only left its places, as sliding would do too. It grows if half the melt ends on the lattice, or if the enthalpy fell by 6% and the share on the lattice rose by 10 points, since a cold melt also gives out heat by relaxing.

| T (K) | Rise (%) | Zn kept (%) | Y kept (%) | Sn kept (%) | Melt on the lattice (%) | Verdict |
| --- | --- | --- | --- | --- | --- | --- |
| 1290 | -9 ± 4 | 53 | 88 | 91 | 7 to 4 | steady |
| 1450 | -8 ± 6 | 53 | 79 | 80 | 4 to 2 | steady |
| 1620 | 1 ± 5 | 44 | 67 | 75 | 4 to 4 | steady |
| 1780 | 8 ± 5 | 16 | 59 | 69 | 4 to 2 | steady |
| 1940 | 43 ± 7 | 0 | 3 | 2 | 3 to 3 | melts |
| 2100 | 23 ± 8 | 0 | 1 | 1 | 3 to 4 | melts |

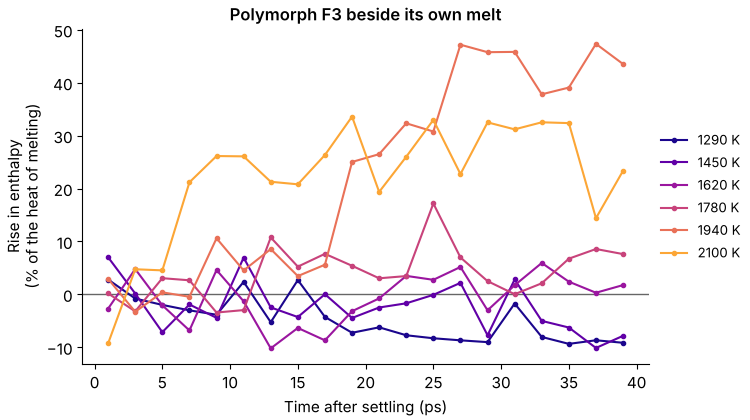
The enthalpy of a box of polymorph F3 and its melt against time, at 6 temperatures, from each run's start and as a share of the heat of melting. A rising line is melting, and a falling one is growth or a relaxing melt. A level line is a slab that neither melts nor grows, or one that has already gone.

Beside its own melt it melted from 1940 K, and at 1780 K did not clearly melt in 40 ps. It was never seen to grow, so the melting point may be well below 1940 K, and below runs in which the slab stood. A complex crystal grows far more slowly than it melts, and a slab this thin can melt a little below the bulk. This is melting to a liquid of the same composition, and a real sample may first split into other compounds, which takes longer than any of these runs.

### Runs at fixed temperatures

Independent runs began from the crystal at rest. Each settled for 10 ps and was measured for 20 ps at zero pressure, and then ran for 20 ps in its mean cell with a weak thermostat, so that the vibrations are undisturbed. The temperatures were chosen from the runs above. The enthalpy is measured from the crystal at rest, and errors are from five blocks.

| T set (K) | T found (K) | Enthalpy (meV/atom) | V (Å³/atom) | a (Å) | b (Å) | c (Å) | α (°) | β (°) | γ (°) |
| --- | --- | --- | --- | --- | --- | --- | --- | --- | --- |
| 300 | 299 | 78.5 ± 0.6 | 28.997 ± 0.013 | 8.952 ± 0.006 | 11.123 ± 0.009 | 11.276 ± 0.008 | 97.71 ± 0.03 | 113.08 ± 0.03 | 101.08 ± 0.02 |
| 650 | 642 | 170.6 ± 2.1 | 29.367 ± 0.020 | 8.985 ± 0.020 | 11.194 ± 0.015 | 11.299 ± 0.002 | 97.77 ± 0.09 | 113.03 ± 0.12 | 101.01 ± 0.11 |
| 975 | 987 | 265.9 ± 2.1 | 29.729 ± 0.038 | 8.990 ± 0.011 | 11.266 ± 0.029 | 11.383 ± 0.016 | 97.65 ± 0.08 | 113.06 ± 0.05 | 101.43 ± 0.18 |
| 1300 | 1282 | 349.4 ± 4.0 | 30.069 ± 0.038 | 9.059 ± 0.022 | 11.279 ± 0.020 | 11.435 ± 0.004 | 97.59 ± 0.12 | 113.24 ± 0.16 | 101.55 ± 0.17 |
| 1650 | 1657 | 468.5 ± 2.7 | 30.647 ± 0.015 | 9.105 ± 0.013 | 11.257 ± 0.014 | 11.620 ± 0.016 | 97.20 ± 0.17 | 113.15 ± 0.13 | 102.04 ± 0.19 |

A run that is still changing shows a drift. These are successive tenths of each measured stretch, as the enthalpy in meV per atom and V in Å³ per atom.

| Tenth | 300 K | 650 K | 975 K | 1300 K | 1650 K |
| --- | --- | --- | --- | --- | --- |
| 1 | 80.6, 29.002 | 170.8, 29.479 | 255.6, 29.633 | 360.4, 30.056 | 449.6, 30.544 |
| 2 | 80.0, 29.049 | 166.6, 29.249 | 270.6, 29.768 | 355.6, 30.239 | 469.0, 30.811 |
| 3 | 76.9, 29.001 | 176.8, 29.346 | 274.2, 29.880 | 352.9, 30.012 | 466.4, 30.818 |
| 4 | 79.5, 29.035 | 175.7, 29.321 | 273.4, 29.791 | 363.6, 30.033 | 469.5, 30.494 |
| 5 | 79.8, 28.988 | 178.3, 29.388 | 272.0, 29.665 | 342.6, 29.937 | 465.5, 30.632 |
| 6 | 78.4, 29.022 | 170.0, 29.482 | 261.9, 29.547 | 331.6, 29.949 | 470.5, 30.707 |
| 7 | 76.7, 28.975 | 169.1, 29.354 | 267.4, 29.702 | 341.5, 30.092 | 482.2, 30.610 |
| 8 | 76.6, 28.933 | 159.4, 29.291 | 260.2, 29.794 | 347.9, 30.104 | 468.7, 30.576 |
| 9 | 76.7, 28.933 | 168.0, 29.376 | 259.5, 29.764 | 351.8, 30.132 | 468.9, 30.533 |
| 10 | 80.1, 29.028 | 171.1, 29.380 | 264.3, 29.748 | 346.0, 30.133 | 474.8, 30.744 |

Straight lines were put through the runs at 300, 650, 975 and 1300 K. They take the two coldest runs, and further ones for as long as the framework stands, no element diffuses and the relaxed frame stays within 3 meV per atom of the coldest's (below). A line's slope is Σ (T − T̄) y / Σ (T − T̄)², where T is the temperature found and Σ (T − T̄)² = 543233 K². With y = ln V, the volume's expansion is 19.973/543233 = 37 ± 1 × 10⁻⁶/K. The same for a, b and c gives 11 ± 3, 15 ± 2 and 15 ± 2 × 10⁻⁶/K. With y the enthalpy in meV, the heat capacity is 149679/543233 = 0.2755 meV/K per atom, or 3.20 ± 0.04 k. The errors are from the blocks' errors, or from the points' scatter about the line where that is larger. These are means over that range with classical nuclei, and a classical harmonic crystal has exactly 3 k.

### Whether it survives

The last frame of each run was relaxed at 0 K, cell and all. A crystal that only vibrated returns to its starting energy, one that gathered defects ends above it, and an end below it is a lower structure or distortion that this box can hold. The framework counts as standing if the order's mean over the atoms is over 0.2 and some element's is over 0.3.

| T (K) | Zn order | Y order | Sn order | Mean order | Relaxed energy (meV/atom) | Relaxed V (Å³/atom) | Atoms off their sites |
| --- | --- | --- | --- | --- | --- | --- | --- |
| 300 | 0.97 | 0.99 | 0.98 | 0.98 | 0.0 | 28.680 | 0 |
| 650 | 0.93 | 0.96 | 0.96 | 0.95 | 0.0 | 28.679 | 0 |
| 975 | 0.87 | 0.92 | 0.93 | 0.92 | 0.0 | 28.679 | 0 |
| 1300 | 0.85 | 0.87 | 0.90 | 0.88 | 0.0 | 28.679 | 0 |
| 1650 | 0.52 | 0.80 | 0.86 | 0.80 | 10.9 | 28.728 | 5 Zn, 6 Y |

The framework stood for 50 ps at 300, 650, 975, 1300 and 1650 K. Relaxed at 0 K, the last frame from 300, 650, 975 and 1300 K returned to the starting structure. That from 1650 K ended 10.9 meV per atom above the starting structure, with 11 atoms more than 0.7 Å from any starting site of their element. Most Zn atoms were at some time over 1 Å from their first site at 1650 K, though no D was resolved. Wide swings, groups that turn or tilt, and a few hops can each do that. No element's own diffusion was resolved while the framework stood.

### Thermal motion

The atoms' paths were followed over the last 40 ps of each run.

The mean squared displacement of Zn, in Å²:

| Time (ps) | 300 K | 650 K | 975 K | 1300 K | 1650 K |
| --- | --- | --- | --- | --- | --- |
| 0.05 | 0.027 | 0.059 | 0.085 | 0.113 | 0.145 |
| 0.10 | 0.076 | 0.169 | 0.247 | 0.324 | 0.421 |
| 0.15 | 0.115 | 0.259 | 0.384 | 0.493 | 0.650 |
| 0.26 | 0.184 | 0.421 | 0.633 | 0.780 | 1.057 |
| 0.46 | 0.195 | 0.494 | 0.828 | 0.959 | 1.514 |
| 0.77 | 0.140 | 0.370 | 0.751 | 0.927 | 1.873 |
| 1.33 | 0.155 | 0.400 | 0.746 | 0.920 | 2.364 |
| 2.29 | 0.162 | 0.391 | 0.736 | 0.926 | 2.930 |
| 3.98 | 0.150 | 0.386 | 0.725 | 0.940 | 3.636 |
| 6.02 | 0.140 | 0.405 | 0.731 | 0.964 | 4.050 |
| 8.01 | 0.160 | 0.393 | 0.740 | 0.915 | 4.378 |
| 10.00 | 0.152 | 0.380 | 0.686 | 0.951 | 4.418 |
| 11.98 | 0.155 | 0.366 | 0.718 | 0.972 | 4.538 |
| 13.97 | 0.159 | 0.395 | 0.736 | 0.896 | 4.353 |
| 16.01 | 0.164 | 0.429 | 0.683 | 0.940 | 4.612 |

The mean squared displacement of Y, in Å²:

| Time (ps) | 300 K | 650 K | 975 K | 1300 K | 1650 K |
| --- | --- | --- | --- | --- | --- |
| 0.05 | 0.020 | 0.043 | 0.066 | 0.084 | 0.111 |
| 0.10 | 0.057 | 0.125 | 0.193 | 0.250 | 0.332 |
| 0.15 | 0.079 | 0.175 | 0.279 | 0.364 | 0.499 |
| 0.26 | 0.080 | 0.180 | 0.303 | 0.401 | 0.587 |
| 0.46 | 0.078 | 0.181 | 0.313 | 0.411 | 0.624 |
| 0.77 | 0.070 | 0.160 | 0.282 | 0.380 | 0.599 |
| 1.33 | 0.070 | 0.162 | 0.277 | 0.370 | 0.614 |
| 2.29 | 0.070 | 0.156 | 0.279 | 0.368 | 0.642 |
| 3.98 | 0.067 | 0.163 | 0.279 | 0.371 | 0.662 |
| 6.02 | 0.069 | 0.165 | 0.274 | 0.367 | 0.685 |
| 8.01 | 0.070 | 0.157 | 0.279 | 0.371 | 0.671 |
| 10.00 | 0.070 | 0.161 | 0.277 | 0.376 | 0.685 |
| 11.98 | 0.068 | 0.162 | 0.269 | 0.385 | 0.681 |
| 13.97 | 0.069 | 0.160 | 0.274 | 0.359 | 0.672 |
| 16.01 | 0.068 | 0.160 | 0.271 | 0.372 | 0.677 |

The mean squared displacement of Sn, in Å²:

| Time (ps) | 300 K | 650 K | 975 K | 1300 K | 1650 K |
| --- | --- | --- | --- | --- | --- |
| 0.05 | 0.015 | 0.032 | 0.050 | 0.064 | 0.084 |
| 0.10 | 0.043 | 0.095 | 0.150 | 0.192 | 0.256 |
| 0.15 | 0.061 | 0.138 | 0.223 | 0.288 | 0.398 |
| 0.26 | 0.065 | 0.147 | 0.251 | 0.331 | 0.493 |
| 0.46 | 0.050 | 0.115 | 0.202 | 0.271 | 0.434 |
| 0.77 | 0.049 | 0.112 | 0.198 | 0.266 | 0.428 |
| 1.33 | 0.051 | 0.119 | 0.202 | 0.268 | 0.427 |
| 2.29 | 0.051 | 0.112 | 0.199 | 0.268 | 0.433 |
| 3.98 | 0.050 | 0.116 | 0.197 | 0.268 | 0.431 |
| 6.02 | 0.051 | 0.116 | 0.198 | 0.261 | 0.438 |
| 8.01 | 0.051 | 0.115 | 0.200 | 0.268 | 0.439 |
| 10.00 | 0.049 | 0.115 | 0.196 | 0.271 | 0.430 |
| 11.98 | 0.049 | 0.116 | 0.196 | 0.270 | 0.439 |
| 13.97 | 0.050 | 0.115 | 0.194 | 0.266 | 0.439 |
| 16.01 | 0.050 | 0.113 | 0.195 | 0.271 | 0.410 |

U is the variance of an atom's position along one direction, for the atoms that kept to one site, with their mean position over each picosecond within 1 Å of it, and B = 8π²U is the thermal factor that diffraction would measure. Their errors are from the scatter among copies of one site, and from how far the run was off its temperature, and are doubled, since the copies don't move independently. The counts and the furthest move compare an atom's mean position in the last picosecond with that in the first, so they leave out vibration and fast turning. D is a sixth of the slope of the mean squared displacement, between a tenth and four tenths of the run. It is resolved if it's over three times its error, from resampling the atoms, and ten atoms went beyond 2 Å, or if it's over twice its error and five went beyond 6 Å. The element then diffuses if two went beyond 6 Å, and otherwise D is an upper limit. Short of that, it changes place if any atom went beyond 2 Å, and strays if over a quarter of its atoms didn't keep to one site. Otherwise it vibrates, off its site if half its atoms ended over 0.5 Å from any.

| T (K) | Element | Atoms | Kept one site | Median from a site (Å) | U (Å²) | B (Å²) | Over 2 Å | Over 6 Å | Furthest (Å) | D (cm²/s) | Verdict |
| --- | --- | --- | --- | --- | --- | --- | --- | --- | --- | --- | --- |
| 300 | Zn | 16 | 16 | 0.06 | 0.0248 ± 0.0014 | 1.96 ± 0.11 | 0 | 0 | 0.3 | not resolved | vibrates |
| 300 | Y | 192 | 192 | 0.04 | 0.0115 ± 0.0001 | 0.91 ± 0.01 | 0 | 0 | 0.2 | not resolved | vibrates |
| 300 | Sn | 64 | 64 | 0.03 | 0.0084 ± 0.0001 | 0.66 ± 0.01 | 0 | 0 | 0.1 | not resolved | vibrates |
| 650 | Zn | 16 | 16 | 0.15 | 0.0650 ± 0.0038 | 5.14 ± 0.30 | 0 | 0 | 0.5 | not resolved | vibrates |
| 650 | Y | 192 | 192 | 0.07 | 0.0267 ± 0.0007 | 2.11 ± 0.06 | 0 | 0 | 0.3 | not resolved | vibrates |
| 650 | Sn | 64 | 64 | 0.05 | 0.0192 ± 0.0005 | 1.51 ± 0.04 | 0 | 0 | 0.2 | not resolved | vibrates |
| 975 | Zn | 16 | 11 | 0.25 | 0.1186 ± 0.0102 | 9.36 ± 0.80 | 0 | 0 | 0.8 | not resolved | strays |
| 975 | Y | 192 | 192 | 0.11 | 0.0463 ± 0.0012 | 3.65 ± 0.10 | 0 | 0 | 0.6 | not resolved | vibrates |
| 975 | Sn | 64 | 64 | 0.07 | 0.0332 ± 0.0009 | 2.62 ± 0.07 | 0 | 0 | 0.2 | not resolved | vibrates |
| 1300 | Zn | 16 | 8 | 0.24 | 0.1479 ± 0.0104 | 11.67 ± 0.82 | 0 | 0 | 1.5 | not resolved | strays |
| 1300 | Y | 192 | 192 | 0.15 | 0.0619 ± 0.0018 | 4.89 ± 0.14 | 0 | 0 | 0.7 | not resolved | vibrates |
| 1300 | Sn | 64 | 64 | 0.10 | 0.0445 ± 0.0014 | 3.51 ± 0.11 | 0 | 0 | 0.3 | not resolved | vibrates |
| 1650 | Zn | 16 | 0 | 0.74 | none | none | 5 | 0 | 5.2 | not resolved | changes place |
| 1650 | Y | 192 | 161 | 0.25 | 0.0930 ± 0.0013 | 7.34 ± 0.10 | 5 | 0 | 4.3 | not resolved | changes place |
| 1650 | Sn | 64 | 63 | 0.15 | 0.0715 ± 0.0013 | 5.65 ± 0.10 | 0 | 0 | 0.5 | not resolved | vibrates |

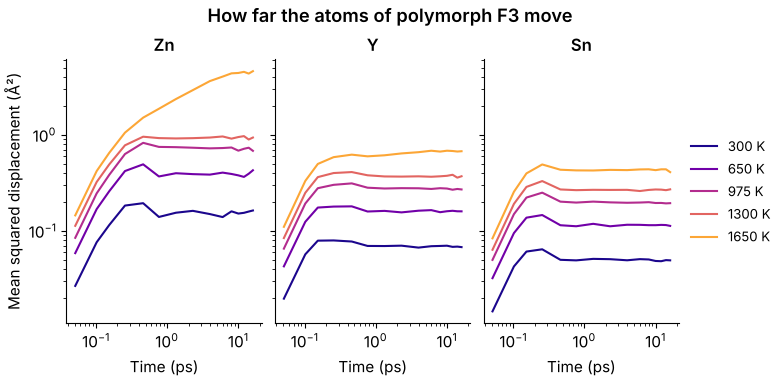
Each element's mean squared displacement against time in polymorph F3, with no defects put in. A level line is bounded motion, such as vibration or a group's turning, and one that keeps rising is hopping, diffusion or the sliding of layers or chains.

### Radial distributions

g(r) is the density of one element's atoms at a distance r from another's, over their mean density. It was gathered in the mean cell in steps of 0.05 Å, and is printed in steps of 0.1 Å from the first that isn't empty.

At 300 K:

| r (Å) | Zn–Zn | Zn–Y | Zn–Sn | Y–Y | Y–Sn | Sn–Sn |
| --- | --- | --- | --- | --- | --- | --- |
| 2.65 | 0 | 0.44 | 0 | 0 | 0 | 0 |
| 2.75 | 0 | 2.42 | 0 | 0 | 0 | 0 |
| 2.85 | 0 | 5.48 | 0 | 0 | 0.02 | 0 |
| 2.95 | 0 | 4.47 | 0 | 0 | 0.95 | 0 |
| 3.05 | 0 | 2.84 | 0 | 0.01 | 4.65 | 0 |
| 3.15 | 0 | 2.54 | 0 | 0.17 | 8.52 | 0 |
| 3.25 | 0 | 2.28 | 0 | 0.83 | 7.71 | 0 |
| 3.35 | 0 | 2.21 | 0 | 1.89 | 4.38 | 0 |
| 3.45 | 0 | 2.01 | 0 | 3.02 | 1.64 | 0 |
| 3.55 | 0 | 1.80 | 0 | 3.56 | 0.49 | 0 |
| 3.65 | 0 | 1.66 | 0 | 3.47 | 0.10 | 0 |
| 3.75 | 0 | 1.17 | 0 | 2.84 | 0.01 | 0 |
| 3.85 | 0 | 0.89 | 0 | 1.99 | 0.01 | 0 |
| 3.95 | 0 | 0.56 | 0 | 1.48 | 0.02 | 0.01 |
| 4.05 | 0 | 0.38 | 0.02 | 1.12 | 0.04 | 0.23 |
| 4.15 | 0 | 0.23 | 0.18 | 0.95 | 0.07 | 0.93 |
| 4.25 | 0 | 0.15 | 0.63 | 0.83 | 0.08 | 2.84 |
| 4.35 | 0 | 0.06 | 1.77 | 0.76 | 0.09 | 4.59 |
| 4.45 | 0 | 0.02 | 3.11 | 0.71 | 0.07 | 5.60 |
| 4.55 | 0 | 0.02 | 4.28 | 0.64 | 0.04 | 4.84 |
| 4.65 | 0 | 0.07 | 4.87 | 0.53 | 0.03 | 2.41 |
| 4.75 | 0 | 0.23 | 3.97 | 0.41 | 0.07 | 0.76 |
| 4.85 | 0 | 0.40 | 2.45 | 0.35 | 0.18 | 0.12 |
| 4.95 | 0.20 | 0.46 | 1.42 | 0.36 | 0.43 | 0.12 |
| 5.05 | 0.63 | 0.55 | 1.00 | 0.42 | 0.78 | 0.43 |
| 5.15 | 1.47 | 0.50 | 0.97 | 0.46 | 1.10 | 0.84 |
| 5.25 | 2.43 | 0.53 | 1.18 | 0.45 | 1.16 | 1.13 |
| 5.35 | 3.04 | 0.80 | 1.38 | 0.47 | 1.11 | 0.75 |
| 5.45 | 2.33 | 1.28 | 1.16 | 0.54 | 1.05 | 0.25 |
| 5.55 | 2.02 | 1.75 | 0.94 | 0.80 | 1.01 | 0.06 |
| 5.65 | 0.97 | 1.85 | 0.82 | 1.21 | 0.98 | 0.01 |
| 5.75 | 0.39 | 1.94 | 0.95 | 1.55 | 1.09 | 0 |
| 5.85 | 0.06 | 1.64 | 1.06 | 1.75 | 1.35 | 0.01 |
| 5.95 | 0.03 | 1.36 | 0.98 | 1.87 | 1.61 | 0.24 |

At 650 K:

| r (Å) | Zn–Zn | Zn–Y | Zn–Sn | Y–Y | Y–Sn | Sn–Sn |
| --- | --- | --- | --- | --- | --- | --- |
| 2.55 | 0 | 0.21 | 0 | 0 | 0 | 0 |
| 2.65 | 0 | 1.06 | 0 | 0 | 0 | 0 |
| 2.75 | 0 | 2.71 | 0 | 0 | 0.03 | 0 |
| 2.85 | 0 | 4.14 | 0 | 0 | 0.40 | 0 |
| 2.95 | 0 | 4.33 | 0 | 0.01 | 1.93 | 0 |
| 3.05 | 0 | 3.41 | 0 | 0.12 | 4.86 | 0 |
| 3.15 | 0 | 2.70 | 0 | 0.38 | 6.63 | 0 |
| 3.25 | 0 | 2.28 | 0 | 1.03 | 6.17 | 0 |
| 3.35 | 0 | 2.13 | 0 | 1.83 | 4.28 | 0 |
| 3.45 | 0 | 1.85 | 0 | 2.73 | 2.45 | 0 |
| 3.55 | 0 | 1.53 | 0 | 3.15 | 1.18 | 0 |
| 3.65 | 0 | 1.28 | 0.01 | 3.06 | 0.46 | 0 |
| 3.75 | 0 | 1.05 | 0.02 | 2.67 | 0.17 | 0.01 |
| 3.85 | 0 | 0.86 | 0.09 | 2.17 | 0.06 | 0.01 |
| 3.95 | 0 | 0.59 | 0.19 | 1.63 | 0.04 | 0.21 |
| 4.05 | 0 | 0.51 | 0.40 | 1.34 | 0.04 | 0.57 |
| 4.15 | 0 | 0.39 | 0.62 | 1.04 | 0.04 | 1.40 |
| 4.25 | 0 | 0.30 | 1.29 | 0.93 | 0.05 | 2.78 |
| 4.35 | 0 | 0.20 | 1.95 | 0.82 | 0.06 | 3.86 |
| 4.45 | 0 | 0.14 | 2.63 | 0.73 | 0.07 | 4.38 |
| 4.55 | 0 | 0.14 | 3.25 | 0.66 | 0.07 | 3.90 |
| 4.65 | 0.05 | 0.14 | 3.40 | 0.53 | 0.08 | 2.88 |
| 4.75 | 0.18 | 0.21 | 3.23 | 0.46 | 0.14 | 1.60 |
| 4.85 | 0.26 | 0.32 | 2.73 | 0.41 | 0.25 | 0.69 |
| 4.95 | 0.58 | 0.45 | 2.01 | 0.38 | 0.42 | 0.36 |
| 5.05 | 0.87 | 0.53 | 1.56 | 0.39 | 0.67 | 0.38 |
| 5.15 | 1.53 | 0.69 | 1.40 | 0.40 | 0.87 | 0.61 |
| 5.25 | 2.28 | 0.81 | 1.23 | 0.45 | 1.07 | 0.72 |
| 5.35 | 1.88 | 0.92 | 1.20 | 0.51 | 1.14 | 0.68 |
| 5.45 | 1.88 | 1.09 | 1.03 | 0.63 | 1.11 | 0.54 |
| 5.55 | 1.18 | 1.48 | 1.19 | 0.84 | 1.08 | 0.27 |
| 5.65 | 1.27 | 1.52 | 0.98 | 1.16 | 1.08 | 0.12 |
| 5.75 | 0.92 | 1.63 | 0.96 | 1.38 | 1.16 | 0.06 |
| 5.85 | 0.47 | 1.55 | 0.97 | 1.62 | 1.31 | 0.14 |
| 5.95 | 0.11 | 1.58 | 0.87 | 1.72 | 1.47 | 0.60 |

At 975 K:

| r (Å) | Zn–Zn | Zn–Y | Zn–Sn | Y–Y | Y–Sn | Sn–Sn |
| --- | --- | --- | --- | --- | --- | --- |
| 2.45 | 0 | 0.03 | 0 | 0 | 0 | 0 |
| 2.55 | 0 | 0.42 | 0 | 0 | 0 | 0 |
| 2.65 | 0 | 1.51 | 0 | 0 | 0 | 0 |
| 2.75 | 0 | 3.12 | 0 | 0 | 0.13 | 0 |
| 2.85 | 0 | 4.08 | 0 | 0.01 | 0.77 | 0 |
| 2.95 | 0 | 4.02 | 0 | 0.06 | 2.30 | 0 |
| 3.05 | 0 | 3.21 | 0 | 0.20 | 4.47 | 0 |
| 3.15 | 0 | 2.66 | 0 | 0.54 | 5.81 | 0 |
| 3.25 | 0 | 2.19 | 0 | 1.08 | 5.43 | 0 |
| 3.35 | 0 | 1.79 | 0.01 | 1.81 | 4.17 | 0 |
| 3.45 | 0 | 1.45 | 0 | 2.50 | 2.63 | 0 |
| 3.55 | 0 | 1.39 | 0.05 | 2.79 | 1.50 | 0.01 |
| 3.65 | 0 | 1.11 | 0.10 | 2.88 | 0.79 | 0.01 |
| 3.75 | 0 | 0.94 | 0.10 | 2.54 | 0.42 | 0.06 |
| 3.85 | 0 | 0.84 | 0.38 | 2.17 | 0.18 | 0.14 |
| 3.95 | 0 | 0.63 | 0.38 | 1.79 | 0.09 | 0.42 |
| 4.05 | 0 | 0.51 | 0.52 | 1.45 | 0.06 | 0.96 |
| 4.15 | 0 | 0.44 | 1.09 | 1.23 | 0.04 | 1.60 |
| 4.25 | 0 | 0.38 | 1.74 | 0.99 | 0.04 | 2.60 |
| 4.35 | 0 | 0.31 | 2.07 | 0.90 | 0.04 | 3.47 |
| 4.45 | 0 | 0.30 | 2.37 | 0.74 | 0.05 | 3.48 |
| 4.55 | 0.15 | 0.28 | 2.78 | 0.66 | 0.08 | 3.42 |
| 4.65 | 0.09 | 0.30 | 2.73 | 0.54 | 0.13 | 2.70 |
| 4.75 | 0.14 | 0.35 | 2.77 | 0.48 | 0.18 | 1.89 |
| 4.85 | 0.39 | 0.39 | 2.48 | 0.41 | 0.27 | 1.13 |
| 4.95 | 0.71 | 0.52 | 2.09 | 0.41 | 0.45 | 0.71 |
| 5.05 | 0.72 | 0.59 | 1.81 | 0.38 | 0.62 | 0.53 |
| 5.15 | 1.24 | 0.72 | 1.41 | 0.39 | 0.81 | 0.51 |
| 5.25 | 1.90 | 0.86 | 1.39 | 0.45 | 0.98 | 0.54 |
| 5.35 | 1.33 | 0.90 | 1.26 | 0.53 | 1.06 | 0.58 |
| 5.45 | 1.48 | 1.07 | 1.22 | 0.65 | 1.14 | 0.51 |
| 5.55 | 1.47 | 1.29 | 1.03 | 0.84 | 1.11 | 0.38 |
| 5.65 | 1.26 | 1.38 | 0.91 | 1.05 | 1.16 | 0.32 |
| 5.75 | 0.68 | 1.47 | 0.94 | 1.32 | 1.19 | 0.22 |
| 5.85 | 0.48 | 1.55 | 0.82 | 1.50 | 1.26 | 0.37 |
| 5.95 | 0.46 | 1.49 | 0.87 | 1.57 | 1.40 | 0.71 |

At 1300 K:

| r (Å) | Zn–Zn | Zn–Y | Zn–Sn | Y–Y | Y–Sn | Sn–Sn |
| --- | --- | --- | --- | --- | --- | --- |
| 2.35 | 0 | 0.02 | 0 | 0 | 0 | 0 |
| 2.45 | 0 | 0.11 | 0 | 0 | 0 | 0 |
| 2.55 | 0 | 0.66 | 0 | 0 | 0 | 0 |
| 2.65 | 0 | 1.69 | 0 | 0 | 0.03 | 0 |
| 2.75 | 0 | 2.64 | 0 | 0.01 | 0.20 | 0 |
| 2.85 | 0 | 3.74 | 0 | 0.03 | 0.99 | 0 |
| 2.95 | 0 | 3.81 | 0.02 | 0.11 | 2.64 | 0 |
| 3.05 | 0 | 3.24 | 0.03 | 0.28 | 4.40 | 0 |
| 3.15 | 0 | 2.77 | 0.01 | 0.62 | 5.23 | 0.01 |
| 3.25 | 0 | 2.16 | 0.02 | 1.19 | 4.88 | 0 |
| 3.35 | 0 | 1.89 | 0.06 | 1.81 | 3.86 | 0 |
| 3.45 | 0 | 1.71 | 0.03 | 2.30 | 2.64 | 0 |
| 3.55 | 0 | 1.28 | 0.05 | 2.59 | 1.74 | 0.01 |
| 3.65 | 0 | 1.02 | 0.16 | 2.66 | 1.02 | 0.03 |
| 3.75 | 0 | 0.80 | 0.19 | 2.46 | 0.57 | 0.12 |
| 3.85 | 0 | 0.80 | 0.25 | 2.14 | 0.34 | 0.26 |
| 3.95 | 0 | 0.68 | 0.47 | 1.85 | 0.20 | 0.55 |
| 4.05 | 0 | 0.52 | 0.91 | 1.54 | 0.11 | 0.90 |
| 4.15 | 0.06 | 0.55 | 1.23 | 1.27 | 0.07 | 1.58 |
| 4.25 | 0 | 0.38 | 1.48 | 1.05 | 0.05 | 2.24 |
| 4.35 | 0 | 0.39 | 1.98 | 0.89 | 0.07 | 2.94 |
| 4.45 | 0.05 | 0.36 | 2.22 | 0.77 | 0.07 | 3.36 |
| 4.55 | 0.15 | 0.30 | 2.44 | 0.66 | 0.10 | 3.08 |
| 4.65 | 0.09 | 0.37 | 2.66 | 0.59 | 0.12 | 2.75 |
| 4.75 | 0.14 | 0.39 | 2.58 | 0.51 | 0.20 | 2.16 |
| 4.85 | 0.66 | 0.42 | 2.49 | 0.47 | 0.31 | 1.40 |
| 4.95 | 0.72 | 0.50 | 2.18 | 0.42 | 0.41 | 1.01 |
| 5.05 | 1.22 | 0.63 | 1.90 | 0.41 | 0.60 | 0.71 |
| 5.15 | 1.02 | 0.74 | 1.65 | 0.43 | 0.76 | 0.56 |
| 5.25 | 1.20 | 0.82 | 1.29 | 0.47 | 0.84 | 0.55 |
| 5.35 | 0.98 | 0.90 | 1.25 | 0.55 | 0.99 | 0.57 |
| 5.45 | 1.29 | 1.06 | 1.12 | 0.64 | 1.11 | 0.41 |
| 5.55 | 0.88 | 1.27 | 1.00 | 0.84 | 1.13 | 0.36 |
| 5.65 | 1.07 | 1.33 | 0.98 | 1.06 | 1.18 | 0.34 |
| 5.75 | 1.19 | 1.43 | 0.97 | 1.27 | 1.22 | 0.29 |
| 5.85 | 0.79 | 1.39 | 0.93 | 1.42 | 1.29 | 0.46 |
| 5.95 | 0.64 | 1.49 | 0.98 | 1.52 | 1.37 | 0.82 |

At 1650 K:

| r (Å) | Zn–Zn | Zn–Y | Zn–Sn | Y–Y | Y–Sn | Sn–Sn |
| --- | --- | --- | --- | --- | --- | --- |
| 2.15 | 0.23 | 0 | 0 | 0 | 0 | 0 |
| 2.25 | 0 | 0 | 0 | 0 | 0 | 0 |
| 2.35 | 0.77 | 0.03 | 0 | 0 | 0 | 0 |
| 2.45 | 0.35 | 0.20 | 0 | 0 | 0 | 0 |
| 2.55 | 1.30 | 0.88 | 0 | 0 | 0 | 0 |
| 2.65 | 1.21 | 1.94 | 0.06 | 0 | 0.06 | 0 |
| 2.75 | 1.12 | 3.06 | 0 | 0.02 | 0.36 | 0 |
| 2.85 | 0.40 | 3.47 | 0.10 | 0.07 | 1.39 | 0 |
| 2.95 | 0.37 | 3.71 | 0.17 | 0.17 | 2.65 | 0.01 |
| 3.05 | 0.34 | 3.13 | 0.14 | 0.40 | 3.85 | 0 |
| 3.15 | 0.86 | 2.47 | 0.19 | 0.78 | 4.58 | 0 |
| 3.25 | 0.40 | 1.85 | 0.15 | 1.21 | 4.49 | 0.01 |
| 3.35 | 0.48 | 1.68 | 0.14 | 1.71 | 3.56 | 0.01 |
| 3.45 | 0.45 | 1.33 | 0.19 | 2.09 | 2.73 | 0.04 |
| 3.55 | 0.34 | 1.06 | 0.36 | 2.37 | 1.90 | 0.07 |
| 3.65 | 0.48 | 0.85 | 0.32 | 2.47 | 1.27 | 0.13 |
| 3.75 | 0.45 | 0.77 | 0.58 | 2.31 | 0.80 | 0.22 |
| 3.85 | 0.29 | 0.65 | 0.79 | 2.12 | 0.54 | 0.49 |
| 3.95 | 0.27 | 0.58 | 0.87 | 1.87 | 0.33 | 0.71 |
| 4.05 | 0 | 0.55 | 1.11 | 1.58 | 0.20 | 1.08 |
| 4.15 | 0.43 | 0.52 | 1.13 | 1.36 | 0.15 | 1.51 |
| 4.25 | 0.06 | 0.50 | 1.39 | 1.16 | 0.13 | 2.03 |
| 4.35 | 0.22 | 0.49 | 1.52 | 0.98 | 0.09 | 2.50 |
| 4.45 | 0.16 | 0.43 | 1.94 | 0.82 | 0.12 | 2.55 |
| 4.55 | 0.41 | 0.52 | 1.98 | 0.70 | 0.13 | 2.79 |
| 4.65 | 0.63 | 0.47 | 2.02 | 0.64 | 0.16 | 2.54 |
| 4.75 | 0.56 | 0.56 | 2.09 | 0.55 | 0.21 | 2.08 |
| 4.85 | 0.81 | 0.63 | 1.82 | 0.49 | 0.28 | 1.77 |
| 4.95 | 0.73 | 0.63 | 1.65 | 0.46 | 0.43 | 1.23 |
| 5.05 | 0.79 | 0.78 | 1.78 | 0.44 | 0.57 | 0.90 |
| 5.15 | 0.68 | 0.79 | 1.59 | 0.45 | 0.66 | 0.70 |
| 5.25 | 0.65 | 0.96 | 1.22 | 0.49 | 0.84 | 0.68 |
| 5.35 | 1.00 | 1.08 | 1.21 | 0.55 | 0.94 | 0.55 |
| 5.45 | 1.07 | 1.07 | 1.12 | 0.66 | 1.07 | 0.49 |
| 5.55 | 0.45 | 1.12 | 0.95 | 0.81 | 1.12 | 0.44 |
| 5.65 | 0.89 | 1.34 | 0.93 | 0.99 | 1.17 | 0.46 |
| 5.75 | 0.58 | 1.34 | 0.92 | 1.17 | 1.24 | 0.44 |
| 5.85 | 0.74 | 1.38 | 0.85 | 1.30 | 1.34 | 0.65 |
| 5.95 | 0.39 | 1.41 | 0.92 | 1.39 | 1.41 | 0.84 |

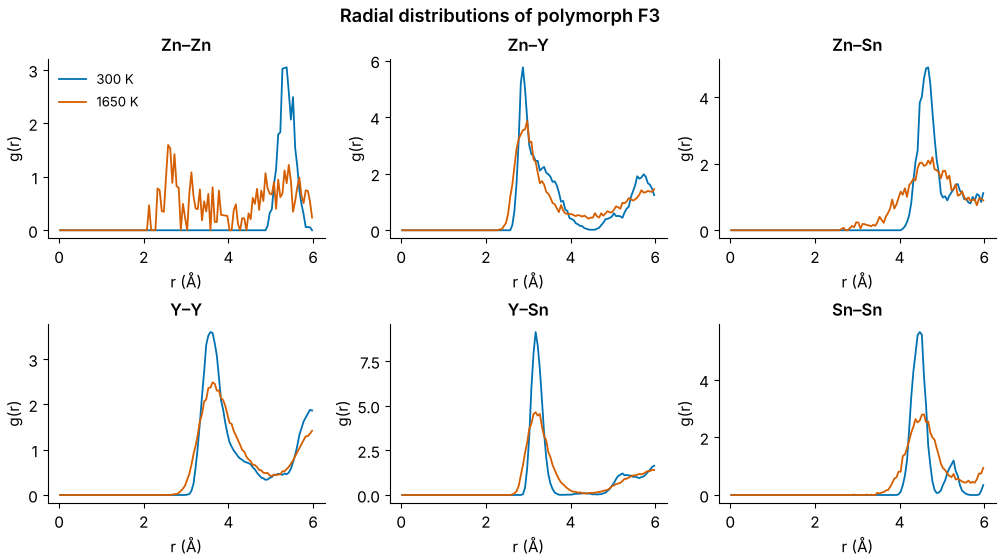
The radial distribution of each pair of elements in polymorph F3, at 300 and 1650 K.

The number of neighbours is the integral of 4πr²ρ g(r) out to the minimum after the first peak, on the finer steps. A peak under 0.8 doesn't count, and a pair is left out unless g(r), smoothed, then falls to under 1 and under 0.6 of the peak within the range gathered.

| T (K) | Pair | Peak (Å) | Height | Minimum (Å) | Of the second round the first | Of the first round the second |
| --- | --- | --- | --- | --- | --- | --- |
| 1650 | Zn–Zn | 2.58 | 1.6 | 3.00 | 0.09 | 0.09 |
| 300 | Zn–Y | 2.88 | 5.8 | 4.50 | 10.00 | 0.83 |
| 650 | Zn–Y | 2.93 | 4.5 | 4.60 | 10.03 | 0.84 |
| 975 | Zn–Y | 2.93 | 4.2 | 4.60 | 9.85 | 0.82 |
| 1300 | Zn–Y | 2.93 | 3.9 | 4.55 | 9.68 | 0.81 |
| 1650 | Zn–Y | 2.98 | 3.9 | 4.45 | 8.87 | 0.74 |
| 300 | Zn–Sn | 4.67 | 4.9 | 5.70 | 7.13 | 1.78 |
| 1300 | Zn–Sn | 4.73 | 2.7 | 5.80 | 7.20 | 1.80 |
| 1650 | Zn–Sn | 4.78 | 2.2 | 5.85 | 6.65 | 1.66 |
| 300 | Y–Y | 3.58 | 3.6 | 4.90 | 11.37 | 11.37 |
| 650 | Y–Y | 3.58 | 3.2 | 5.05 | 11.79 | 11.79 |
| 975 | Y–Y | 3.62 | 3.0 | 5.10 | 11.91 | 11.91 |
| 1300 | Y–Y | 3.62 | 2.7 | 5.05 | 11.68 | 11.68 |
| 1650 | Y–Y | 3.62 | 2.5 | 5.05 | 11.59 | 11.59 |
| 300 | Y–Sn | 3.18 | 9.1 | 3.85 | 3.00 | 9.00 |
| 650 | Y–Sn | 3.18 | 6.8 | 4.05 | 3.01 | 9.02 |
| 975 | Y–Sn | 3.18 | 5.9 | 4.25 | 3.02 | 9.05 |
| 1300 | Y–Sn | 3.18 | 5.4 | 4.25 | 3.02 | 9.05 |
| 1650 | Y–Sn | 3.18 | 4.6 | 4.40 | 3.03 | 9.09 |
| 300 | Sn–Sn | 4.48 | 5.7 | 4.95 | 4.51 | 4.51 |
| 650 | Sn–Sn | 4.48 | 4.5 | 5.75 | 5.49 | 5.49 |
| 975 | Sn–Sn | 4.38 | 3.6 | 5.75 | 5.46 | 5.46 |
| 1300 | Sn–Sn | 4.42 | 3.4 | 5.70 | 5.39 | 5.39 |
| 1650 | Sn–Sn | 4.58 | 2.8 | 5.70 | 5.34 | 5.34 |

### Vibrational spectra

Each element's spectrum is the power of the Fourier transform of its velocities, in overlapping windows of 4 ps, with the frequencies corrected for the time step. For comparison the 816 harmonic modes of the same box were found at 0 K by finite displacements, up to 5.9 THz, and none is imaginary beyond 0.3i THz. The difference between the two is from expansion and anharmonic motion.

The spectrum of Zn in 1/THz, smoothed by a Gaussian of σ = 0.15 THz, up to 6.6 THz and without the empty rows:

| THz | Harmonic | 300 K | 650 K | 975 K | 1300 K | 1650 K |
| --- | --- | --- | --- | --- | --- | --- |
| 0.12 | 0.005 | 0.002 | 0.005 | 0.011 | 0.012 | 0.040 |
| 0.38 | 0.001 | 0.012 | 0.020 | 0.041 | 0.037 | 0.078 |
| 0.62 | 0.014 | 0.044 | 0.063 | 0.103 | 0.085 | 0.121 |
| 0.88 | 0.051 | 0.112 | 0.146 | 0.181 | 0.144 | 0.155 |
| 1.12 | 0.161 | 0.207 | 0.240 | 0.240 | 0.189 | 0.178 |
| 1.38 | 0.234 | 0.289 | 0.277 | 0.250 | 0.214 | 0.186 |
| 1.62 | 0.339 | 0.314 | 0.256 | 0.229 | 0.233 | 0.190 |
| 1.88 | 0.339 | 0.269 | 0.222 | 0.205 | 0.225 | 0.192 |
| 2.12 | 0.207 | 0.191 | 0.184 | 0.183 | 0.200 | 0.188 |
| 2.38 | 0.151 | 0.156 | 0.161 | 0.173 | 0.182 | 0.179 |
| 2.62 | 0.147 | 0.161 | 0.157 | 0.169 | 0.168 | 0.165 |
| 2.88 | 0.152 | 0.163 | 0.155 | 0.163 | 0.160 | 0.149 |
| 3.12 | 0.164 | 0.157 | 0.147 | 0.153 | 0.157 | 0.134 |
| 3.38 | 0.161 | 0.141 | 0.131 | 0.138 | 0.138 | 0.126 |
| 3.62 | 0.153 | 0.124 | 0.114 | 0.116 | 0.115 | 0.126 |
| 3.88 | 0.121 | 0.100 | 0.100 | 0.097 | 0.107 | 0.129 |
| 4.12 | 0.092 | 0.086 | 0.091 | 0.091 | 0.111 | 0.143 |
| 4.38 | 0.087 | 0.084 | 0.091 | 0.098 | 0.128 | 0.167 |
| 4.62 | 0.096 | 0.095 | 0.106 | 0.115 | 0.158 | 0.183 |
| 4.88 | 0.112 | 0.120 | 0.139 | 0.153 | 0.197 | 0.192 |
| 5.12 | 0.165 | 0.171 | 0.201 | 0.207 | 0.227 | 0.190 |
| 5.38 | 0.241 | 0.242 | 0.276 | 0.240 | 0.221 | 0.171 |
| 5.62 | 0.266 | 0.309 | 0.293 | 0.219 | 0.177 | 0.145 |
| 5.88 | 0.435 | 0.255 | 0.195 | 0.148 | 0.116 | 0.112 |
| 6.12 | 0.101 | 0.105 | 0.084 | 0.082 | 0.071 | 0.079 |
| 6.38 | 0.002 | 0.028 | 0.040 | 0.048 | 0.048 | 0.055 |
| 6.62 | 0.000 | 0.015 | 0.024 | 0.031 | 0.034 | 0.040 |

The spectrum of Y in 1/THz, smoothed by a Gaussian of σ = 0.15 THz, up to 6.6 THz and without the empty rows:

| THz | Harmonic | 300 K | 650 K | 975 K | 1300 K | 1650 K |
| --- | --- | --- | --- | --- | --- | --- |
| 0.12 | 0.007 | 0.001 | 0.001 | 0.002 | 0.003 | 0.006 |
| 0.38 | 0.001 | 0.005 | 0.006 | 0.009 | 0.011 | 0.017 |
| 0.62 | 0.008 | 0.019 | 0.024 | 0.032 | 0.034 | 0.041 |
| 0.88 | 0.029 | 0.045 | 0.054 | 0.069 | 0.071 | 0.079 |
| 1.12 | 0.082 | 0.076 | 0.086 | 0.105 | 0.105 | 0.118 |
| 1.38 | 0.107 | 0.106 | 0.111 | 0.128 | 0.130 | 0.152 |
| 1.62 | 0.125 | 0.146 | 0.135 | 0.148 | 0.159 | 0.179 |
| 1.88 | 0.167 | 0.183 | 0.166 | 0.175 | 0.189 | 0.205 |
| 2.12 | 0.184 | 0.193 | 0.196 | 0.206 | 0.219 | 0.231 |
| 2.38 | 0.212 | 0.211 | 0.230 | 0.236 | 0.244 | 0.257 |
| 2.62 | 0.230 | 0.247 | 0.265 | 0.255 | 0.259 | 0.273 |
| 2.88 | 0.264 | 0.272 | 0.287 | 0.274 | 0.278 | 0.281 |
| 3.12 | 0.281 | 0.282 | 0.300 | 0.298 | 0.300 | 0.290 |
| 3.38 | 0.290 | 0.298 | 0.314 | 0.310 | 0.304 | 0.285 |
| 3.62 | 0.327 | 0.312 | 0.301 | 0.299 | 0.291 | 0.269 |
| 3.88 | 0.292 | 0.293 | 0.274 | 0.277 | 0.269 | 0.253 |
| 4.12 | 0.272 | 0.275 | 0.267 | 0.258 | 0.242 | 0.232 |
| 4.38 | 0.275 | 0.266 | 0.246 | 0.229 | 0.208 | 0.198 |
| 4.62 | 0.264 | 0.222 | 0.196 | 0.179 | 0.170 | 0.159 |
| 4.88 | 0.178 | 0.164 | 0.143 | 0.135 | 0.137 | 0.121 |
| 5.12 | 0.130 | 0.123 | 0.111 | 0.107 | 0.109 | 0.087 |
| 5.38 | 0.106 | 0.094 | 0.095 | 0.083 | 0.078 | 0.063 |
| 5.62 | 0.087 | 0.074 | 0.073 | 0.057 | 0.051 | 0.046 |
| 5.88 | 0.065 | 0.044 | 0.042 | 0.035 | 0.033 | 0.033 |
| 6.12 | 0.012 | 0.017 | 0.020 | 0.021 | 0.022 | 0.025 |
| 6.38 | 0.000 | 0.007 | 0.012 | 0.014 | 0.016 | 0.019 |
| 6.62 | 0.000 | 0.004 | 0.008 | 0.011 | 0.012 | 0.015 |

The spectrum of Sn in 1/THz, smoothed by a Gaussian of σ = 0.15 THz, up to 6.6 THz and without the empty rows:

| THz | Harmonic | 300 K | 650 K | 975 K | 1300 K | 1650 K |
| --- | --- | --- | --- | --- | --- | --- |
| 0.12 | 0.009 | 0.000 | 0.001 | 0.001 | 0.002 | 0.003 |
| 0.38 | 0.001 | 0.003 | 0.004 | 0.006 | 0.007 | 0.012 |
| 0.62 | 0.007 | 0.014 | 0.014 | 0.021 | 0.024 | 0.034 |
| 0.88 | 0.024 | 0.035 | 0.038 | 0.050 | 0.058 | 0.071 |
| 1.12 | 0.070 | 0.069 | 0.075 | 0.091 | 0.098 | 0.117 |
| 1.38 | 0.101 | 0.106 | 0.109 | 0.130 | 0.138 | 0.173 |
| 1.62 | 0.126 | 0.162 | 0.151 | 0.176 | 0.189 | 0.229 |
| 1.88 | 0.200 | 0.221 | 0.212 | 0.236 | 0.248 | 0.280 |
| 2.12 | 0.239 | 0.258 | 0.278 | 0.303 | 0.307 | 0.321 |
| 2.38 | 0.322 | 0.295 | 0.330 | 0.333 | 0.332 | 0.327 |
| 2.62 | 0.317 | 0.309 | 0.331 | 0.306 | 0.301 | 0.297 |
| 2.88 | 0.283 | 0.281 | 0.293 | 0.270 | 0.262 | 0.260 |
| 3.12 | 0.237 | 0.240 | 0.254 | 0.242 | 0.240 | 0.235 |
| 3.38 | 0.210 | 0.217 | 0.227 | 0.224 | 0.228 | 0.218 |
| 3.62 | 0.223 | 0.226 | 0.217 | 0.226 | 0.233 | 0.213 |
| 3.88 | 0.223 | 0.247 | 0.237 | 0.242 | 0.241 | 0.213 |
| 4.12 | 0.258 | 0.270 | 0.266 | 0.252 | 0.230 | 0.198 |
| 4.38 | 0.281 | 0.285 | 0.253 | 0.224 | 0.196 | 0.174 |
| 4.62 | 0.297 | 0.239 | 0.195 | 0.166 | 0.157 | 0.149 |
| 4.88 | 0.204 | 0.165 | 0.135 | 0.125 | 0.130 | 0.117 |
| 5.12 | 0.124 | 0.118 | 0.104 | 0.104 | 0.106 | 0.085 |
| 5.38 | 0.087 | 0.089 | 0.089 | 0.082 | 0.075 | 0.060 |
| 5.62 | 0.090 | 0.067 | 0.067 | 0.052 | 0.048 | 0.043 |
| 5.88 | 0.050 | 0.036 | 0.037 | 0.031 | 0.031 | 0.032 |
| 6.12 | 0.005 | 0.013 | 0.019 | 0.021 | 0.021 | 0.024 |
| 6.38 | 0.000 | 0.006 | 0.012 | 0.015 | 0.016 | 0.020 |
| 6.62 | 0.000 | 0.004 | 0.009 | 0.012 | 0.013 | 0.016 |

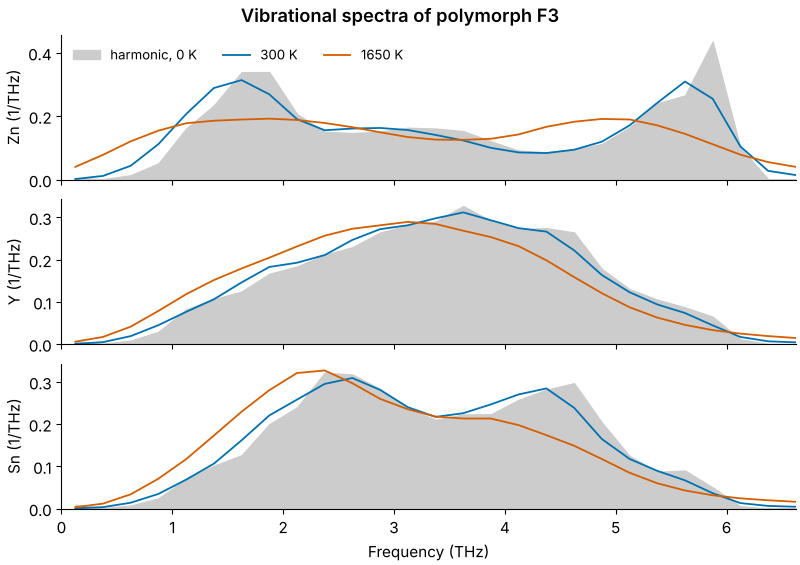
Each element's vibrational spectrum in polymorph F3, from its velocities at 300 and 1650 K, over the harmonic spectrum of the same box at 0 K (grey). Each curve has an area of 1.

Each element's mean frequency is the first moment of its spectrum before smoothing, from 0.2 THz to a quarter above the highest harmonic mode. Broad tails count in it, so it can rise while the peaks fall. The table has it in THz, with the error from the scatter between parts of the run, and its change from the harmonic one.

| Element | Harmonic | 300 K | 650 K | 975 K | 1300 K | 1650 K |
| --- | --- | --- | --- | --- | --- | --- |
| Zn | 3.50 | 3.39 ± 0.03 (−3.1%) | 3.39 ± 0.04 (−3.2%) | 3.29 ± 0.02 (−6.0%) | 3.36 ± 0.02 (−4.1%) | 3.33 ± 0.03 (−5.0%) |
| Y | 3.45 | 3.39 ± 0.02 (−1.7%) | 3.36 ± 0.01 (−2.8%) | 3.28 ± 0.01 (−5.0%) | 3.24 ± 0.01 (−6.0%) | 3.16 ± 0.01 (−8.5%) |
| Sn | 3.37 | 3.32 ± 0.02 (−1.5%) | 3.27 ± 0.02 (−2.8%) | 3.19 ± 0.01 (−5.2%) | 3.15 ± 0.01 (−6.4%) | 3.04 ± 0.02 (−9.7%) |
